# Simulated properties of Y2Ti3Pb3H30, polymorph S15

The nominal charges in Y2Ti3Pb3H30 are Y +3, Ti +4, Pb +4 and H -1. A structure search gave the polymorphs and their orderings their names. “The learned potential” is the interatomic potential of that search. PET-MAD and PET-OMat are open learned potentials, and are named wherever they're used. Our DFT code, like VASP, is a plane-wave DFT code. These logs supplement a report on the compound, whose other calculations supply the inputs that aren't derived here.

S15, an ordered state, as relaxed in r²SCAN+rVV10 with no U, in fractional coordinates:
P1; a 3.292, b 3.368, c 40.214, α 87.9, β 89.4, γ 90.0
Y 0.368 0.118 0.833
Y 0.860 0.586 0.907
Ti 0.379 0.017 0.066
Ti 0.358 0.061 0.966
Ti 0.867 0.539 0.016
H 0.319 0.896 0.455
H 0.278 0.862 0.562
H 0.801 0.387 0.494
H 0.432 0.811 0.440
H 0.872 0.244 0.619
H 0.759 0.351 0.606
H 0.369 0.527 0.044
H 0.368 0.550 0.991
H 0.361 0.084 0.913
H 0.864 0.102 0.872
H 0.364 0.602 0.870
H 0.870 0.619 0.833
H 0.858 0.050 0.991
H 0.875 0.028 0.041
H 0.357 0.571 0.943
H 0.859 0.071 0.943
H 0.939 0.332 0.403
H 0.909 0.282 0.508
H 0.360 0.728 0.664
H 0.251 0.816 0.678
H 0.256 0.641 0.786
H 0.756 0.288 0.720
H 0.395 0.767 0.549
H 0.443 0.867 0.336
H 0.872 0.133 0.799
H 0.873 0.008 0.088
H 0.489 0.643 0.786
H 0.821 0.216 0.737
H 0.359 0.922 0.353
H 0.839 0.418 0.388
Pb 0.024 0.491 0.127
Pb 0.952 0.431 0.263
Pb 0.464 0.958 0.202
Y has 12 or 14 H at 2.14–2.56 Å; Ti has 6 to 9 H at 1.86–2.14 Å; Pb has 0 or 2 H at 2.36 Å; H–H contacts of 0.74–0.77 Å.
By those neighbours, the Y polyhedra share corners, edges and faces with one another and form sheets; the Ti polyhedra share corners and edges with one another and form sheets; the Pb polyhedra share corners with one another and form isolated groups and chains. All the bonds between cations and anions together form isolated groups and sheets.

A calculation below may use another cell or other axes, or relax the structure again.

## Elastic constants of Y2Ti3Pb3H30, polymorph S15

The elastic tensor says how hard the crystal is to deform in each way, and so whether it is mechanically stable, how stiff a polycrystal or a film of it would be, and how fast sound travels in it. It is found here by straining the cell a little, relaxing the atoms and reading the stress.

### The set-up

The calculations are in VASP, with the projector augmented-wave method, plane waves up to 600 eV and r²SCAN+rVV10. The cell has 38 atoms, and its k-mesh is 13×12×1, centred on Γ. Since it is treated as a metal, as this cell has no gap at rest in this functional without spin polarisation, the levels are filled by linear tetrahedra, without Blöchl's correction and ignoring SIGMA, and the strains are twice the usual ones. Both lessen the swing of the shear constants with the mesh. There is no spin polarisation or spin–orbit coupling. Every distorted cell keeps that mesh and the same Fourier grids, of which the finer is 72×72×810, so that the errors of the grids cancel between cells. VASP calculates one fixed geometry at a time, which is called a point, and a quasi-Newton optimiser outside it moves the atoms between points, with a first guess at the curvatures that it corrects as it goes. The first point of a run starts from rough orbitals in PBE.

These settings move the minimum a little, so the cell was relaxed again, from where an earlier relaxation had ended, and then the atoms alone. The points' volumes were 445.64, 436.77, 449.19, 449.19, 440.25, 445.72, 445.40, 445.40, 445.40, 445.40, 445.40, 445.40, 445.40, 445.40, 445.40, 445.40, 445.40, 445.40, 445.40, 445.40, 445.40, 445.40, 445.40, 445.40, 445.40 and 445.40 Å³. The second is a deliberate change, which tests the stress against the energy. A soft crystal's stress depends strongly on where its atoms sit, so the limit on forces is 3 meV/Å, or 6 after eight points. VASP's input for the last of these points was:

```
ENCUT = 600
PREC = Normal
LASPH = True
GGA_COMPAT = False
LMAXMIX = 6
LREAL = False
ISIF = 2
ALGO = Normal
EDIFF = 1.9e-06
NELM = 100
NELMIN = 14
NBANDS = 103
ISMEAR = -4
SIGMA = 0.03
NGXF = 72
NGYF = 72
NGZF = 810
NGX = 24
NGY = 24
NGZ = 250
AMIX = 0.4
AMIX_MAG = 0.6
BMIX_MAG = 0.3
AMIN = 0.002
METAGGA = R2SCAN
LUSE_VDW = True
IVDW_NL = 2
BPARAM = 11.95
CPARAM = 0.0093
```

The run was last resumed at point 14, which starts the electrons afresh. There they settled in these cycles, whose columns are the step, the energy in eV, its change, the change of the band energy, the number of evaluations, and the residuals of the orbitals and of the density:

```
DAV:   1    -0.372193905110E+03   -0.37219E+03   -0.67558E+01 28590   0.357E+01    0.158E+01
DAV:   2    -0.381475151376E+03   -0.92812E+01   -0.25339E+02 28305   0.333E+01    0.432E+01
DAV:   3    -0.366996440235E+03    0.14479E+02   -0.42262E+02 29700   0.655E+01    0.195E+01
DAV:   4    -0.363110707112E+03    0.38857E+01   -0.58349E+01 28440   0.242E+01    0.916E+00
DAV:   5    -0.362015634655E+03    0.10951E+01   -0.42435E+00 28605   0.949E+00    0.468E+00
DAV:   6    -0.361719180770E+03    0.29645E+00   -0.11612E+00 25980   0.598E+00    0.205E+00
DAV:   7    -0.361700519018E+03    0.18662E-01   -0.10145E+00 30075   0.458E+00    0.265E+00
DAV:   8    -0.361620612192E+03    0.79907E-01   -0.31882E-01 27195   0.207E+00    0.176E+00
DAV:   9    -0.361632751461E+03   -0.12139E-01   -0.43907E-02 29565   0.113E+00    0.132E+00
DAV:  10    -0.361674783619E+03   -0.42032E-01   -0.32843E-01 26670   0.239E+00    0.212E+00
DAV:  11    -0.361602119065E+03    0.72665E-01   -0.18886E-01 26670   0.204E+00    0.849E-01
DAV:  12    -0.361596415543E+03    0.57035E-02   -0.21422E-02 28455   0.680E-01    0.507E-01
DAV:  13    -0.361585231336E+03    0.11184E-01   -0.92862E-03 28410   0.438E-01    0.353E-01
DAV:  14    -0.361576233511E+03    0.89978E-02   -0.49383E-03 26745   0.377E-01    0.259E-01
DAV:  15    -0.361571292579E+03    0.49409E-02   -0.62501E-03 28860   0.361E-01    0.240E-01
DAV:  16    -0.361564221118E+03    0.70715E-02   -0.20701E-03 26625   0.191E-01    0.216E-01
DAV:  17    -0.361549911268E+03    0.14310E-01   -0.18442E-02 24090   0.604E-01    0.444E-01
DAV:  18    -0.361544818750E+03    0.50925E-02   -0.28953E-03 27015   0.268E-01    0.384E-01
DAV:  19    -0.361533099586E+03    0.11719E-01   -0.62141E-03 23985   0.489E-01    0.172E-01
DAV:  20    -0.361528747334E+03    0.43523E-02   -0.35766E-03 26655   0.281E-01    0.880E-02
DAV:  21    -0.361525695514E+03    0.30518E-02   -0.13898E-03 25830   0.232E-01    0.102E-01
DAV:  22    -0.361522301665E+03    0.33938E-02   -0.15891E-03 25590   0.252E-01    0.782E-02
DAV:  23    -0.361521503279E+03    0.79839E-03   -0.17024E-03 25620   0.183E-01    0.725E-02
DAV:  24    -0.361521101248E+03    0.40203E-03   -0.98870E-04 28530   0.170E-01    0.139E-01
DAV:  25    -0.361521051652E+03    0.49596E-04   -0.12468E-03 24390   0.113E-01    0.922E-02
DAV:  26    -0.361521070068E+03   -0.18416E-04   -0.32763E-04 27240   0.466E-02    0.729E-02
DAV:  27    -0.361521073492E+03   -0.34241E-05   -0.11928E-05 19230   0.151E-02    0.707E-02
DAV:  28    -0.361521073450E+03    0.42424E-07   -0.29376E-06 17565   0.121E-02
```

For each point the next listing has VASP's last cycle, its energy in eV and its stress, and then the largest force. The stress is in kbar, in the order xx, yy, zz, xy, yz, zx, and is positive in compression. Below, stresses are multiplied by −0.1, to be in GPa and positive in tension, and are put in the order xx, yy, zz, yz, xz, xy.

```
point 1
DAV:  50    -0.361516231546E+03    0.33210E-06   -0.24442E-06 15888   0.806E-03
   1 F= -.36151623E+03 E0= -.36151623E+03  d E =0.000000E+00
  in kB      -4.50116    -4.30368    -5.52931    -0.10237     0.02749     0.26104
  largest force 64.1 meV/Å
point 2
DAV:  17    -0.361505341282E+03   -0.27979E-06   -0.52071E-06 17728   0.196E-02
   1 F= -.36150534E+03 E0= -.36150534E+03  d E =0.000000E+00
  in kB       0.16269     1.03637    -0.37869    -0.16872     0.07392     0.24906
  largest force 50.6 meV/Å
point 3
DAV:  18    -0.361514920290E+03    0.78750E-06   -0.24477E-06 15016   0.136E-02
   1 F= -.36151492E+03 E0= -.36151492E+03  d E =0.000000E+00
  in kB      -6.58395    -6.74873    -4.26202     0.02075    -0.01174     0.09592
  largest force 45.9 meV/Å
point 4
DAV:  34    -0.361515081759E+03   -0.10244E-05   -0.13873E-05 17488   0.139E-02
   1 F= -.36151508E+03 E0= -.36151508E+03  d E =0.000000E+00
  in kB      -6.57679    -6.79102    -4.23807     0.02060    -0.01023     0.08396
  largest force 39.8 meV/Å
point 5
DAV:  17    -0.361510591738E+03    0.34380E-06   -0.33111E-06 15792   0.166E-02
   1 F= -.36151059E+03 E0= -.36151059E+03  d E =0.000000E+00
  in kB      -1.72899    -1.34632     0.55157     0.01656    -0.00886     0.08672
  largest force 88.9 meV/Å
point 6
DAV:  16    -0.361518436731E+03   -0.19971E-06   -0.61212E-06 18400   0.174E-02
   1 F= -.36151844E+03 E0= -.36151844E+03  d E =0.000000E+00
  in kB      -4.01895    -3.92071    -5.41397    -0.04965    -0.03634     0.10560
  largest force 26.2 meV/Å
point 7
DAV:  13    -0.361520337006E+03    0.41045E-06   -0.10116E-05 20168   0.244E-02
   1 F= -.36152034E+03 E0= -.36152034E+03  d E =0.000000E+00
  in kB      -4.56497    -4.39156    -4.57724     0.01991    -0.01096     0.00283
  largest force 11.4 meV/Å
point 8
DAV:   5    -0.361520337467E+03    0.43423E-06   -0.18642E-05 14232   0.272E-02
   1 F= -.36152034E+03 E0= -.36152034E+03  d E =0.000000E+00
  in kB      -4.62177    -4.45363    -4.62772     0.01927    -0.01242     0.00460
  largest force 11.6 meV/Å
point 9
DAV:  12    -0.361520522286E+03   -0.31393E-06   -0.20317E-06 12680   0.170E-02
   1 F= -.36152052E+03 E0= -.36152052E+03  d E =0.000000E+00
  in kB      -4.85689    -4.59927    -5.00044     0.00581    -0.02160     0.08600
  largest force 12.2 meV/Å
point 10
DAV:  11    -0.361520673216E+03    0.20376E-07   -0.74359E-06 16744   0.280E-02
   1 F= -.36152067E+03 E0= -.36152067E+03  d E =0.000000E+00
  in kB      -4.93835    -4.59127    -5.05523     0.00595    -0.02440     0.12470
  largest force 13.1 meV/Å
point 11
DAV:  11    -0.361520716942E+03    0.54072E-06   -0.71871E-06 14304   0.267E-02
   1 F= -.36152072E+03 E0= -.36152072E+03  d E =0.000000E+00
  in kB      -4.92951    -4.65688    -5.20479     0.01664    -0.03546     0.03350
  largest force 16.8 meV/Å
point 12
DAV:  14    -0.361520832040E+03   -0.65165E-07   -0.41308E-07 10280   0.982E-03
   1 F= -.36152083E+03 E0= -.36152083E+03  d E =0.000000E+00
  in kB      -5.07840    -4.77501    -5.29245     0.03351    -0.03707     0.06975
  largest force 7.1 meV/Å
point 13
DAV:  14    -0.361520975213E+03   -0.40163E-08   -0.63139E-07 10416   0.105E-02
   1 F= -.36152098E+03 E0= -.36152098E+03  d E =0.000000E+00
  in kB      -5.02454    -4.72308    -5.20109     0.01872    -0.04315     0.09833
  largest force 3.1 meV/Å
point 14
DAV:  28    -0.361521073450E+03    0.42424E-07   -0.29376E-06 17565   0.121E-02
   1 F= -.36152107E+03 E0= -.36152107E+03  d E =0.000000E+00
  in kB      -5.91660    -5.46704    -6.01826     0.01719    -0.03835     0.08482
  largest force 14.2 meV/Å
point 15
DAV:  14    -0.361521016031E+03    0.73557E-06   -0.32028E-06 17640   0.774E-03
   1 F= -.36152102E+03 E0= -.36152102E+03  d E =0.000000E+00
  in kB      -4.94564    -4.63736    -5.15697     0.02497    -0.03786     0.07087
  largest force 18.4 meV/Å
point 16
DAV:  14    -0.361521111093E+03    0.34021E-07   -0.22317E-07 11940   0.583E-03
   1 F= -.36152111E+03 E0= -.36152111E+03  d E =0.000000E+00
  in kB      -4.92326    -4.61507    -5.06277     0.00884    -0.03979     0.06781
  largest force 5.8 meV/Å
point 17
DAV:  14    -0.361521228297E+03    0.54757E-07   -0.13315E-07 11805   0.425E-03
   1 F= -.36152123E+03 E0= -.36152123E+03  d E =0.000000E+00
  in kB      -4.91607    -4.62414    -5.03047     0.03403    -0.03693     0.07075
  largest force 9.4 meV/Å
point 18
DAV:  14    -0.361521264977E+03    0.37553E-06   -0.29191E-07 11850   0.667E-03
   1 F= -.36152126E+03 E0= -.36152126E+03  d E =0.000000E+00
  in kB      -4.77072    -4.52542    -4.78626     0.07721    -0.04654     0.08194
  largest force 37.7 meV/Å
point 19
DAV:  14    -0.361521471248E+03    0.48429E-07   -0.15911E-07 11715   0.505E-03
   1 F= -.36152147E+03 E0= -.36152147E+03  d E =0.000000E+00
  in kB      -4.88249    -4.60934    -4.93575     0.03867    -0.03649     0.08482
  largest force 24.2 meV/Å
point 20
DAV:  14    -0.361521644043E+03    0.78351E-07   -0.25528E-07 11850   0.631E-03
   1 F= -.36152164E+03 E0= -.36152164E+03  d E =0.000000E+00
  in kB      -5.07133    -4.70405    -5.16475     0.01354    -0.03068     0.06343
  largest force 13.1 meV/Å
point 21
DAV:  14    -0.361521775430E+03    0.12324E-07   -0.17568E-07 11760   0.451E-03
   1 F= -.36152178E+03 E0= -.36152178E+03  d E =0.000000E+00
  in kB      -5.06092    -4.70669    -5.11904     0.02951    -0.03401     0.07867
  largest force 8.2 meV/Å
point 22
DAV:  14    -0.361521858259E+03    0.34571E-06   -0.30564E-07 12015   0.656E-03
   1 F= -.36152186E+03 E0= -.36152186E+03  d E =0.000000E+00
  in kB      -4.82819    -4.54923    -4.78057     0.07713    -0.05435     0.11837
  largest force 21.6 meV/Å
point 23
DAV:  14    -0.361521966376E+03   -0.36143E-08   -0.17591E-07 11805   0.480E-03
   1 F= -.36152197E+03 E0= -.36152197E+03  d E =0.000000E+00
  in kB      -4.83465    -4.53287    -4.76295     0.05042    -0.06326     0.12127
  largest force 14.5 meV/Å
point 24
DAV:  14    -0.361522040879E+03    0.75315E-07   -0.23772E-07 12150   0.574E-03
   1 F= -.36152204E+03 E0= -.36152204E+03  d E =0.000000E+00
  in kB      -4.99037    -4.64130    -4.99604    -0.00529    -0.07043     0.07069
  largest force 11.6 meV/Å
point 25
DAV:  14    -0.361522089901E+03    0.88276E-08   -0.14707E-07 11370   0.510E-03
   1 F= -.36152209E+03 E0= -.36152209E+03  d E =0.000000E+00
  in kB      -4.98221    -4.65202    -5.01054     0.01969    -0.07360     0.03974
  largest force 2.7 meV/Å
point 26
DAV:  14    -0.361522089948E+03   -0.37635E-08   -0.38591E-08 10845   0.228E-03
   1 F= -.36152209E+03 E0= -.36152209E+03  d E =0.000000E+00
  in kB      -4.97856    -4.64803    -5.00700     0.01962    -0.07415     0.03940
  largest force 2.6 meV/Å
```

The last point's cell, and its atoms' positions in Å and forces in eV/Å, follow. The atoms are in the order 30 H, 3 Ti, 2 Y and 3 Pb.

```
  volume of cell :      445.40
      direct lattice vectors                 reciprocal lattice vectors
     3.290088600 -0.000960800  0.009435400     0.303954377  0.000000425 -0.003903365
    -0.000003900  3.367622100  0.000063100     0.000117521  0.296945634 -0.010741375
     0.516259900  1.453989400 40.201230100    -0.000071340 -0.000000466  0.024875794

 POSITION                                       TOTAL-FORCE (eV/Angst)
 -----------------------------------------------------------------------------------
      1.28138      3.72070     18.40163         0.000499     -0.000370      0.000222
      1.25943      3.73674     22.86868        -0.000693      0.000978      0.001496
      2.90330      2.05105     20.09583         0.000105      0.000293      0.000017
      1.64209      3.36246     17.85875        -0.000329      0.000404      0.000511
      3.24680      1.69264     25.12046         0.000752     -0.000838      0.001336
      2.90116      2.06150     24.57501        -0.000705      0.000943     -0.001086
      1.17416      1.83509      1.69217         0.000899      0.000450      0.000315
      1.66790      3.28882     39.77694         0.000264     -0.000098      0.000877
      1.62204      1.60520     36.63922        -0.000043      0.000038      0.000745
      3.26449      1.60406     34.97648        -0.000046     -0.000009      0.000698
      1.61919      3.28871     34.90720        -0.000091     -0.000124     -0.000006
      3.27320      3.28912     33.40758        -0.000149     -0.000150      0.000727
      3.27685      1.60524     39.78036        -0.000071     -0.000047      0.000634
      2.84123      0.15102      1.56574         0.000824     -0.000244      0.001036
      1.61470      3.28873     37.84137         0.000102      0.000073      0.000108
      3.26882      1.60399     37.82973        -0.000460      0.000124      0.000367
      3.28667      1.69499     16.22363        -0.000290     -0.000021     -0.000326
      3.26253      1.68272     20.63279         0.000408     -0.000249      0.000723
      1.59076      3.38734     26.77386         0.000833     -0.001011     -0.002162
      1.28081      3.74128     27.34990        -0.000885      0.001296      0.002060
      1.24187      3.29706     31.50819        -0.000612      0.000012      0.000178
      2.97358      2.02914     28.92221         0.001120     -0.000440      0.001808
      1.61752      3.36439     22.33378         0.000799     -0.000989     -0.000817
      1.62470      3.41544     13.45103        -0.000367     -0.000192      0.000168
      3.27095      1.60415     32.04137        -0.000110     -0.000037      0.002628
      2.85322      0.14970      3.49831         0.000687     -0.000166     -0.000908
      2.00826      3.29688     31.50906         0.000089     -0.000090      0.000257
      3.15208      1.78870     29.60500        -0.000740      0.000774     -0.002243
      1.36396      3.65774     14.10622         0.000236      0.000061      0.000189
      2.95526      2.02030     15.64252         0.000513     -0.000448      0.000325
      1.22211      0.15116      2.59027        -0.000763     -0.000272     -0.000569
      1.62336      1.60477     38.76326        -0.000348     -0.000141     -0.002251
      2.80010      1.83498      0.57714         0.000464     -0.000771     -0.001131
      1.62060      1.60285     33.39750         0.000748      0.000100     -0.002051
      3.25942      3.28754     36.37405        -0.001060      0.000151     -0.002341
      0.27908      1.83365      5.04509        -0.002237      0.000761      0.000283
      3.27296      1.82625     10.49811         0.000467      0.000092     -0.001747
      1.65670      3.50905      8.01075         0.000189      0.000155     -0.000069
 -----------------------------------------------------------------------------------
    total drift:                                0.000521      0.000292     -0.001030
```

This is the unstrained structure of polymorph S15. Reduced by its symmetry, with the conventional cell in Å and degrees and one atom of each site, it is:

```
P1; a 3.290, b 3.368, c 40.231, α 92.1, β 90.9, γ 90.0
Y 0.638 0.883 0.831
Y 0.151 0.414 0.905
Ti 0.639 0.983 0.064
Ti 0.658 0.940 0.964
Ti 0.151 0.461 0.014
H 0.682 0.093 0.458
H 0.706 0.136 0.569
H 0.196 0.606 0.500
H 0.571 0.193 0.444
H 0.111 0.767 0.625
H 0.214 0.651 0.611
H 0.650 0.473 0.042
H 0.648 0.450 0.989
H 0.650 0.917 0.911
H 0.144 0.899 0.870
H 0.644 0.398 0.868
H 0.135 0.382 0.831
H 0.159 0.950 0.989
H 0.143 0.972 0.039
H 0.657 0.430 0.941
H 0.154 0.930 0.941
H 0.064 0.671 0.403
H 0.089 0.722 0.513
H 0.621 0.282 0.666
H 0.717 0.183 0.680
H 0.746 0.359 0.784
H 0.209 0.708 0.719
H 0.596 0.241 0.555
H 0.559 0.130 0.334
H 0.131 0.867 0.797
H 0.146 0.993 0.087
H 0.513 0.359 0.784
H 0.157 0.786 0.736
H 0.640 0.065 0.351
H 0.163 0.568 0.389
Pb 0.935 0.510 0.125
Pb 0.046 0.570 0.261
Pb 0.528 0.044 0.199
Y has 12 H at 2.13–2.55 Å; Ti has 6 to 9 H at 1.87–2.12 Å; Pb has 0 or 2 H at 2.40 Å; H–H contacts of 0.74–0.77 Å.
```

Tensors and directions refer to the frame that has x along a and y along b. In it the conventional cell's vectors, in Å, are:

```
a = -3.2901 0.0010 -0.0094
b = 0.0000 -3.3676 -0.0001
c = 0.5163 1.4540 40.2012
```

### The strained cells

Hooke's law in Voigt's notation is σ = C ε, where the indices 1 to 6 stand for xx, yy, zz, yz, xz and xy, and a shear is the engineering strain, twice the tensor's entry. The symmetry of this cell leaves 21 independent constants. Each strain gives six stresses, and 6 strains fix them all. Each is taken with both signs, and half the difference of the two stresses is used, which cancels the stress at rest and the term of second order. In each run the first point has the atoms carried along by the strain, and the later ones relax them at a fixed cell. The last geometry is calculated again, from its own orbitals, since the stress settles later than the energy. The forces' change between such repeats is their noise, and can take them a little over the limit.

Strain 1 is ε₄ = 3%.

```
point 1
DAV:  33    -0.361482074462E+03    0.55419E-06   -0.32268E-07 13635   0.450E-03
   1 F= -.36148207E+03 E0= -.36148207E+03  d E =0.000000E+00
  in kB      -5.00177    -4.00194    -4.21311     0.24289    -9.57666     1.80453
  largest force 297.7 meV/Å
point 2
DAV:  12    -0.361511797631E+03   -0.46298E-06   -0.77261E-06 21270   0.124E-02
   1 F= -.36151180E+03 E0= -.36151180E+03  d E =0.000000E+00
  in kB      -4.84842    -4.55703    -4.74659     0.00920    -2.92578     0.06589
  largest force 35.5 meV/Å
point 3
DAV:  11    -0.361515080444E+03   -0.14761E-05   -0.45404E-06 21285   0.170E-02
   1 F= -.36151508E+03 E0= -.36151508E+03  d E =0.000000E+00
  in kB      -4.94106    -4.73359    -4.71313    -0.08439    -1.78185    -0.04376
  largest force 41.7 meV/Å
point 4
DAV:  11    -0.361516896425E+03   -0.13465E-05   -0.52442E-06 20235   0.193E-02
   1 F= -.36151690E+03 E0= -.36151690E+03  d E =0.000000E+00
  in kB      -4.89458    -4.75217    -5.17929    -0.03387    -0.89012    -0.01444
  largest force 57.0 meV/Å
point 5
DAV:  14    -0.361517717680E+03   -0.68940E-08   -0.12234E-07 11820   0.389E-03
   1 F= -.36151772E+03 E0= -.36151772E+03  d E =0.000000E+00
  in kB      -4.84443    -4.71328    -4.95528    -0.07428    -1.02335     0.06388
  largest force 29.2 meV/Å
point 6
DAV:  14    -0.361518041693E+03   -0.67643E-07   -0.24452E-07 11820   0.478E-03
   1 F= -.36151804E+03 E0= -.36151804E+03  d E =0.000000E+00
  in kB      -4.86880    -4.64426    -4.78735     0.01769    -0.89750     0.11561
  largest force 22.7 meV/Å
point 7
DAV:  14    -0.361518221029E+03   -0.10290E-07   -0.18640E-07 11715   0.601E-03
   1 F= -.36151822E+03 E0= -.36151822E+03  d E =0.000000E+00
  in kB      -4.87203    -4.63521    -4.82213    -0.06816    -0.92882     0.07911
  largest force 10.8 meV/Å
point 8
DAV:  14    -0.361518369067E+03    0.65738E-08   -0.78219E-08 11820   0.375E-03
   1 F= -.36151837E+03 E0= -.36151837E+03  d E =0.000000E+00
  in kB      -4.83188    -4.63843    -4.87180     0.00266    -0.87776     0.04394
  largest force 9.4 meV/Å
point 9
DAV:  14    -0.361518450395E+03    0.23138E-07   -0.13809E-07 11835   0.476E-03
   1 F= -.36151845E+03 E0= -.36151845E+03  d E =0.000000E+00
  in kB      -4.84658    -4.66761    -4.98187     0.01853    -0.73669     0.02812
  largest force 23.6 meV/Å
point 10
DAV:  14    -0.361518465661E+03    0.83159E-07   -0.18635E-07 11775   0.594E-03
   1 F= -.36151847E+03 E0= -.36151847E+03  d E =0.000000E+00
  in kB      -4.86741    -4.69056    -4.90407     0.03864    -0.61173     0.07160
  largest force 16.8 meV/Å
point 11
DAV:  14    -0.361518529448E+03   -0.83528E-08   -0.10648E-07 10785   0.422E-03
   1 F= -.36151853E+03 E0= -.36151853E+03  d E =0.000000E+00
  in kB      -4.87463    -4.68724    -4.90036     0.03059    -0.61081     0.06494
  largest force 6.7 meV/Å
point 12
DAV:  14    -0.361518103583E+03   -0.39661E-07   -0.29935E-07 11835   0.638E-03
   1 F= -.36151810E+03 E0= -.36151810E+03  d E =0.000000E+00
  in kB      -4.90089    -4.64137    -4.77429     0.00950    -0.94938     0.10917
  largest force 67.3 meV/Å
point 13
DAV:  14    -0.361518630371E+03   -0.26053E-07   -0.19418E-07 11790   0.536E-03
   1 F= -.36151863E+03 E0= -.36151863E+03  d E =0.000000E+00
  in kB      -4.87190    -4.67492    -4.91708     0.02239    -0.69663     0.08432
  largest force 22.3 meV/Å
point 14
DAV:  14    -0.361518671801E+03   -0.26876E-07   -0.99937E-08 11550   0.388E-03
   1 F= -.36151867E+03 E0= -.36151867E+03  d E =0.000000E+00
  in kB      -4.86597    -4.67119    -4.88429     0.01327    -0.71194     0.08221
  largest force 16.5 meV/Å
point 15
DAV:  14    -0.361518721433E+03   -0.40018E-10   -0.10157E-07 11565   0.385E-03
   1 F= -.36151872E+03 E0= -.36151872E+03  d E =0.000000E+00
  in kB      -4.86764    -4.67661    -4.92336     0.02685    -0.69356     0.09966
  largest force 13.1 meV/Å
point 16
DAV:  14    -0.361518761706E+03    0.38071E-08   -0.10968E-07 11625   0.439E-03
   1 F= -.36151876E+03 E0= -.36151876E+03  d E =0.000000E+00
  in kB      -4.85726    -4.66706    -4.89558     0.01526    -0.68556     0.10586
  largest force 13.2 meV/Å
point 17
DAV:  14    -0.361518776604E+03    0.13481E-07   -0.80803E-08 10725   0.368E-03
   1 F= -.36151878E+03 E0= -.36151878E+03  d E =0.000000E+00
  in kB      -4.85070    -4.66882    -4.89626     0.00685    -0.65998     0.07170
  largest force 6.4 meV/Å
point 18
DAV:  14    -0.361518793360E+03   -0.19385E-07   -0.12997E-07 11100   0.493E-03
   1 F= -.36151879E+03 E0= -.36151879E+03  d E =0.000000E+00
  in kB      -4.86263    -4.68343    -4.93440     0.01272    -0.67689     0.08933
  largest force 4.2 meV/Å
point 19
DAV:  14    -0.361518793279E+03    0.72669E-08   -0.31347E-08  9570   0.220E-03
   1 F= -.36151879E+03 E0= -.36151879E+03  d E =0.000000E+00
  in kB      -4.85942    -4.68039    -4.92342     0.01255    -0.67760     0.08973
  largest force 4.2 meV/Å
```

The last point's cell, positions and forces are:

```
  volume of cell :      445.30
      direct lattice vectors                 reciprocal lattice vectors
     3.290088600 -0.000819300  0.009421000     0.303954377  0.000058989 -0.003904250
    -0.000003900  3.367623000  0.050577400     0.000117524  0.297173622 -0.015198980
     0.516259900  2.057007900 40.223039900    -0.000071340 -0.000373687  0.024881399

 POSITION                                       TOTAL-FORCE (eV/Angst)
 -----------------------------------------------------------------------------------
      1.30775      3.93099     18.49101        -0.000008     -0.000207     -0.000068
      1.27513      4.09308     22.95570        -0.000173     -0.000266      0.000200
      2.92281      2.33573     20.16134         0.000097     -0.000871      0.000624
      1.65240      3.56712     17.94148         0.000054     -0.000148     -0.000066
      3.25748      2.11868     25.16336        -0.000221      0.000301     -0.000542
      2.89489      2.46512     24.61416         0.000080     -0.001056      0.000937
      1.17355      1.78948      1.70784        -0.000160     -0.000391      0.000076
      1.66739      3.87281     39.81497        -0.000057      0.000112     -0.000310
      1.62186      2.23449     36.65275        -0.000043      0.000263      0.000258
      3.26467      2.25796     34.99017         0.000016      0.000067      0.000805
      1.61921      3.94291     34.94596        -0.000010      0.000227      0.000008
      3.27345      3.96465     33.44664         0.000079     -0.000091     -0.000027
      3.27648      2.19087     39.79313        -0.000017     -0.000294      0.000382
      2.84003      0.10483      1.55630        -0.000024      0.000349     -0.000164
      1.61457      3.90076     37.87959        -0.000129     -0.000244      0.000686
      3.26849      2.21580     37.84267         0.000088      0.000098      0.000521
      3.30548      1.82270     16.26928        -0.000270      0.000275     -0.000503
      3.28600      1.97441     20.70038        -0.000095      0.000439     -0.000510
      1.58741      3.85974     26.81243        -0.001763      0.001819      0.003406
      1.24585      4.15104     27.40565         0.001589     -0.002152     -0.003066
      1.24243      3.99232     31.54384        -0.000314      0.000028      0.000231
      2.91605      2.42697     28.93051         0.000931     -0.001051      0.003998
      1.62579      3.72276     22.41443         0.000040     -0.000283      0.000084
      1.62662      3.47429     13.51250        -0.000377      0.000438      0.000820
      3.27156      2.30070     32.05731         0.000094     -0.000341      0.000037
      2.85160      3.44856      3.53786        -0.000415      0.000206      0.000316
      2.00870      3.99230     31.54501         0.000434      0.000148      0.000262
      3.13173      2.33491     29.63828        -0.001065      0.000746     -0.004018
      1.36838      3.71196     14.17033         0.000431     -0.000309     -0.000996
      2.96107      2.13432     15.68829         0.000258     -0.000330      0.000446
      1.22028      3.46041      2.63084         0.000714      0.001309     -0.001159
      1.62306      2.20333     38.77611        -0.000179      0.001465      0.000020
      2.79951      1.80299      0.59309         0.000094      0.000500     -0.002560
      1.62114      2.28107     33.41159        -0.000372     -0.000113      0.000381
      3.25921      3.92104     36.41261         0.000231     -0.000838     -0.000338
      0.26712      1.74436      5.05905         0.000676      0.000154     -0.000244
      3.27013      1.68992     10.51070        -0.000016     -0.000561      0.000990
      1.65399      3.40787      8.04967        -0.000196      0.000600     -0.000918
 -----------------------------------------------------------------------------------
    total drift:                                0.000031     -0.000883      0.000122
```

Strain 1 reversed is ε₄ = −3%.

```
point 1
DAV:  35    -0.361483184205E+03    0.48131E-06   -0.22871E-06 16770   0.684E-03
   1 F= -.36148318E+03 E0= -.36148318E+03  d E =0.000000E+00
  in kB      -4.99201    -3.94990    -4.40966    -0.20471     9.44868    -1.92599
  largest force 301.1 meV/Å
point 2
DAV:  12    -0.361513446286E+03   -0.36160E-06   -0.71005E-06 20775   0.122E-02
   1 F= -.36151345E+03 E0= -.36151345E+03  d E =0.000000E+00
  in kB      -4.95776    -4.65798    -4.94311    -0.00015     2.84334    -0.09640
  largest force 39.7 meV/Å
point 3
DAV:  11    -0.361517197510E+03   -0.12893E-05   -0.58421E-06 21975   0.155E-02
   1 F= -.36151720E+03 E0= -.36151720E+03  d E =0.000000E+00
  in kB      -5.04745    -4.77018    -4.98242     0.16450     1.60244     0.19542
  largest force 26.1 meV/Å
point 4
DAV:  11    -0.361518572812E+03   -0.18035E-06   -0.91112E-06 20490   0.163E-02
   1 F= -.36151857E+03 E0= -.36151857E+03  d E =0.000000E+00
  in kB      -4.82809    -4.74245    -5.21164     0.14805     0.87485     0.00173
  largest force 59.3 meV/Å
point 5
DAV:  14    -0.361519201232E+03    0.14172E-07   -0.19332E-07 11850   0.472E-03
   1 F= -.36151920E+03 E0= -.36151920E+03  d E =0.000000E+00
  in kB      -4.84796    -4.66429    -4.67112     0.08070     0.72218    -0.04763
  largest force 79.8 meV/Å
point 6
DAV:  14    -0.361518867176E+03    0.17823E-06   -0.38100E-07 12225   0.731E-03
   1 F= -.36151887E+03 E0= -.36151887E+03  d E =0.000000E+00
  in kB      -4.99023    -4.77879    -5.06215     0.17483     1.00150    -0.16084
  largest force 188.8 meV/Å
point 7
DAV:  14    -0.361519495679E+03    0.10943E-07   -0.19248E-07 11850   0.560E-03
   1 F= -.36151950E+03 E0= -.36151950E+03  d E =0.000000E+00
  in kB      -4.87591    -4.64461    -4.77299     0.07533     0.82037    -0.03671
  largest force 23.1 meV/Å
point 8
DAV:  14    -0.361519637441E+03   -0.33504E-07   -0.18651E-07 11190   0.601E-03
   1 F= -.36151964E+03 E0= -.36151964E+03  d E =0.000000E+00
  in kB      -4.86979    -4.66003    -4.90745     0.07931     0.91654    -0.04541
  largest force 35.8 meV/Å
point 9
DAV:  14    -0.361519788024E+03    0.11912E-06   -0.14283E-07 11760   0.483E-03
   1 F= -.36151979E+03 E0= -.36151979E+03  d E =0.000000E+00
  in kB      -4.91955    -4.67024    -4.92471     0.09812     0.77948    -0.07998
  largest force 29.1 meV/Å
point 10
DAV:  14    -0.361519894925E+03    0.12964E-07   -0.19800E-07 11790   0.560E-03
   1 F= -.36151989E+03 E0= -.36151989E+03  d E =0.000000E+00
  in kB      -4.97901    -4.69774    -4.94579     0.05356     0.61266    -0.11626
  largest force 11.3 meV/Å
point 11
DAV:  14    -0.361519911201E+03    0.10034E-07   -0.18575E-07 11850   0.527E-03
   1 F= -.36151991E+03 E0= -.36151991E+03  d E =0.000000E+00
  in kB      -4.93940    -4.69360    -4.93247     0.07440     0.36287    -0.16149
  largest force 8.9 meV/Å
point 12
DAV:  14    -0.361520013327E+03   -0.43154E-07   -0.17401E-07 11550   0.513E-03
   1 F= -.36152001E+03 E0= -.36152001E+03  d E =0.000000E+00
  in kB      -4.92076    -4.68917    -4.93523     0.01919     0.44960    -0.11306
  largest force 6.2 meV/Å
point 13
DAV:  14    -0.361520068320E+03   -0.22805E-07   -0.13888E-07 11580   0.392E-03
   1 F= -.36152007E+03 E0= -.36152007E+03  d E =0.000000E+00
  in kB      -4.84961    -4.64484    -4.86038     0.02736     0.66039    -0.07982
  largest force 5.3 meV/Å
point 14
DAV:  14    -0.361520068360E+03   -0.29631E-08   -0.33554E-08 10425   0.194E-03
   1 F= -.36152007E+03 E0= -.36152007E+03  d E =0.000000E+00
  in kB      -4.84822    -4.64244    -4.86063     0.02736     0.66142    -0.08002
  largest force 5.9 meV/Å
```

The last point's cell, positions and forces are:

```
  volume of cell :      445.30
      direct lattice vectors                 reciprocal lattice vectors
     3.290088600 -0.001102300  0.009449800     0.303954377 -0.000058138 -0.003904237
    -0.000003900  3.367621200 -0.050451200     0.000117518  0.296851300 -0.006288605
     0.516259900  0.850970900 40.179420300    -0.000071339  0.000372754  0.024881385

 POSITION                                       TOTAL-FORCE (eV/Angst)
 -----------------------------------------------------------------------------------
      1.28732      3.46605     18.36926         0.001174     -0.000582     -0.001436
      1.26644      3.40331     22.82631         0.001484     -0.000892     -0.001428
      2.91976      1.75519     20.08289        -0.001085      0.001617     -0.001752
      1.64873      3.11154     17.82438        -0.001047      0.001421      0.001571
      3.25346      1.31584     25.09505         0.001285     -0.001325      0.001813
      2.92313      1.69637     24.54813        -0.000672      0.001278     -0.001583
      1.16574      1.88636      1.65561         0.000178     -0.000016     -0.000128
      1.65816      2.71058     39.71893         0.000113     -0.000454      0.001054
      1.60831      0.98352     36.60871        -0.000137     -0.000253      0.000063
      3.24961      0.95951     34.94587        -0.000167     -0.000652      0.001605
      1.60444      2.64398     34.85161        -0.000212     -0.000691      0.000985
      3.25780      2.62356     33.35456        -0.000098     -0.000291     -0.000412
      3.26488      1.02458     39.74801        -0.000064     -0.000146     -0.000689
      2.83416      0.20183      1.55419        -0.000203      0.000873      0.000851
      1.60058      2.68360     37.78427         0.000138     -0.000666     -0.000106
      3.25566      1.00061     37.79792        -0.000056     -0.001473     -0.000783
      3.28187      1.49106     16.21611         0.000970     -0.000568      0.001705
      3.26631      1.38430     20.62630         0.001439     -0.001238      0.002127
      1.61709      2.97074     26.72596        -0.000857     -0.000399      0.000511
      1.31712      3.35328     27.28893         0.001479      0.000609     -0.000510
      1.22584      2.61036     31.46204        -0.001914      0.000681      0.001393
      3.05882      1.63668     28.90613        -0.000014      0.002579     -0.003041
      1.62808      3.03028     22.29416        -0.001007      0.000966      0.001611
      1.62430      3.28315     13.41228        -0.000570      0.000620      0.001158
      3.25536      0.91788     32.00970        -0.000225      0.000567      0.000127
      2.84649      0.22450      3.48536         0.000363     -0.001216      0.001081
      1.99236      2.61210     31.46260         0.001740     -0.001177      0.000375
      3.18052      1.28595     29.55252         0.000819     -0.002119      0.002859
      1.36841      3.53206     14.06693         0.000729      0.000126     -0.001321
      2.97035      1.82783     15.63064        -0.000838      0.001563     -0.001869
      1.21566      0.21527      2.57853        -0.003026     -0.004935     -0.001141
      1.61062      1.01216     38.73061         0.000372      0.004734      0.001307
      2.79082      1.87160      0.54086        -0.001560      0.001111      0.000250
      1.60529      0.93512     33.36766         0.000896     -0.000781     -0.003789
      3.24491      2.66299     36.31728         0.000102     -0.000702     -0.002173
      0.26260      1.92788      5.00695         0.000741      0.000682      0.000562
      3.26341      1.95726     10.46044         0.000360      0.003180      0.000562
      1.64883      0.24577      7.99947        -0.000630     -0.002032     -0.001408
 -----------------------------------------------------------------------------------
    total drift:                               -0.000259      0.000434      0.002863
```

Strain 2 is ε₅ = 3%.

```
point 1
DAV:  31    -0.361475679984E+03    0.12168E-05   -0.23832E-06 16200   0.971E-03
   1 F= -.36147568E+03 E0= -.36147568E+03  d E =0.000000E+00
  in kB      -4.40600    -4.79629    -3.83773    -0.01068     1.80822   -11.31781
  largest force 288.0 meV/Å
point 2
DAV:  14    -0.361514066212E+03    0.26435E-07   -0.41835E-06 18465   0.128E-02
   1 F= -.36151407E+03 E0= -.36151407E+03  d E =0.000000E+00
  in kB      -5.56572    -4.61420    -4.99849     0.02340     0.00841    -2.17040
  largest force 30.1 meV/Å
point 3
DAV:  11    -0.361516220287E+03    0.51548E-06   -0.79623E-06 20205   0.161E-02
   1 F= -.36151622E+03 E0= -.36151622E+03  d E =0.000000E+00
  in kB      -5.11193    -4.44609    -4.98946     0.02257    -0.11414    -1.42082
  largest force 73.7 meV/Å
point 4
DAV:  11    -0.361517862055E+03   -0.70407E-06   -0.28550E-06 15435   0.150E-02
   1 F= -.36151786E+03 E0= -.36151786E+03  d E =0.000000E+00
  in kB      -5.24331    -4.53515    -4.91604     0.04760    -0.10566    -1.13771
  largest force 61.0 meV/Å
point 5
DAV:  14    -0.361518272723E+03    0.49804E-07   -0.27796E-07 11850   0.592E-03
   1 F= -.36151827E+03 E0= -.36151827E+03  d E =0.000000E+00
  in kB      -5.27955    -4.63636    -5.24697     0.07398     0.10955    -1.21230
  largest force 120.8 meV/Å
point 6
DAV:  14    -0.361518793595E+03   -0.19299E-06   -0.43344E-07 11820   0.620E-03
   1 F= -.36151879E+03 E0= -.36151879E+03  d E =0.000000E+00
  in kB      -5.01095    -4.55370    -4.81757    -0.02526     0.08409    -0.92175
  largest force 36.1 meV/Å
point 7
DAV:  14    -0.361519178660E+03    0.16360E-06   -0.20924E-07 11850   0.538E-03
   1 F= -.36151918E+03 E0= -.36151918E+03  d E =0.000000E+00
  in kB      -4.96910    -4.49404    -4.73884     0.02272     0.02792    -0.81644
  largest force 9.1 meV/Å
point 8
DAV:  14    -0.361519097501E+03   -0.99044E-07   -0.24549E-07 11850   0.668E-03
   1 F= -.36151910E+03 E0= -.36151910E+03  d E =0.000000E+00
  in kB      -4.96852    -4.47584    -4.80907     0.05786     0.04076    -0.52025
  largest force 60.5 meV/Å
point 9
DAV:  14    -0.361519328317E+03   -0.39792E-07   -0.21198E-07 11805   0.464E-03
   1 F= -.36151933E+03 E0= -.36151933E+03  d E =0.000000E+00
  in kB      -5.01126    -4.52241    -4.81679     0.02197     0.00971    -0.65190
  largest force 4.6 meV/Å
point 10
DAV:  14    -0.361519328265E+03    0.67212E-08   -0.40605E-08 10815   0.233E-03
   1 F= -.36151933E+03 E0= -.36151933E+03  d E =0.000000E+00
  in kB      -5.00564    -4.51943    -4.81515     0.02206     0.00951    -0.65292
  largest force 4.4 meV/Å
```

The last point's cell, positions and forces are:

```
  volume of cell :      445.30
      direct lattice vectors                 reciprocal lattice vectors
     3.290230100 -0.000960800  0.058786700     0.304081348  0.000000429 -0.008464586
    -0.000003000  3.367622100  0.000063000     0.000278704  0.296945633 -0.010745555
     1.119278400  1.453989400 40.208974000    -0.000444576 -0.000000466  0.024882462

 POSITION                                       TOTAL-FORCE (eV/Angst)
 -----------------------------------------------------------------------------------
      1.55290      3.72295     18.43430         0.001159     -0.001058     -0.001333
      1.60329      3.74241     22.89869         0.001368     -0.001185     -0.001594
      3.21380      2.04897     20.15129        -0.000460      0.000544     -0.000537
      1.90717      3.35962     17.89052        -0.001451      0.000953      0.001895
      3.62274      1.69636     25.16808         0.000613     -0.000499      0.000628
      3.27815      2.05901     24.61776        -0.000165      0.000198     -0.000398
      1.10834      1.83781      1.70625         0.000849      0.000124     -0.000961
      2.23445      3.29290     39.79913        -0.000544      0.000057     -0.000596
      2.22919      1.61038     36.66195         0.000649     -0.000080      0.000436
      3.89498      1.60998     35.02433        -0.001117     -0.000044     -0.001597
      2.25096      3.29479     34.92975        -0.000445      0.000000      0.002331
      3.92777      3.29578     33.45765        -0.001181     -0.000153     -0.000905
      3.83973      1.60858     39.82629         0.000697      0.000041     -0.000099
      2.78074      0.15400      1.60463        -0.001010     -0.000136      0.000390
      2.20342      3.29354     37.86300         0.000680      0.000050     -0.000135
      3.85936      1.60933     37.87623        -0.000476      0.000013     -0.000031
      3.50896      1.69338     16.28008        -0.000438     -0.000263      0.000771
      3.57046      1.68703     20.69426         0.000527     -0.000557      0.001019
      2.00756      3.37724     26.79184        -0.000255      0.001545      0.002642
      1.69216      3.73146     27.36490         0.000924     -0.002157     -0.002579
      1.91924      3.30512     31.53470        -0.002287     -0.000401     -0.001286
      3.40692      1.98606     28.96838        -0.001922     -0.000030     -0.002497
      1.95668      3.36264     22.36577        -0.001086      0.001075      0.001872
      1.77840      3.40668     13.47821        -0.002350      0.000526      0.002047
      3.94348      1.61124     32.08854        -0.000679     -0.000050      0.000767
      2.76489      0.15208      3.53747         0.000043      0.000170     -0.000906
      2.68563      3.30387     31.54644         0.002281      0.000422      0.000964
      3.66523      1.76688     29.63234         0.002051     -0.000291      0.002478
      1.53240      3.65592     14.13654         0.000549     -0.000584     -0.001698
      3.18013      2.01089     15.69325        -0.000822      0.000163     -0.000183
      1.14781      0.15368      2.60448         0.000581      0.000224     -0.002082
      2.20039      1.60931     38.78446         0.000228      0.000204      0.000876
      2.74929      1.83808      0.61572         0.001197      0.000336      0.000019
      2.27242      1.60948     33.42103         0.004387      0.000092      0.000164
      3.86989      3.29318     36.42090        -0.002814      0.000381     -0.002054
      0.17613      1.83664      5.04293         0.000497      0.000070      0.001468
      3.13092      1.82768     10.53328         0.000157     -0.000011     -0.000305
      1.55012      3.51020      8.02195         0.000066      0.000311      0.001008
 -----------------------------------------------------------------------------------
    total drift:                               -0.000247      0.000097      0.000057
```

Strain 2 reversed is ε₅ = −3%.

```
point 1
DAV:  35    -0.361477490005E+03    0.17242E-05   -0.12095E-06 15450   0.748E-03
   1 F= -.36147749E+03 E0= -.36147749E+03  d E =0.000000E+00
  in kB      -4.51438    -4.61830    -4.91884     0.22386    -1.87681    10.49585
  largest force 283.8 meV/Å
point 2
DAV:  12    -0.361513805280E+03   -0.75277E-06   -0.56346E-06 23655   0.121E-02
   1 F= -.36151381E+03 E0= -.36151381E+03  d E =0.000000E+00
  in kB      -4.41151    -4.55763    -4.68937     0.14388    -0.06201     1.07200
  largest force 60.8 meV/Å
point 3
DAV:  10    -0.361515477089E+03   -0.14835E-05   -0.54616E-06 19740   0.124E-02
   1 F= -.36151548E+03 E0= -.36151548E+03  d E =0.000000E+00
  in kB      -4.53264    -4.43330    -4.64427     0.25443     0.05071     1.04426
  largest force 22.1 meV/Å
point 4
DAV:   9    -0.361515933311E+03   -0.43638E-07   -0.75147E-06 19110   0.161E-02
   1 F= -.36151593E+03 E0= -.36151593E+03  d E =0.000000E+00
  in kB      -4.64074    -4.49291    -5.05639     0.18004    -0.05757     1.11133
  largest force 21.1 meV/Å
point 5
DAV:  14    -0.361516144238E+03   -0.25366E-07   -0.16613E-07 11805   0.440E-03
   1 F= -.36151614E+03 E0= -.36151614E+03  d E =0.000000E+00
  in kB      -4.58011    -4.45786    -4.83643     0.18156    -0.09422     1.07568
  largest force 12.5 meV/Å
point 6
DAV:  14    -0.361516453626E+03   -0.34048E-07   -0.18449E-07 11820   0.537E-03
   1 F= -.36151645E+03 E0= -.36151645E+03  d E =0.000000E+00
  in kB      -4.58807    -4.50694    -4.82925     0.20790    -0.11166     0.96042
  largest force 21.9 meV/Å
point 7
DAV:  14    -0.361517113362E+03   -0.26341E-07   -0.28529E-07 11790   0.519E-03
   1 F= -.36151711E+03 E0= -.36151711E+03  d E =0.000000E+00
  in kB      -4.60139    -4.56972    -4.89356     0.20497    -0.09848     0.84767
  largest force 96.5 meV/Å
point 8
DAV:  14    -0.361518269292E+03   -0.49915E-07   -0.50353E-07 11895   0.662E-03
   1 F= -.36151827E+03 E0= -.36151827E+03  d E =0.000000E+00
  in kB      -4.64112    -4.61873    -4.83366     0.19051    -0.14591     0.82461
  largest force 95.2 meV/Å
point 9
DAV:  14    -0.361518394425E+03    0.76216E-09   -0.45874E-07 11850   0.725E-03
   1 F= -.36151839E+03 E0= -.36151839E+03  d E =0.000000E+00
  in kB      -4.81091    -4.55480    -4.35753     0.12328    -0.22704     0.42570
  largest force 83.9 meV/Å
point 10
DAV:  14    -0.361519069083E+03    0.46644E-07   -0.32777E-07 11820   0.635E-03
   1 F= -.36151907E+03 E0= -.36151907E+03  d E =0.000000E+00
  in kB      -4.85830    -4.56865    -4.82651     0.15504    -0.22649     0.73649
  largest force 47.3 meV/Å
point 11
DAV:  14    -0.361518996726E+03    0.38053E-08   -0.18943E-07 11730   0.476E-03
   1 F= -.36151900E+03 E0= -.36151900E+03  d E =0.000000E+00
  in kB      -4.85095    -4.61773    -5.18126     0.13985    -0.04086     0.64565
  largest force 118.1 meV/Å
point 12
DAV:  14    -0.361519228395E+03   -0.56116E-08   -0.92096E-08 10980   0.368E-03
   1 F= -.36151923E+03 E0= -.36151923E+03  d E =0.000000E+00
  in kB      -4.87759    -4.62092    -4.98506     0.16033    -0.18392     0.67670
  largest force 18.3 meV/Å
point 13
DAV:  14    -0.361519246904E+03   -0.37755E-07   -0.17006E-07 10590   0.428E-03
   1 F= -.36151925E+03 E0= -.36151925E+03  d E =0.000000E+00
  in kB      -4.87190    -4.59232    -4.89002     0.14286    -0.14760     0.63588
  largest force 16.5 meV/Å
point 14
DAV:  14    -0.361519269989E+03   -0.27161E-07   -0.16727E-07 11085   0.598E-03
   1 F= -.36151927E+03 E0= -.36151927E+03  d E =0.000000E+00
  in kB      -4.88773    -4.59039    -4.89419     0.14778    -0.17028     0.59218
  largest force 7.8 meV/Å
point 15
DAV:  14    -0.361519313108E+03    0.13193E-07   -0.10120E-07 11610   0.394E-03
   1 F= -.36151931E+03 E0= -.36151931E+03  d E =0.000000E+00
  in kB      -4.89095    -4.61513    -4.97434     0.16839    -0.19699     0.63545
  largest force 22.5 meV/Å
point 16
DAV:  14    -0.361519355679E+03   -0.13270E-07   -0.13446E-07 11385   0.461E-03
   1 F= -.36151936E+03 E0= -.36151936E+03  d E =0.000000E+00
  in kB      -4.88290    -4.59509    -4.91864     0.16732    -0.17864     0.62567
  largest force 7.2 meV/Å
point 17
DAV:  14    -0.361519396855E+03    0.28953E-07   -0.15444E-07 11805   0.506E-03
   1 F= -.36151940E+03 E0= -.36151940E+03  d E =0.000000E+00
  in kB      -4.86381    -4.58449    -4.89264     0.16623    -0.18015     0.62061
  largest force 11.4 meV/Å
point 18
DAV:  14    -0.361519418533E+03   -0.10879E-07   -0.12264E-07 10935   0.376E-03
   1 F= -.36151942E+03 E0= -.36151942E+03  d E =0.000000E+00
  in kB      -4.85128    -4.56991    -4.86046     0.15540    -0.18054     0.61435
  largest force 3.1 meV/Å
point 19
DAV:  14    -0.361519418484E+03   -0.10205E-08   -0.32492E-08  9510   0.202E-03
   1 F= -.36151942E+03 E0= -.36151942E+03  d E =0.000000E+00
  in kB      -4.84482    -4.56363    -4.84718     0.15533    -0.18088     0.61473
  largest force 2.3 meV/Å
```

The last point's cell, positions and forces are:

```
  volume of cell :      445.30
      direct lattice vectors                 reciprocal lattice vectors
     3.289947100 -0.000960800 -0.039915900     0.303964215  0.000000421  0.000656099
    -0.000004800  3.367622100  0.000063200    -0.000043609  0.296945634 -0.010742029
    -0.086758600  1.453989400 40.193486200     0.000301865 -0.000000466  0.024880322

 POSITION                                       TOTAL-FORCE (eV/Angst)
 -----------------------------------------------------------------------------------
      1.07925      3.71564     18.42240         0.000305      0.000154      0.000031
      0.94805      3.75604     22.90009         0.000388     -0.000051     -0.000415
      2.65069      2.06002     20.10264         0.000386      0.000210      0.000160
      1.43226      3.35728     17.87456         0.000393     -0.000045     -0.000269
      2.85335      1.70873     25.10826        -0.001072      0.000868     -0.001579
      2.54057      2.10375     24.56118         0.001492     -0.000760      0.001520
      1.21364      1.82561      1.65418         0.000341     -0.000172     -0.000328
      1.07444      3.27452     39.73267         0.000082      0.000084     -0.000286
      0.98531      1.58927     36.59744         0.000144      0.000169      0.000034
      2.60380      1.58733     34.91062         0.000491      0.000170     -0.000092
      0.95742      3.27192     34.86591         0.000072      0.000105      0.000192
      2.58812      3.27222     33.34289         0.000254      0.000115     -0.000306
      2.68554      1.59218     39.71180         0.000482      0.000041      0.000117
      2.87625      0.13946      1.50334         0.000056      0.000230     -0.000090
      0.99624      3.27302     37.79850         0.000516      0.000052      0.000489
      2.64936      1.58775     37.76224        -0.000118      0.000028     -0.000155
      3.13800      1.67278     16.19360        -0.000110      0.000125      0.000227
      2.99236      1.67803     20.64149        -0.000104      0.000011     -0.000495
      1.14209      3.41477     26.75262        -0.000186     -0.000699     -0.000945
      0.90082      3.80613     27.33728         0.000110      0.001090      0.001146
      0.53384      3.28086     31.47313        -0.000524      0.000232      0.000384
      2.58937      2.11478     28.86701         0.000796      0.000840     -0.001427
      1.28978      3.37703     22.35909        -0.000274      0.000300      0.000340
      1.53953      3.40611     13.43974         0.000079     -0.000052      0.000009
      2.56736      1.58680     31.97678         0.000301      0.000162      0.000115
      2.91575      0.14248      3.43327        -0.000822      0.000375     -0.000786
      1.30017      3.28180     31.46327         0.000526     -0.000066     -0.000229
      2.61483      1.82203     29.55214        -0.000781     -0.000595      0.001456
      1.27575      3.65638     14.09062         0.000191      0.000075      0.000027
      2.81927      2.02047     15.61848         0.000508     -0.000022      0.000004
      1.27052      0.14257      2.55119         0.000262     -0.001707      0.000635
      1.01785      1.58927     38.71981        -0.002243     -0.000383     -0.000028
      2.82404      1.82271      0.51522        -0.000792     -0.000627      0.000565
      0.93782      1.58535     33.35669         0.000099      0.000056      0.000158
      2.61937      3.27090     36.30729        -0.000421     -0.000107     -0.000527
      0.34714      1.82764      5.01928        -0.000109     -0.000077      0.000908
      0.11505      1.83384     10.47022        -0.000437     -0.000462     -0.001160
      1.75543      3.51862      7.96809        -0.000282      0.000335      0.000599
 -----------------------------------------------------------------------------------
    total drift:                                0.001306      0.000090      0.001366
```

Strain 3 is ε₆ = 3%.

```
point 1
DAV:  29    -0.361502472259E+03   -0.31851E-08   -0.37370E-06 20295   0.902E-03
   1 F= -.36150247E+03 E0= -.36150247E+03  d E =0.000000E+00
  in kB      -4.34546    -3.77009    -2.95946    -4.73203     0.17535    -0.19790
  largest force 195.0 meV/Å
point 2
DAV:  10    -0.361502612295E+03   -0.44872E-06   -0.72730E-06 22365   0.977E-03
   1 F= -.36150261E+03 E0= -.36150261E+03  d E =0.000000E+00
  in kB      -6.43113    -4.62471    -4.81381    -2.57288    -0.07281    -0.08401
  largest force 482.7 meV/Å
point 3
DAV:  10    -0.361506861685E+03   -0.60077E-06   -0.22924E-06 15060   0.134E-02
   1 F= -.36150686E+03 E0= -.36150686E+03  d E =0.000000E+00
  in kB      -5.00056    -4.81588    -5.78564    -3.17213    -0.22935    -0.07394
  largest force 170.0 meV/Å
point 4
DAV:  10    -0.361508113357E+03    0.20842E-06   -0.64389E-06 17205   0.128E-02
   1 F= -.36150811E+03 E0= -.36150811E+03  d E =0.000000E+00
  in kB      -4.80476    -4.40982    -4.62740    -3.62039    -0.11635    -0.11544
  largest force 44.7 meV/Å
point 5
DAV:  14    -0.361508592412E+03    0.93241E-07   -0.15247E-07 11850   0.432E-03
   1 F= -.36150859E+03 E0= -.36150859E+03  d E =0.000000E+00
  in kB      -5.17646    -4.47899    -4.72744    -3.37206    -0.14338    -0.02634
  largest force 27.2 meV/Å
point 6
DAV:  14    -0.361508686175E+03    0.17641E-07   -0.10510E-07 11760   0.359E-03
   1 F= -.36150869E+03 E0= -.36150869E+03  d E =0.000000E+00
  in kB      -5.17980    -4.57236    -5.01676    -3.21153    -0.18631    -0.04276
  largest force 15.8 meV/Å
point 7
DAV:  14    -0.361508711433E+03   -0.66848E-08   -0.11026E-07 10680   0.385E-03
   1 F= -.36150871E+03 E0= -.36150871E+03  d E =0.000000E+00
  in kB      -5.15046    -4.56731    -4.97333    -3.23439    -0.18137    -0.01823
  largest force 4.3 meV/Å
point 8
DAV:  14    -0.361508725044E+03   -0.20405E-07   -0.10282E-07 11025   0.370E-03
   1 F= -.36150873E+03 E0= -.36150873E+03  d E =0.000000E+00
  in kB      -5.12404    -4.54009    -4.88967    -3.24355    -0.14445    -0.00757
  largest force 7.1 meV/Å
point 9
DAV:  14    -0.361508734007E+03    0.27092E-07   -0.11466E-07 11535   0.403E-03
   1 F= -.36150873E+03 E0= -.36150873E+03  d E =0.000000E+00
  in kB      -5.10083    -4.53975    -4.89992    -3.24164    -0.14763    -0.02085
  largest force 3.8 meV/Å
point 10
DAV:  14    -0.361508733994E+03    0.89403E-08   -0.33239E-08  9780   0.209E-03
   1 F= -.36150873E+03 E0= -.36150873E+03  d E =0.000000E+00
  in kB      -5.10572    -4.54496    -4.90457    -3.24111    -0.14810    -0.02100
  largest force 3.8 meV/Å
```

The last point's cell, positions and forces are:

```
  volume of cell :      445.30
      direct lattice vectors                 reciprocal lattice vectors
     3.290074200  0.048390500  0.009435400     0.304022774 -0.004559914 -0.003903365
     0.050510400  3.367622000  0.000063100    -0.004337637  0.297010702 -0.010741375
     0.538069700  1.461733300 40.201230100    -0.000071349  0.000000604  0.024875794

 POSITION                                       TOTAL-FORCE (eV/Angst)
 -----------------------------------------------------------------------------------
      1.33902      3.74014     18.41148        -0.001004      0.001207      0.001879
      1.31598      3.75876     22.87645        -0.001097      0.001366      0.001669
      2.93921      2.09592     20.10509        -0.001084      0.001309     -0.001437
      1.69747      3.38385     17.86591         0.001245     -0.001327     -0.001501
      3.27581      1.73955     25.12120         0.001245     -0.001227      0.001628
      2.93210      2.10817     24.57437        -0.000971      0.001272     -0.001484
      1.18911      1.85446      1.69021         0.000029     -0.000405      0.000116
      1.70894      3.31801     39.77404         0.000010      0.000085      0.000022
      1.64816      1.63258     36.63889        -0.000009      0.000064      0.000313
      3.29230      1.65557     34.97467         0.000073     -0.000025     -0.000203
      1.67247      3.31485     34.90534         0.000065     -0.000063     -0.000380
      3.32593      3.33870     33.40785         0.000098     -0.000067     -0.000012
      3.29924      1.65552     39.77720         0.000016     -0.000098     -0.000006
      2.82588      0.19456      1.56419         0.000135      0.000167      0.000109
      1.66679      3.31651     37.83814        -0.000053      0.000061      0.000014
      3.29401      1.65732     37.82667        -0.000010      0.000077     -0.000013
      3.31578      1.73503     16.22776         0.000936     -0.001112      0.001618
      3.29647      1.72808     20.64364         0.001327     -0.001327      0.001850
      1.64735      3.40961     26.76786         0.000917     -0.001049     -0.001450
      1.34116      3.76255     27.34655        -0.000585      0.001136      0.001510
      1.29643      3.35339     31.50649        -0.003707     -0.000135     -0.000346
      3.01750      2.07432     28.91677         0.000084      0.000434     -0.000845
      1.67261      3.38616     22.34077         0.001337     -0.001335     -0.001443
      1.67336      3.42875     13.45302         0.000250     -0.000758     -0.000733
      3.29873      1.65358     32.03993         0.000108     -0.000054      0.000055
      2.83420      0.22379      3.49778         0.000040      0.000404      0.000109
      2.05929      3.27754     31.50703         0.003799      0.000336     -0.000193
      3.19426      1.82988     29.59849         0.000228     -0.000191      0.000915
      1.41645      3.67509     14.10819        -0.000214      0.000487      0.000815
      2.98695      2.05997     15.64507        -0.000817      0.000923     -0.001316
      1.20192      0.17107      2.58922        -0.000801     -0.000628     -0.000677
      1.64826      1.63293     38.75863        -0.000432      0.000629     -0.000271
      2.81747      1.87989      0.57418        -0.000738      0.000344     -0.000588
      1.64869      1.62969     33.39563        -0.000289      0.000155      0.000516
      3.31312      3.33990     36.37030        -0.000070      0.000344     -0.000049
      0.30256      1.88120      5.04516         0.000741      0.000004     -0.000394
      3.29310      1.85198     10.49858        -0.000171     -0.000326      0.000111
      1.70964      3.49237      8.00841        -0.000631     -0.000675      0.000094
 -----------------------------------------------------------------------------------
    total drift:                               -0.000116     -0.000374     -0.000031
```

Strain 3 reversed is ε₆ = −3%.

```
point 1
DAV:  27    -0.361501057200E+03   -0.15667E-05   -0.16612E-05 18465   0.153E-02
   1 F= -.36150106E+03 E0= -.36150106E+03  d E =0.000000E+00
  in kB      -5.79197    -5.23780    -6.82314     4.93844    -0.23815    -0.08402
  largest force 190.2 meV/Å
point 2
DAV:  15    -0.361501674913E+03   -0.10561E-06   -0.47689E-06 16695   0.979E-03
   1 F= -.36150167E+03 E0= -.36150167E+03  d E =0.000000E+00
  in kB      -6.47258    -4.67004    -4.79186     2.78742    -0.05126    -0.08017
  largest force 457.7 meV/Å
point 3
DAV:  10    -0.361505287125E+03    0.22044E-07   -0.49958E-06 13785   0.145E-02
   1 F= -.36150529E+03 E0= -.36150529E+03  d E =0.000000E+00
  in kB      -4.52893    -4.18677    -4.14917     3.29469     0.13463    -0.02095
  largest force 169.3 meV/Å
point 4
DAV:  10    -0.361506730485E+03   -0.18572E-06   -0.43307E-06 19605   0.106E-02
   1 F= -.36150673E+03 E0= -.36150673E+03  d E =0.000000E+00
  in kB      -5.01554    -4.60090    -5.16620     3.80992    -0.02308    -0.08558
  largest force 47.8 meV/Å
point 5
DAV:  14    -0.361507179600E+03    0.14875E-06   -0.12023E-07 11820   0.339E-03
   1 F= -.36150718E+03 E0= -.36150718E+03  d E =0.000000E+00
  in kB      -5.41772    -4.62711    -5.16985     3.51613    -0.00554     0.03915
  largest force 24.2 meV/Å
point 6
DAV:  14    -0.361507291165E+03    0.21282E-08   -0.12978E-07 11760   0.394E-03
   1 F= -.36150729E+03 E0= -.36150729E+03  d E =0.000000E+00
  in kB      -5.22147    -4.51990    -4.87866     3.36731     0.01160    -0.00128
  largest force 21.4 meV/Å
point 7
DAV:  14    -0.361507330412E+03   -0.13131E-07   -0.11473E-07 10665   0.394E-03
   1 F= -.36150733E+03 E0= -.36150733E+03  d E =0.000000E+00
  in kB      -5.20423    -4.54610    -4.92121     3.41230    -0.01500     0.02486
  largest force 4.3 meV/Å
point 8
DAV:  14    -0.361507344094E+03   -0.20418E-07   -0.12318E-07 10665   0.420E-03
   1 F= -.36150734E+03 E0= -.36150734E+03  d E =0.000000E+00
  in kB      -5.19516    -4.56655    -4.97430     3.43419    -0.02800     0.01595
  largest force 5.7 meV/Å
point 9
DAV:  14    -0.361507357106E+03   -0.65211E-08   -0.10391E-07 10695   0.438E-03
   1 F= -.36150736E+03 E0= -.36150736E+03  d E =0.000000E+00
  in kB      -5.18510    -4.55330    -4.94897     3.42512    -0.04805     0.00165
  largest force 6.4 meV/Å
point 10
DAV:  14    -0.361507371354E+03   -0.36980E-07   -0.14048E-07 11010   0.490E-03
   1 F= -.36150737E+03 E0= -.36150737E+03  d E =0.000000E+00
  in kB      -5.20177    -4.55262    -4.93049     3.39906    -0.06316     0.01479
  largest force 3.1 meV/Å
point 11
DAV:  14    -0.361507371330E+03   -0.84001E-08   -0.26827E-08  9480   0.179E-03
   1 F= -.36150737E+03 E0= -.36150737E+03  d E =0.000000E+00
  in kB      -5.20106    -4.55082    -4.93297     3.39914    -0.06312     0.01453
  largest force 3.2 meV/Å
```

The last point's cell, positions and forces are:

```
  volume of cell :      445.30
      direct lattice vectors                 reciprocal lattice vectors
     3.290103000 -0.050312100  0.009435400     0.304022789  0.004560764 -0.003903365
    -0.050518200  3.367622200  0.000063100     0.004572732  0.297014221 -0.010741375
     0.494450100  1.446245500 40.201230100    -0.000071363 -0.000001537  0.024875794

 POSITION                                       TOTAL-FORCE (eV/Angst)
 -----------------------------------------------------------------------------------
      1.23964      3.69654     18.41694        -0.000649      0.000892      0.001349
      1.21558      3.71792     22.88034         0.000159      0.000136      0.000088
      2.88879      2.00518     20.10614        -0.000158      0.000387     -0.000300
      1.58901      3.33853     17.86665         0.000826     -0.000806     -0.001195
      3.21470      1.65011     25.12403        -0.000154      0.000172     -0.000156
      2.87952      2.02232     24.57429         0.000322      0.000048      0.000317
      1.13531      1.81538      1.68902         0.000224      0.000014      0.000017
      1.61118      3.25486     39.77269         0.000118      0.000042      0.000002
      1.59950      1.57177     36.63752         0.000049      0.000110     -0.000113
      3.24430      1.54599     34.97287        -0.000027      0.000090      0.000186
      1.57361      3.25579     34.90361        -0.000245      0.000055      0.000316
      3.22510      3.23264     33.40630         0.000105      0.000090     -0.000185
      3.25128      1.55106     39.77579         0.000057      0.000150     -0.000089
      2.82339      0.10492      1.56289         0.000041     -0.000017      0.000166
      1.56805      3.25512     37.83661        -0.000023      0.000184      0.000020
      3.24579      1.54448     37.82515         0.000034      0.000064      0.000023
      3.25746      1.64425     16.23140         0.000706     -0.000666      0.001269
      3.23811      1.63516     20.64841         0.000372     -0.000420      0.000736
      1.52924      3.37561     26.76776        -0.000259      0.000236      0.000498
      1.23309      3.73518     27.34765         0.000388      0.000079     -0.000176
      1.19782      3.23244     31.50522        -0.002833      0.000945     -0.000032
      2.95210      2.00604     28.92014         0.000609     -0.000208      0.001645
      1.56403      3.34212     22.34146        -0.000052      0.000066      0.000205
      1.56859      3.40033     13.45029        -0.000280      0.000228      0.000817
      3.25132      1.54763     32.03803         0.000034      0.000266      0.000021
      2.78146      3.44527      3.49701        -0.000106      0.000535     -0.000313
      1.96064      3.30924     31.50420         0.002969     -0.001144      0.000239
      3.11865      1.75562     29.60235        -0.000413      0.000606     -0.001591
      1.31852      3.63755     14.11148         0.000340     -0.000176     -0.000613
      2.93672      1.97017     15.64478        -0.000527      0.000773     -0.001226
      1.19978      0.13170      2.58807        -0.000514     -0.000190     -0.000757
      1.60012      1.57099     38.75709        -0.000261     -0.001375     -0.000782
      2.76345      1.78678      0.57293        -0.000171     -0.000929     -0.000069
      1.60152      1.56909     33.39376        -0.000306     -0.000032      0.000113
      3.21462      3.22876     36.36844         0.000005     -0.000191     -0.000645
      0.25428      1.79048      5.04413        -0.000382     -0.000455      0.000264
      3.23897      1.82212     10.49814        -0.000032      0.000527     -0.000066
      1.60300      3.55749      8.00767         0.000034     -0.000087      0.000020
 -----------------------------------------------------------------------------------
    total drift:                                0.000321      0.000304      0.000958
```

Strain 4 is ε₁ = 2%.

```
point 1
DAV:  35    -0.361465274329E+03    0.14706E-05   -0.23061E-06 18195   0.764E-03
   1 F= -.36146527E+03 E0= -.36146527E+03  d E =0.000000E+00
  in kB     -24.90281    -8.48542   -12.34734     0.44438    -0.09097     0.01053
  largest force 416.7 meV/Å
point 2
DAV:  13    -0.361482832650E+03    0.15050E-05   -0.18543E-06 15525   0.118E-02
   1 F= -.36148283E+03 E0= -.36148283E+03  d E =0.000000E+00
  in kB     -18.81618    -5.66623    -6.06843    -0.00337    -0.03853    -0.53777
  largest force 55.3 meV/Å
point 3
DAV:  10    -0.361484056246E+03   -0.14480E-05   -0.12042E-05 23925   0.168E-02
   1 F= -.36148406E+03 E0= -.36148406E+03  d E =0.000000E+00
  in kB     -18.37978    -5.22988    -5.30676    -0.02237    -0.02885    -0.52544
  largest force 18.7 meV/Å
point 4
DAV:  10    -0.361484605287E+03   -0.39411E-06   -0.70405E-06 20130   0.116E-02
   1 F= -.36148461E+03 E0= -.36148461E+03  d E =0.000000E+00
  in kB     -18.65002    -5.18082    -5.48365    -0.00796    -0.04033    -0.54441
  largest force 17.4 meV/Å
point 5
DAV:  14    -0.361484882784E+03   -0.38362E-08   -0.13290E-07 11700   0.449E-03
   1 F= -.36148488E+03 E0= -.36148488E+03  d E =0.000000E+00
  in kB     -18.57206    -5.09867    -5.42386     0.00179    -0.05030    -0.44223
  largest force 10.0 meV/Å
point 6
DAV:  14    -0.361482919158E+03    0.27668E-06   -0.91599E-07 12885   0.109E-02
   1 F= -.36148292E+03 E0= -.36148292E+03  d E =0.000000E+00
  in kB     -17.68818    -3.96083    -4.66065     0.06614    -0.14178     0.18491
  largest force 75.7 meV/Å
point 7
DAV:  14    -0.361485337553E+03    0.34576E-06   -0.14392E-06 12195   0.110E-02
   1 F= -.36148534E+03 E0= -.36148534E+03  d E =0.000000E+00
  in kB     -18.23115    -4.71758    -5.10106    -0.01026    -0.06373    -0.28295
  largest force 13.2 meV/Å
point 8
DAV:  14    -0.361485493316E+03    0.14118E-06   -0.18175E-07 11850   0.519E-03
   1 F= -.36148549E+03 E0= -.36148549E+03  d E =0.000000E+00
  in kB     -18.10278    -4.57411    -4.92091    -0.00581    -0.06897    -0.16091
  largest force 10.7 meV/Å
point 9
DAV:  14    -0.361485649951E+03    0.12024E-07   -0.19017E-07 11850   0.443E-03
   1 F= -.36148565E+03 E0= -.36148565E+03  d E =0.000000E+00
  in kB     -17.98128    -4.37658    -4.83111     0.00007    -0.06740    -0.03866
  largest force 9.7 meV/Å
point 10
DAV:  14    -0.361485912760E+03    0.48327E-07   -0.20109E-07 11820   0.537E-03
   1 F= -.36148591E+03 E0= -.36148591E+03  d E =0.000000E+00
  in kB     -17.90136    -4.18803    -4.87560    -0.00108    -0.06324    -0.02107
  largest force 11.6 meV/Å
point 11
DAV:  14    -0.361486195231E+03    0.54753E-07   -0.21372E-07 11850   0.629E-03
   1 F= -.36148620E+03 E0= -.36148620E+03  d E =0.000000E+00
  in kB     -17.91294    -4.09039    -4.98426    -0.00513    -0.06482    -0.07121
  largest force 6.8 meV/Å
point 12
DAV:  14    -0.361486347641E+03   -0.32467E-07   -0.51798E-07 11850   0.902E-03
   1 F= -.36148635E+03 E0= -.36148635E+03  d E =0.000000E+00
  in kB     -17.89003    -3.81751    -5.18907    -0.00536    -0.07072    -0.21437
  largest force 12.7 meV/Å
point 13
DAV:  14    -0.361486478742E+03    0.11129E-06   -0.11354E-07 11730   0.440E-03
   1 F= -.36148648E+03 E0= -.36148648E+03  d E =0.000000E+00
  in kB     -17.85465    -3.82193    -5.10229    -0.01375    -0.06118    -0.22845
  largest force 5.4 meV/Å
point 14
DAV:  14    -0.361486478711E+03    0.21024E-07   -0.46888E-08 11805   0.229E-03
   1 F= -.36148648E+03 E0= -.36148648E+03  d E =0.000000E+00
  in kB     -17.85760    -3.82602    -5.11016    -0.01361    -0.06109    -0.22816
  largest force 5.4 meV/Å
```

The last point's cell, positions and forces are:

```
  volume of cell :      454.31
      direct lattice vectors                 reciprocal lattice vectors
     3.355890400 -0.000960800  0.009435400     0.297994485  0.000000427 -0.003903365
    -0.000004000  3.367622100  0.000063100     0.000115217  0.296945634 -0.010741375
     0.526585100  1.453989400 40.201230100    -0.000069941 -0.000000466  0.024875794

 POSITION                                       TOTAL-FORCE (eV/Angst)
 -----------------------------------------------------------------------------------
      1.33145      3.71797     18.35338        -0.001776      0.001523      0.002704
      1.31142      3.74486     22.91812        -0.000783      0.000938      0.001591
      2.99091      2.05299     20.11136        -0.000844      0.000816     -0.001642
      1.69814      3.35444     17.81828         0.001183     -0.001362     -0.003021
      3.32713      1.70650     25.19770         0.000658     -0.000309      0.000670
      2.98334      2.07545     24.65114        -0.000146      0.000504     -0.001148
      1.21099      1.83023      1.64261         0.000197      0.000121      0.001077
      1.72332      3.28325     39.77213         0.000250     -0.000132      0.002447
      1.69808      1.59938     36.67194         0.000056      0.000002     -0.002103
      3.37700      1.59810     35.01137         0.000275      0.000027      0.003023
      1.69950      3.28280     34.95852         0.000145     -0.000103      0.001101
      3.38632      3.28311     33.47807         0.000457     -0.000110      0.000638
      3.37947      1.59972     39.75818         0.000010     -0.000098      0.000357
      2.90727      0.14580      1.54303        -0.000499     -0.000197      0.001376
      1.69296      3.28294     37.84321        -0.000503     -0.000021     -0.000407
      3.37629      1.59809     37.84412        -0.000184      0.000127     -0.000074
      3.35523      1.68849     16.12974         0.000199     -0.000493      0.002025
      3.35313      1.68128     20.64385         0.000905     -0.000810      0.001074
      1.64260      3.40903     26.85691        -0.000427      0.000303      0.000485
      1.33905      3.76651     27.43425         0.000763     -0.000503     -0.000421
      1.32027      3.29320     31.57027         0.004317     -0.000644      0.003208
      3.07884      2.05191     28.99045         0.000117      0.000516     -0.001849
      1.66840      3.36890     22.38505         0.001019     -0.000837     -0.001204
      1.61636      3.41900     13.34631         0.000973     -0.001103     -0.002793
      3.38322      1.59799     32.11510         0.000435     -0.000166     -0.002407
      2.91527      0.14579      3.41518         0.000091      0.000197      0.000400
      2.08748      3.29280     31.57060        -0.004395     -0.000508      0.003161
      3.25385      1.80613     29.67222        -0.000092     -0.000212      0.001752
      1.34847      3.65283     14.00143        -0.001390      0.001069      0.001959
      3.00808      2.01182     15.55691        -0.001058      0.000560     -0.000981
      1.24819      0.14643      2.53240         0.000188     -0.000129      0.001127
      1.69873      1.59893     38.76000         0.001172     -0.000087     -0.000054
      2.87457      1.82962      0.55382         0.000844     -0.000516     -0.003998
      1.70038      1.59661     33.45317        -0.000817      0.001290     -0.001500
      3.37332      3.28166     36.40194         0.000022      0.000095     -0.004395
      3.20781      1.82978      4.93744         0.000577     -0.000053      0.000251
      3.11563      1.82714     10.36405        -0.000966      0.000016     -0.000772
      1.44814      3.51269      7.93639        -0.000972      0.000288     -0.001655
 -----------------------------------------------------------------------------------
    total drift:                               -0.000004      0.000224      0.001192
```

Strain 4 reversed is ε₁ = −2%.

```
point 1
DAV:  28    -0.361462864449E+03    0.49001E-06   -0.24358E-06 19170   0.808E-03
   1 F= -.36146286E+03 E0= -.36146286E+03  d E =0.000000E+00
  in kB      17.25956     0.13061     3.96108    -0.41197    -0.05651    -0.05142
  largest force 463.2 meV/Å
point 2
DAV:  13    -0.361482812117E+03    0.16789E-05   -0.15257E-06 14880   0.126E-02
   1 F= -.36148281E+03 E0= -.36148281E+03  d E =0.000000E+00
  in kB       9.31040    -2.76130    -3.85225     0.02863    -0.14058     0.26007
  largest force 44.5 meV/Å
point 3
DAV:  10    -0.361481010025E+03   -0.17836E-06   -0.10474E-05 21915   0.156E-02
   1 F= -.36148101E+03 E0= -.36148101E+03  d E =0.000000E+00
  in kB       8.45671    -3.00915    -4.65334     0.03702    -0.11094     0.05556
  largest force 144.6 meV/Å
point 4
DAV:   9    -0.361483495981E+03    0.60745E-07   -0.11637E-05 20595   0.220E-02
   1 F= -.36148350E+03 E0= -.36148350E+03  d E =0.000000E+00
  in kB       9.01650    -2.94273    -4.15703     0.03616    -0.11878     0.25901
  largest force 26.3 meV/Å
point 5
DAV:  14    -0.361483788573E+03    0.28177E-06   -0.22597E-07 11910   0.710E-03
   1 F= -.36148379E+03 E0= -.36148379E+03  d E =0.000000E+00
  in kB       8.58063    -3.30302    -4.79187     0.03977    -0.10170     0.15950
  largest force 17.9 meV/Å
point 6
DAV:  14    -0.361483939354E+03    0.80739E-07   -0.26597E-07 12000   0.568E-03
   1 F= -.36148394E+03 E0= -.36148394E+03  d E =0.000000E+00
  in kB       8.51785    -3.30187    -4.83190     0.02461    -0.07972     0.09474
  largest force 12.8 meV/Å
point 7
DAV:  14    -0.361484044129E+03    0.13676E-06   -0.24734E-07 11880   0.543E-03
   1 F= -.36148404E+03 E0= -.36148404E+03  d E =0.000000E+00
  in kB       8.63540    -3.21107    -4.65554     0.03534    -0.07896     0.06164
  largest force 12.8 meV/Å
point 8
DAV:  14    -0.361484084415E+03    0.57527E-07   -0.20109E-07 11850   0.566E-03
   1 F= -.36148408E+03 E0= -.36148408E+03  d E =0.000000E+00
  in kB       8.64944    -3.19851    -4.65905     0.03893    -0.08423     0.06832
  largest force 6.6 meV/Å
point 9
DAV:  14    -0.361484112655E+03   -0.16371E-09   -0.14477E-07 11400   0.451E-03
   1 F= -.36148411E+03 E0= -.36148411E+03  d E =0.000000E+00
  in kB       8.72582    -3.17700    -4.61717     0.04274    -0.08351     0.06426
  largest force 7.0 meV/Å
point 10
DAV:  14    -0.361484141147E+03   -0.14552E-07   -0.10127E-07 10935   0.365E-03
   1 F= -.36148414E+03 E0= -.36148414E+03  d E =0.000000E+00
  in kB       8.72893    -3.18124    -4.60042     0.04190    -0.08800     0.06247
  largest force 5.7 meV/Å
point 11
DAV:  14    -0.361484141208E+03   -0.60390E-08   -0.37512E-08 10740   0.200E-03
   1 F= -.36148414E+03 E0= -.36148414E+03  d E =0.000000E+00
  in kB       8.72310    -3.18779    -4.60619     0.04190    -0.08825     0.06251
  largest force 5.6 meV/Å
```

The last point's cell, positions and forces are:

```
  volume of cell :      436.50
      direct lattice vectors                 reciprocal lattice vectors
     3.224286800 -0.000960800  0.009435400     0.310157530  0.000000423 -0.003903365
    -0.000003800  3.367622100  0.000063100     0.000119919  0.296945634 -0.010741375
     0.505934700  1.453989400 40.201230100    -0.000072795 -0.000000466  0.024875794

 POSITION                                       TOTAL-FORCE (eV/Angst)
 -----------------------------------------------------------------------------------
      1.25930      3.72052     18.42361         0.000498     -0.000181      0.000337
      1.23212      3.74456     22.86124         0.000383     -0.000053     -0.000390
      2.84993      2.05470     20.09907         0.000364     -0.000139      0.000508
      1.61227      3.35976     17.87728        -0.000272      0.000219      0.000754
      3.18262      1.69587     25.09574        -0.000047      0.000028     -0.000112
      2.84125      2.06962     24.55084         0.000251      0.000148     -0.000324
      1.13735      1.83355      1.74388         0.000879     -0.000152     -0.000345
      1.62316      3.28744     39.78387         0.000543      0.000105     -0.000755
      1.57888      1.60439     36.60079        -0.000113     -0.000050     -0.000033
      3.18863      1.60362     34.93167        -0.000088     -0.000027     -0.000874
      1.57615      3.28836     34.84328        -0.000073      0.000040     -0.000215
      3.19654      3.28937     33.32335        -0.000066     -0.000051     -0.000653
      3.19983      1.60351     39.80693         0.000018     -0.000036     -0.000273
      2.77121      0.14929      1.59626         0.000165      0.000052     -0.000217
      1.57146      3.28762     37.83742         0.000163     -0.000076     -0.001781
      3.19284      1.60322     37.81353        -0.000163      0.000052     -0.001513
      3.22364      1.68783     16.27710         0.000100     -0.000125     -0.000274
      3.20418      1.68057     20.63539        -0.000090      0.000091      0.000266
      1.55787      3.39472     26.73007        -0.000193      0.000089      0.000213
      1.25698      3.75150     27.30928         0.000487     -0.000066     -0.000315
      1.20008      3.29893     31.42494        -0.005624     -0.000063     -0.000482
      2.92743      2.03637     28.85390         0.000494     -0.000158      0.001317
      1.58591      3.36579     22.32788        -0.000130      0.000114      0.000090
      1.59604      3.40818     13.53959        -0.000144      0.000176      0.000806
      3.19574      1.60476     31.95753        -0.000026     -0.000063     -0.000224
      2.78273      0.14808      3.57213        -0.000664      0.000170     -0.000788
      1.96534      3.29851     31.42611         0.005484      0.000008     -0.000893
      3.09409      1.78580     29.53600        -0.000347      0.000469     -0.001171
      1.34638      3.65409     14.19785         0.000341     -0.000146     -0.000865
      2.90174      2.01445     15.69140         0.000412     -0.000084      0.000772
      1.18153      0.14960      2.65151        -0.000575     -0.000176     -0.000882
      1.57905      1.60354     38.76528        -0.000739      0.000044      0.000050
      2.73352      1.83314      0.60923        -0.000506     -0.000095      0.003380
      1.57842      1.60250     33.32958         0.000337      0.000165     -0.000804
      3.18318      3.28689     36.33251        -0.000061     -0.000172      0.003582
      0.35551      1.83290      5.13003        -0.000304     -0.000075      0.001275
      3.25098      1.82533     10.61411        -0.000280     -0.000028     -0.000540
      1.65792      3.50626      8.09100        -0.000413      0.000046      0.001374
 -----------------------------------------------------------------------------------
    total drift:                                0.000456     -0.000081      0.001613
```

Strain 5 is ε₂ = 2%.

```
point 1
DAV:  32    -0.361476651428E+03    0.52476E-06   -0.40019E-06 19560   0.105E-02
   1 F= -.36147665E+03 E0= -.36147665E+03  d E =0.000000E+00
  in kB      -8.97894   -21.21009   -11.13146     0.50795    -0.10655    -0.09133
  largest force 130.9 meV/Å
point 2
DAV:  12    -0.361487368476E+03    0.15454E-05   -0.90812E-06 17835   0.163E-02
   1 F= -.36148737E+03 E0= -.36148737E+03  d E =0.000000E+00
  in kB      -6.28124   -17.45451    -5.69627     0.04517    -0.06269    -0.08820
  largest force 18.8 meV/Å
point 3
DAV:   9    -0.361487777908E+03    0.14295E-05   -0.15982E-05 23535   0.263E-02
   1 F= -.36148778E+03 E0= -.36148778E+03  d E =0.000000E+00
  in kB      -6.16593   -17.46651    -5.67307     0.02545    -0.07162    -0.03629
  largest force 11.3 meV/Å
point 4
DAV:  10    -0.361487973407E+03    0.20699E-06   -0.67066E-06 16425   0.141E-02
   1 F= -.36148797E+03 E0= -.36148797E+03  d E =0.000000E+00
  in kB      -5.87479   -17.35276    -5.33749     0.03324    -0.08883    -0.10672
  largest force 14.0 meV/Å
point 5
DAV:  14    -0.361488131883E+03    0.10333E-06   -0.15771E-07 11820   0.436E-03
   1 F= -.36148813E+03 E0= -.36148813E+03  d E =0.000000E+00
  in kB      -5.77544   -17.24955    -5.29465     0.04245    -0.10299    -0.07437
  largest force 6.0 meV/Å
point 6
DAV:  14    -0.361488226916E+03    0.12594E-06   -0.18616E-07 11850   0.531E-03
   1 F= -.36148823E+03 E0= -.36148823E+03  d E =0.000000E+00
  in kB      -5.66874   -17.07997    -5.25478     0.03204    -0.11230    -0.01228
  largest force 3.9 meV/Å
point 7
DAV:  14    -0.361488276193E+03    0.96859E-07   -0.12812E-07 11715   0.442E-03
   1 F= -.36148828E+03 E0= -.36148828E+03  d E =0.000000E+00
  in kB      -5.59218   -17.00495    -5.20059     0.02661    -0.10181     0.00103
  largest force 4.5 meV/Å
point 8
DAV:  14    -0.361488338263E+03    0.25564E-07   -0.81050E-08 11565   0.372E-03
   1 F= -.36148834E+03 E0= -.36148834E+03  d E =0.000000E+00
  in kB      -5.57813   -17.00548    -5.27483     0.01829    -0.10420    -0.01304
  largest force 5.4 meV/Å
point 9
DAV:  14    -0.361488444562E+03    0.70751E-07   -0.21233E-07 11835   0.568E-03
   1 F= -.36148844E+03 E0= -.36148844E+03  d E =0.000000E+00
  in kB      -5.40677   -16.90297    -5.31085     0.02938    -0.10906    -0.02216
  largest force 8.4 meV/Å
point 10
DAV:  14    -0.361488459775E+03    0.56043E-07   -0.26233E-07 11850   0.563E-03
   1 F= -.36148846E+03 E0= -.36148846E+03  d E =0.000000E+00
  in kB      -5.13768   -16.82010    -5.31649     0.06666    -0.12646    -0.03876
  largest force 28.9 meV/Å
point 11
DAV:  14    -0.361488552502E+03    0.15400E-07   -0.16834E-07 11235   0.429E-03
   1 F= -.36148855E+03 E0= -.36148855E+03  d E =0.000000E+00
  in kB      -5.17587   -16.77466    -5.18684     0.01057    -0.10477    -0.04260
  largest force 4.5 meV/Å
point 12
DAV:  14    -0.361488552548E+03   -0.48640E-08   -0.24704E-08 10125   0.170E-03
   1 F= -.36148855E+03 E0= -.36148855E+03  d E =0.000000E+00
  in kB      -5.17438   -16.77560    -5.18319     0.01067    -0.10455    -0.04293
  largest force 5.3 meV/Å
```

The last point's cell, positions and forces are:

```
  volume of cell :      454.31
      direct lattice vectors                 reciprocal lattice vectors
     3.290088600 -0.000980000  0.009435400     0.303954377  0.000000417 -0.003903365
    -0.000003900  3.434974500  0.000063100     0.000117520  0.291123174 -0.010741375
     0.516259900  1.483069200 40.201230100    -0.000071340 -0.000000457  0.024875794

 POSITION                                       TOTAL-FORCE (eV/Angst)
 -----------------------------------------------------------------------------------
      1.30392      3.79946     18.36899        -0.001425      0.001746      0.002944
      1.28416      3.82187     22.91869        -0.000000      0.000174      0.000122
      2.93119      2.10068     20.12715        -0.001384      0.001448     -0.002901
      1.64901      3.41198     17.83636         0.001591     -0.001808     -0.003325
      3.23726      1.73134     25.17745        -0.000147      0.000560     -0.000161
      2.91915      2.12397     24.63178         0.000640     -0.000347      0.000461
      1.17259      1.86673      1.68479        -0.000836     -0.000325      0.004212
      1.66812      3.34906     39.76632         0.000059     -0.000013     -0.001115
      1.62684      1.63209     36.66799         0.000124     -0.000145      0.001755
      3.26965      1.63072     35.02057         0.000322     -0.000030     -0.000003
      1.62441      3.34923     34.94278         0.000263     -0.000181     -0.001485
      3.27786      3.35061     33.45798         0.000343     -0.000117     -0.000011
      3.27714      1.63185     39.78249         0.000939     -0.000065      0.002662
      2.83826      0.14857      1.53344         0.000137     -0.000309      0.000959
      1.61780      3.34899     37.85749        -0.000572      0.000021      0.001618
      3.27255      1.63040     37.83360        -0.000010      0.000076      0.000713
      3.29292      1.70418     16.13379        -0.000464      0.000813      0.000485
      3.26482      1.70405     20.66027         0.001653     -0.001581      0.001888
      1.58069      3.47053     26.82997         0.000267     -0.000318     -0.000622
      1.30074      3.85154     27.40411         0.000262      0.000323      0.000924
      1.24751      3.36165     31.56241         0.002315     -0.000264      0.000650
      3.00675      2.11119     28.96545         0.000461     -0.000169      0.001216
      1.61396      3.42257     22.38502        -0.000051      0.000269      0.000061
      1.63158      3.47735     13.34401        -0.000062     -0.000450     -0.000448
      3.27624      1.63159     32.09600         0.000162      0.000206     -0.001052
      2.84876      0.14754      3.45932        -0.001717      0.000769      0.001669
      2.01296      3.36124     31.56291        -0.002392     -0.000120      0.000743
      3.16210      1.84646     29.64485        -0.000472      0.000607     -0.000445
      1.37874      3.73059     13.99799        -0.000380      0.000244     -0.000572
      2.97034      2.05645     15.56360         0.000725     -0.000451      0.000986
      1.21526      0.14908      2.55111         0.003245     -0.000100     -0.001472
      1.62570      1.63114     38.76371        -0.000603     -0.000759     -0.002244
      2.79775      1.86614      0.56724         0.000632     -0.000045     -0.005236
      1.62615      1.62857     33.45041        -0.000613      0.000267      0.000409
      3.26491      3.34754     36.40306        -0.001067      0.000211     -0.001257
      0.12189      1.86640      4.97200        -0.000668      0.000282     -0.001132
      3.23727      1.86646     10.35635         0.000158     -0.000615      0.001041
      1.62630      3.58462      7.90973        -0.001436      0.000199     -0.002037
 -----------------------------------------------------------------------------------
    total drift:                               -0.000520      0.000143      0.000556
```

Strain 5 reversed is ε₂ = −2%.

```
point 1
DAV:  29    -0.361467542868E+03    0.11199E-05   -0.94282E-06 21060   0.110E-02
   1 F= -.36146754E+03 E0= -.36146754E+03  d E =0.000000E+00
  in kB      -0.77680    14.76485     2.07876    -0.45206    -0.03486     0.07827
  largest force 134.7 meV/Å
point 2
DAV:  12    -0.361478475704E+03    0.11100E-05   -0.16024E-06 14610   0.115E-02
   1 F= -.36147848E+03 E0= -.36147848E+03  d E =0.000000E+00
  in kB      -3.18364     9.59138    -4.03987     0.06191    -0.12736     0.07634
  largest force 94.4 meV/Å
point 3
DAV:  11    -0.361479678625E+03   -0.19926E-06   -0.10718E-06 12120   0.903E-03
   1 F= -.36147968E+03 E0= -.36147968E+03  d E =0.000000E+00
  in kB      -3.04801    10.01654    -3.93734     0.03963    -0.10630     0.10413
  largest force 53.0 meV/Å
point 4
DAV:  10    -0.361480048994E+03   -0.10210E-06   -0.33755E-06 16590   0.125E-02
   1 F= -.36148005E+03 E0= -.36148005E+03  d E =0.000000E+00
  in kB      -3.19366     9.99877    -4.13633     0.10420    -0.08644     0.08222
  largest force 18.4 meV/Å
point 5
DAV:  14    -0.361480149329E+03    0.53944E-06   -0.49909E-07 14730   0.721E-03
   1 F= -.36148015E+03 E0= -.36148015E+03  d E =0.000000E+00
  in kB      -3.19216     9.93436    -4.10778    -0.01977    -0.09411     0.04454
  largest force 29.8 meV/Å
point 6
DAV:  14    -0.361480326155E+03    0.25215E-07   -0.14366E-07 11670   0.523E-03
   1 F= -.36148033E+03 E0= -.36148033E+03  d E =0.000000E+00
  in kB      -3.26174     9.71904    -4.33165     0.05529    -0.10367     0.02740
  largest force 6.0 meV/Å
point 7
DAV:  14    -0.361480382932E+03    0.58024E-07   -0.12856E-07 12000   0.491E-03
   1 F= -.36148038E+03 E0= -.36148038E+03  d E =0.000000E+00
  in kB      -3.38575     9.53517    -4.61564     0.04033    -0.10706     0.01663
  largest force 6.5 meV/Å
point 8
DAV:  14    -0.361480418237E+03    0.20333E-07   -0.10202E-07 11535   0.374E-03
   1 F= -.36148042E+03 E0= -.36148042E+03  d E =0.000000E+00
  in kB      -3.43446     9.48425    -4.71175     0.05146    -0.11233     0.01383
  largest force 3.1 meV/Å
point 9
DAV:  14    -0.361480446660E+03    0.70013E-08   -0.12306E-07 10740   0.457E-03
   1 F= -.36148045E+03 E0= -.36148045E+03  d E =0.000000E+00
  in kB      -3.41275     9.50720    -4.68410     0.05106    -0.10438     0.01367
  largest force 2.4 meV/Å
point 10
DAV:  14    -0.361480446623E+03    0.23376E-07   -0.25045E-08 11670   0.165E-03
   1 F= -.36148045E+03 E0= -.36148045E+03  d E =0.000000E+00
  in kB      -3.41245     9.50705    -4.68797     0.05109    -0.10399     0.01392
  largest force 2.1 meV/Å
```

The last point's cell, positions and forces are:

```
  volume of cell :      436.50
      direct lattice vectors                 reciprocal lattice vectors
     3.290088600 -0.000941600  0.009435400     0.303954377  0.000000434 -0.003903365
    -0.000003900  3.300269700  0.000063100     0.000117522  0.303005745 -0.010741374
     0.516259900  1.424909600 40.201230100    -0.000071340 -0.000000476  0.024875794

 POSITION                                       TOTAL-FORCE (eV/Angst)
 -----------------------------------------------------------------------------------
      1.28803      3.64288     18.43154         0.000435     -0.000298      0.000293
      1.26197      3.66593     22.87447         0.000150     -0.000006     -0.000068
      2.91100      2.01047     20.10948         0.000274     -0.000200      0.000469
      1.65004      3.29156     17.88495        -0.000311      0.000218      0.000714
      3.25005      1.66138     25.11091        -0.000072      0.000166     -0.000221
      2.90133      2.02716     24.56522         0.000245     -0.000058     -0.000021
      1.17087      1.79895      1.68706         0.000185      0.000289      0.000186
      1.66367      3.22224     39.77965         0.000392     -0.000219     -0.000612
      1.61543      1.57199     36.59643        -0.000185     -0.000011     -0.000317
      3.25762      1.57084     34.91827        -0.000017     -0.000106     -0.001133
      1.61240      3.22176     34.85865         0.000062     -0.000153     -0.000725
      3.26584      3.22181     33.34698         0.000167     -0.000092     -0.000403
      3.27389      1.57268     39.76653        -0.000235     -0.000086     -0.000383
      2.84015      0.14787      1.59181         0.000151     -0.000164      0.000006
      1.61062      3.22190     37.81105        -0.000358      0.000165     -0.000986
      3.26301      1.57085     37.81291         0.000054      0.000050     -0.000516
      3.29253      1.65254     16.28209         0.000118     -0.000197     -0.000014
      3.27420      1.64621     20.64660        -0.000051      0.000100      0.000453
      1.59145      3.32719     26.74608        -0.000250      0.000086      0.000184
      1.28358      3.67727     27.32573         0.000544     -0.000112     -0.000376
      1.23349      3.23021     31.43779         0.000471     -0.000824      0.000042
      2.98426      1.99779     28.87355         0.000429     -0.000106      0.000470
      1.62418      3.29633     22.34033         0.000034      0.000059      0.000043
      1.62642      3.33897     13.54282        -0.000190     -0.000021      0.000532
      3.26416      1.57060     31.97372         0.000083     -0.000020     -0.000418
      2.85434      0.14883      3.52144         0.000238     -0.000428     -0.000047
      2.00097      3.22858     31.43758        -0.000056      0.000676      0.001706
      3.15547      1.75429     29.55716        -0.000145      0.000298     -0.000672
      1.36873      3.58035     14.19966         0.000267     -0.000055     -0.000355
      2.96264      1.97195     15.69686         0.000079      0.000086      0.000429
      1.22411      0.14893      2.62273        -0.000157      0.000848     -0.001529
      1.61895      1.57164     38.74884        -0.000173      0.000212      0.001633
      2.79793      1.79797      0.57950        -0.001011      0.000217     -0.001408
      1.61419      1.56990     33.33004        -0.001238      0.000115      0.001644
      3.25236      3.22069     36.32810         0.000476      0.000020      0.001769
      0.28945      1.79986      5.09730        -0.000100     -0.000368     -0.000041
      3.27142      1.79322     10.62847        -0.000258     -0.000170     -0.000253
      1.65251      3.44226      8.12892        -0.000045      0.000089     -0.000077
 -----------------------------------------------------------------------------------
    total drift:                                0.000549      0.001098      0.001080
```

Strain 6 is ε₃ = 2%.

```
point 1
DAV:  31    -0.361475595083E+03    0.35901E-06   -0.10750E-05 17925   0.997E-03
   1 F= -.36147560E+03 E0= -.36147560E+03  d E =0.000000E+00
  in kB     -12.43025   -10.60995   -21.08246     1.19904    -0.04493     0.46214
  largest force 434.1 meV/Å
point 2
DAV:  19    -0.361514800863E+03    0.32638E-07   -0.76619E-06 17610   0.986E-03
   1 F= -.36151480E+03 E0= -.36151480E+03  d E =0.000000E+00
  in kB      -6.16391    -6.05789    -7.70472    -0.02619     0.00489    -0.00829
  largest force 67.8 meV/Å
point 3
DAV:  11    -0.361517518771E+03   -0.31463E-06   -0.22714E-06 15405   0.158E-02
   1 F= -.36151752E+03 E0= -.36151752E+03  d E =0.000000E+00
  in kB      -5.37190    -5.17827    -6.36602     0.00660    -0.04298    -0.19964
  largest force 49.4 meV/Å
point 4
DAV:  10    -0.361518619948E+03   -0.10202E-05   -0.66136E-06 20280   0.192E-02
   1 F= -.36151862E+03 E0= -.36151862E+03  d E =0.000000E+00
  in kB      -5.03095    -4.81778    -5.75996    -0.05018    -0.00407    -0.09938
  largest force 24.1 meV/Å
point 5
DAV:  14    -0.361517144462E+03    0.38940E-06   -0.63774E-07 12135   0.731E-03
   1 F= -.36151714E+03 E0= -.36151714E+03  d E =0.000000E+00
  in kB      -4.81359    -4.60513    -5.25700     0.34549    -0.18933     0.06506
  largest force 91.0 meV/Å
point 6
DAV:  14    -0.361519239867E+03    0.57522E-07   -0.33156E-07 11850   0.762E-03
   1 F= -.36151924E+03 E0= -.36151924E+03  d E =0.000000E+00
  in kB      -5.15393    -4.92268    -5.87989     0.01419    -0.03577    -0.01520
  largest force 4.6 meV/Å
point 7
DAV:  14    -0.361519587093E+03    0.95553E-07   -0.24511E-07 11880   0.504E-03
   1 F= -.36151959E+03 E0= -.36151959E+03  d E =0.000000E+00
  in kB      -5.15959    -4.94341    -5.82917     0.03856    -0.05713     0.05660
  largest force 9.4 meV/Å
point 8
DAV:  14    -0.361519812723E+03    0.18130E-06   -0.24104E-07 12030   0.511E-03
   1 F= -.36151981E+03 E0= -.36151981E+03  d E =0.000000E+00
  in kB      -5.06085    -4.85445    -5.59592     0.03780    -0.07931     0.03874
  largest force 8.7 meV/Å
point 9
DAV:  14    -0.361520060537E+03    0.42008E-07   -0.39026E-07 12525   0.601E-03
   1 F= -.36152006E+03 E0= -.36152006E+03  d E =0.000000E+00
  in kB      -4.98846    -4.78682    -5.39990     0.01913    -0.06273     0.02282
  largest force 11.1 meV/Å
point 10
DAV:  14    -0.361520178912E+03   -0.33288E-08   -0.82665E-08 11445   0.352E-03
   1 F= -.36152018E+03 E0= -.36152018E+03  d E =0.000000E+00
  in kB      -4.99264    -4.76659    -5.42372     0.00881    -0.06961     0.01861
  largest force 5.3 meV/Å
point 11
DAV:  14    -0.361520351897E+03    0.10994E-06   -0.15311E-07 11970   0.463E-03
   1 F= -.36152035E+03 E0= -.36152035E+03  d E =0.000000E+00
  in kB      -5.01083    -4.74354    -5.47418    -0.00405    -0.06796     0.01056
  largest force 9.2 meV/Å
point 12
DAV:  14    -0.361520406313E+03    0.19199E-07   -0.86783E-08 11100   0.333E-03
   1 F= -.36152041E+03 E0= -.36152041E+03  d E =0.000000E+00
  in kB      -4.99209    -4.74192    -5.43095    -0.00282    -0.07878     0.00177
  largest force 8.6 meV/Å
point 13
DAV:  14    -0.361520470960E+03    0.71177E-07   -0.12250E-07 12090   0.411E-03
   1 F= -.36152047E+03 E0= -.36152047E+03  d E =0.000000E+00
  in kB      -4.99933    -4.76093    -5.42090     0.01415    -0.07872    -0.00919
  largest force 5.2 meV/Å
point 14
DAV:  14    -0.361520470781E+03   -0.43801E-08   -0.67242E-08 10935   0.311E-03
   1 F= -.36152047E+03 E0= -.36152047E+03  d E =0.000000E+00
  in kB      -4.99852    -4.76122    -5.41390     0.01396    -0.07896    -0.00934
  largest force 5.2 meV/Å
```

The last point's cell, positions and forces are:

```
  volume of cell :      454.31
      direct lattice vectors                 reciprocal lattice vectors
     3.290088600 -0.000960800  0.009624100     0.303954377  0.000000425 -0.003826828
    -0.000003900  3.367622100  0.000064400     0.000117521  0.296945634 -0.010530759
     0.516259900  1.453989400 41.005254700    -0.000071340 -0.000000466  0.024388033

 POSITION                                       TOTAL-FORCE (eV/Angst)
 -----------------------------------------------------------------------------------
      1.28930      3.73051     18.68095        -0.001171      0.001106      0.002014
      1.26588      3.74789     23.36345        -0.001401      0.001683      0.002721
      2.91487      2.06136     20.50424        -0.000776      0.000903     -0.001355
      1.65066      3.35198     18.15269         0.001248     -0.001352     -0.002313
      3.25068      1.69719     25.71505        -0.000725      0.001092     -0.001407
      2.90780      2.07490     25.17386         0.000869     -0.000783      0.001269
      1.17156      1.83151      1.66561        -0.000060      0.000345      0.000510
      1.66465      3.28476     40.55402         0.000187      0.000037      0.000973
      1.61698      1.60147     37.41436        -0.000249     -0.000227      0.003296
      3.25907      1.60043     35.75268         0.000324     -0.000193      0.000900
      1.61378      3.28501     35.68304         0.000089      0.000209      0.001372
      3.26762      3.28560     34.18427         0.000202     -0.000049     -0.000780
      3.27250      1.60116     40.55747        -0.000009     -0.000069      0.001082
      2.83902      0.14695      1.53930         0.000232      0.000015      0.001237
      1.60944      3.28482     38.61778        -0.000002      0.000151      0.001155
      3.26392      1.60026     38.60629         0.000028     -0.000152      0.000946
      3.28815      1.67595     16.37435         0.002159     -0.002056      0.004253
      3.27760      1.67805     21.02806         0.000744     -0.000803      0.001063
      1.59185      3.39838     27.45362         0.001563     -0.001754     -0.001687
      1.29636      3.76365     28.03013        -0.001212      0.001643      0.002437
      1.23646      3.29387     32.28517        -0.000870     -0.000250     -0.000272
      2.99567      2.05803     29.67733        -0.000090      0.000589     -0.001623
      1.62631      3.36398     22.83853         0.001600     -0.001625     -0.001940
      1.61908      3.39391     13.50145         0.000100     -0.000032     -0.000537
      3.26572      1.60066     32.81762         0.000087      0.000089     -0.000283
      2.85119      0.14723      3.47117        -0.000128      0.000031      0.000644
      2.00286      3.29348     32.28556         0.000974     -0.000059      0.000336
      3.15987      1.79975     30.35700        -0.000009     -0.000017      0.001345
      1.36315      3.66146     14.14847        -0.000045      0.000189     -0.000471
      2.95770      2.02636     15.80771        -0.001939      0.001820     -0.003611
      1.22011      0.14767      2.56414        -0.001346      0.000111     -0.001780
      1.61869      1.60077     39.54013         0.000546      0.000072     -0.002354
      2.79713      1.83088      0.55062        -0.000750      0.000514     -0.003771
      1.61554      1.59933     34.17365        -0.000753     -0.000233     -0.000823
      3.25393      3.28380     37.15027         0.000125      0.000252     -0.003010
      0.26595      1.83264      5.01915         0.000697     -0.001379      0.001073
      3.26429      1.82303     10.48170         0.000212      0.000186      0.001031
      1.64795      3.50643      7.99411        -0.000451     -0.000005     -0.001640
 -----------------------------------------------------------------------------------
    total drift:                                0.000387     -0.000213     -0.006046
```

Strain 6 reversed is ε₃ = −2%.

```
point 1
DAV:  30    -0.361474106034E+03    0.14598E-06   -0.10192E-06 15465   0.834E-03
   1 F= -.36147411E+03 E0= -.36147411E+03  d E =0.000000E+00
  in kB       2.87678     2.33268    12.13661    -1.29258    -0.12792    -0.35849
  largest force 465.0 meV/Å
point 2
DAV:  17    -0.361512678645E+03    0.17596E-05   -0.72706E-06 19980   0.123E-02
   1 F= -.36151268E+03 E0= -.36151268E+03  d E =0.000000E+00
  in kB      -2.91132    -2.68684    -0.38485    -0.03861    -0.17556     0.12260
  largest force 37.6 meV/Å
point 3
DAV:  11    -0.361513043308E+03   -0.76531E-06   -0.23283E-06 16560   0.137E-02
   1 F= -.36151304E+03 E0= -.36151304E+03  d E =0.000000E+00
  in kB      -4.15713    -3.53415    -3.86405     0.24880    -0.11300     0.19909
  largest force 210.6 meV/Å
point 4
DAV:  10    -0.361518434642E+03   -0.73500E-07   -0.59300E-06 23250   0.142E-02
   1 F= -.36151843E+03 E0= -.36151843E+03  d E =0.000000E+00
  in kB      -4.52890    -4.13598    -4.03689     0.10625    -0.13888     0.16419
  largest force 28.8 meV/Å
point 5
DAV:  14    -0.361519019345E+03    0.28108E-06   -0.50633E-07 13965   0.642E-03
   1 F= -.36151902E+03 E0= -.36151902E+03  d E =0.000000E+00
  in kB      -4.40103    -4.07527    -3.62397     0.00084    -0.12270     0.10295
  largest force 14.9 meV/Å
point 6
DAV:  14    -0.361519392446E+03    0.78089E-08   -0.30437E-07 11850   0.573E-03
   1 F= -.36151939E+03 E0= -.36151939E+03  d E =0.000000E+00
  in kB      -4.56087    -4.21684    -3.84007     0.01769    -0.11567     0.04898
  largest force 13.8 meV/Å
point 7
DAV:  14    -0.361519751165E+03    0.31343E-07   -0.34566E-07 12120   0.603E-03
   1 F= -.36151975E+03 E0= -.36151975E+03  d E =0.000000E+00
  in kB      -4.75753    -4.42359    -4.31161    -0.01174    -0.11681    -0.00113
  largest force 7.0 meV/Å
point 8
DAV:  14    -0.361519943901E+03    0.53969E-07   -0.24065E-07 12495   0.539E-03
   1 F= -.36151994E+03 E0= -.36151994E+03  d E =0.000000E+00
  in kB      -4.72741    -4.40080    -4.38174     0.06090    -0.11651    -0.01237
  largest force 5.3 meV/Å
point 9
DAV:  14    -0.361520078436E+03    0.22124E-07   -0.11888E-07 11745   0.433E-03
   1 F= -.36152008E+03 E0= -.36152008E+03  d E =0.000000E+00
  in kB      -4.69559    -4.37814    -4.35087     0.02510    -0.11665    -0.00921
  largest force 5.9 meV/Å
point 10
DAV:  14    -0.361520078435E+03   -0.66320E-08   -0.31419E-08 10575   0.185E-03
   1 F= -.36152008E+03 E0= -.36152008E+03  d E =0.000000E+00
  in kB      -4.69594    -4.37803    -4.35031     0.02530    -0.11640    -0.00928
  largest force 6.0 meV/Å
```

The last point's cell, positions and forces are:

```
  volume of cell :      436.50
      direct lattice vectors                 reciprocal lattice vectors
     3.290088600 -0.000960800  0.009246700     0.303954377  0.000000425 -0.003983026
    -0.000003900  3.367622100  0.000061800     0.000117521  0.296945633 -0.010960586
     0.516259900  1.453989400 39.397205500    -0.000071340 -0.000000466  0.025383463

 POSITION                                       TOTAL-FORCE (eV/Angst)
 -----------------------------------------------------------------------------------
      1.29819      3.71430     18.10926         0.001909     -0.001650     -0.000420
      1.26864      3.74341     22.39702         0.001168     -0.000870     -0.001278
      2.91971      2.05073     19.69921         0.001456     -0.001229      0.001895
      1.65354      3.35950     17.56049        -0.001823      0.001616      0.002592
      3.24731      1.70744     24.56006        -0.001610      0.001418     -0.001726
      2.90603      2.07301     24.00945         0.001963     -0.001574      0.001488
      1.17026      1.83264      1.71017        -0.000475      0.000323      0.000012
      1.66333      3.28596     38.99223         0.000341     -0.000388     -0.000731
      1.61521      1.60228     35.85641         0.000121     -0.000142     -0.000052
      3.25705      1.60095     34.19450         0.000083      0.000027      0.001133
      1.61176      3.28562     34.12519         0.000139     -0.000082      0.001062
      3.26557      3.28602     32.62762        -0.000116     -0.000050     -0.000313
      3.27128      1.60239     38.99558        -0.000220      0.000071     -0.000507
      2.83730      0.14832      1.58394         0.000161     -0.000561     -0.000236
      1.60782      3.28576     37.05746         0.000021      0.000097      0.000351
      3.26242      1.60103     37.04571         0.000195     -0.000178      0.000347
      3.29295      1.68981     16.06422        -0.002523      0.002432     -0.003821
      3.27533      1.68309     20.23919        -0.001198      0.001257      0.000167
      1.58685      3.40550     26.11399        -0.001140      0.001088      0.001748
      1.28689      3.75485     26.69824         0.001311     -0.000947     -0.001641
      1.23372      3.29360     30.72677         0.000049      0.001586      0.000873
      2.98732      2.03852     28.16924         0.001275     -0.000734      0.003473
      1.62218      3.37125     21.85879        -0.000941      0.000981      0.000340
      1.62619      3.40968     13.40116        -0.001263      0.000986      0.001808
      3.26323      1.60086     31.26232        -0.000171      0.000126      0.000313
      2.84902      0.14808      3.51498         0.000439     -0.000245     -0.000354
      2.00006      3.29602     30.72738        -0.000103     -0.001424      0.000602
      3.15460      1.79514     28.85396        -0.001169      0.001000     -0.002708
      1.37529      3.65068     14.06086         0.001287     -0.001032     -0.003013
      2.97142      2.00957     15.47440         0.002455     -0.002409      0.003327
      1.21794      0.14876      2.60723        -0.000097      0.000691      0.004991
      1.61735      1.60177     37.97878        -0.000519     -0.000193     -0.000059
      2.79582      1.83216      0.59573        -0.001876     -0.000029     -0.001910
      1.61298      1.59951     32.61715         0.000736     -0.000097     -0.005942
      3.25217      3.28442     35.59093         0.000281      0.000309      0.000309
      0.26859      1.83273      5.06122         0.000141      0.000009     -0.002020
      3.27229      1.82798     10.50615        -0.000687     -0.000194     -0.000528
      1.65565      3.51181      8.02036         0.000399      0.000011      0.000428
 -----------------------------------------------------------------------------------
    total drift:                                0.000491      0.000202      0.000168
```

### From the stresses to their changes

With a finite basis, VASP's normal stresses carry an offset, which its energies don't, and which falls as one over the volume. It can be read from any strain that changes the volume, provided that both its cells settled and stayed in the same state. Between the two signs, Simpson's rule gives the work per volume as (σ₊ + 4σ₀ + σ₋)·ε/3, and the excess of that over the rise in energy per volume, divided by the change in relative volume, is the offset.

| strain | work (MPa) | rise in energy (MPa) | change in relative volume | offset (GPa) |
| --- | --- | --- | --- | --- |
| 4 | 19.37 | -0.84 | 0.040 | 0.505 |
| 5 | 17.24 | -2.92 | 0.040 | 0.504 |
| 6 | 19.86 | -0.14 | 0.040 | 0.500 |

Their median, 0.504 GPa, times the unstrained volume over the cell's own, is taken off every normal stress from here on. The values span 0.005 GPa. That leaves the unstrained cell with a stress of -0.006 -0.039 -0.003 0.007 -0.004 -0.002 GPa.

Strain 1. Less the offset, the relaxed stress is -0.018 -0.036 -0.012 0.068 -0.009 -0.001 GPa, and the opposite strain's -0.019 -0.040 -0.018 -0.066 0.008 -0.003. Half their difference is 0.001 0.002 0.003 0.067 -0.008 0.001 GPa. From the first points, with the atoms clamped, it is 0.000 0.003 -0.010 0.951 -0.187 -0.022 GPa. The atoms relaxed away from where the strain put them. Taking half the difference between the two signs, the root mean square and the largest shift of each element are, in mÅ: H 99.7 and 218.7; Ti 63.6 and 100.1; Y 135.4 and 172.2; Pb 232.8 and 291.2.

Strain 2. Less the offset, the relaxed stress is -0.003 -0.052 -0.023 -0.001 0.065 -0.002 GPa, and the opposite strain's -0.020 -0.048 -0.019 0.018 -0.061 -0.016. Half their difference is 0.008 -0.002 -0.002 -0.010 0.063 0.007 GPa. From the first points, with the atoms clamped, it is -0.005 0.009 -0.054 -0.184 1.091 0.012 GPa. The atoms relaxed away from where the strain put them. Taking half the difference between the two signs, the root mean square and the largest shift of each element are, in mÅ: H 96.5 and 220.7; Ti 64.9 and 100.7; Y 131.2 and 167.0; Pb 232.7 and 294.5.

Strain 3. Less the offset, the relaxed stress is 0.007 -0.050 -0.014 0.015 0.002 0.324 GPa, and the opposite strain's 0.016 -0.049 -0.011 0.006 -0.001 -0.340. Half their difference is -0.005 0.000 -0.001 0.004 0.002 0.332 GPa. From the first points, with the atoms clamped, it is -0.072 -0.073 -0.193 -0.021 0.006 0.484 GPa. The atoms relaxed away from where the strain put them. Taking half the difference between the two signs, the root mean square and the largest shift of each element are, in mÅ: H 14.2 and 46.0; Ti 4.8 and 6.7; Y 6.4 and 6.7; Pb 45.4 and 57.4.

Strain 4. Less the offset, the relaxed stress is 1.292 -0.111 0.017 0.006 0.023 0.001 GPa, and the opposite strain's -1.387 -0.195 -0.054 0.009 -0.006 -0.004. Half their difference is 1.339 0.042 0.035 -0.001 0.015 0.003 GPa. From the first points, with the atoms clamped, it is 2.118 0.441 0.826 0.002 -0.003 -0.043 GPa. The atoms relaxed away from where the strain put them. Taking half the difference between the two signs, the root mean square and the largest shift of each element are, in mÅ: H 59.5 and 101.7; Ti 42.3 and 60.2; Y 58.1 and 68.1; Pb 212.0 and 276.5.

Strain 5. Less the offset, the relaxed stress is 0.023 1.184 0.024 0.010 0.004 -0.001 GPa, and the opposite strain's -0.173 -1.465 -0.045 0.010 -0.001 -0.005. Half their difference is 0.098 1.324 0.035 0.000 0.003 0.002 GPa. From the first points, with the atoms clamped, it is 0.420 1.809 0.671 0.004 0.008 -0.048 GPa. The atoms relaxed away from where the strain put them. Taking half the difference between the two signs, the root mean square and the largest shift of each element are, in mÅ: H 47.3 and 101.0; Ti 21.8 and 36.2; Y 50.6 and 60.5; Pb 118.2 and 137.1.

Strain 6. Less the offset, the relaxed stress is 0.006 -0.018 0.047 0.008 0.001 -0.001 GPa, and the opposite strain's -0.045 -0.076 -0.079 0.012 0.001 -0.003. Half their difference is 0.025 0.029 0.063 -0.002 0.000 0.001 GPa. From the first points, with the atoms clamped, it is 0.775 0.657 1.671 -0.004 -0.041 -0.125 GPa. The atoms relaxed away from where the strain put them. Taking half the difference between the two signs, the root mean square and the largest shift of each element are, in mÅ: H 112.2 and 238.5; Ti 46.8 and 73.4; Y 86.3 and 110.3; Pb 177.3 and 222.2.

### Checks

The energies give a second estimate of each strain's stiffness, ε·Cε/|ε|², which owes nothing to the stresses. It can be much noisier, since the number of plane waves changes in steps with the cell, and so is only a check against gross errors. The sag is the work done on a cell, by the trapezoid rule, less its rise in energy, as a mean over the two signs. It is near zero if the response is linear, and large if the atoms or electrons fell into another state.

| strain | stiffness from the stresses (GPa) | from the energies (GPa) | mean sag (meV/atom) | largest shift of an atom (mÅ) | largest stress that the fit misses (GPa) |
| --- | --- | --- | --- | --- | --- |
| 1 | 2.2 | 2.1 | 0.003 | 294.2 | 0.002 |
| 2 | 2.1 | 2.2 | -0.002 | 299.8 | 0.004 |
| 3 | 11.1 | 11.2 | -0.005 | 73.4 | 0.003 |
| 4 | 67.0 | 66.2 | 0.012 | 448.3 | 0.028 |
| 5 | 66.2 | 67.6 | -0.020 | 173.4 | 0.028 |
| 6 | 3.2 | 3.3 | -0.001 | 239.9 | 0.005 |

To test the strain's size, strain 3 was repeated at half of it.

For ε₆ = 1.5%, the points were:

```
point 1
DAV:  29    -0.361517242813E+03    0.10325E-06   -0.17801E-05 22890   0.202E-02
   1 F= -.36151724E+03 E0= -.36151724E+03  d E =0.000000E+00
  in kB      -4.66250    -4.24569    -4.03647    -2.33636     0.05372    -0.02876
  largest force 97.4 meV/Å
point 2
DAV:  10    -0.361518040966E+03   -0.81382E-08   -0.76673E-07 11910   0.685E-03
   1 F= -.36151804E+03 E0= -.36151804E+03  d E =0.000000E+00
  in kB      -5.25749    -4.60531    -4.89881    -1.36886    -0.07399    -0.01480
  largest force 130.5 meV/Å
point 3
DAV:   8    -0.361518663121E+03    0.56889E-06   -0.96520E-06 13950   0.148E-02
   1 F= -.36151866E+03 E0= -.36151866E+03  d E =0.000000E+00
  in kB      -4.88087    -4.65653    -5.14674    -1.61036    -0.12577     0.00482
  largest force 54.8 meV/Å
point 4
DAV:   8    -0.361518791586E+03    0.62912E-06   -0.60006E-06 12015   0.164E-02
   1 F= -.36151879E+03 E0= -.36151879E+03  d E =0.000000E+00
  in kB      -4.94522    -4.60541    -4.90182    -1.65671    -0.11204     0.00584
  largest force 9.3 meV/Å
point 5
DAV:  14    -0.361518809401E+03   -0.10550E-08   -0.10925E-07 11595   0.441E-03
   1 F= -.36151881E+03 E0= -.36151881E+03  d E =0.000000E+00
  in kB      -4.94101    -4.57271    -4.85805    -1.61996    -0.10628     0.01708
  largest force 7.5 meV/Å
point 6
DAV:  14    -0.361518819387E+03   -0.42364E-08   -0.12116E-07 10905   0.443E-03
   1 F= -.36151882E+03 E0= -.36151882E+03  d E =0.000000E+00
  in kB      -4.97181    -4.60793    -4.91676    -1.59921    -0.10212     0.00480
  largest force 5.4 meV/Å
point 7
DAV:  14    -0.361518827358E+03   -0.14848E-07   -0.97927E-08 10365   0.411E-03
   1 F= -.36151883E+03 E0= -.36151883E+03  d E =0.000000E+00
  in kB      -4.99585    -4.64139    -4.98938    -1.59721    -0.11650     0.00962
  largest force 2.5 meV/Å
point 8
DAV:  14    -0.361518827375E+03    0.66975E-08   -0.44276E-08 11295   0.247E-03
   1 F= -.36151883E+03 E0= -.36151883E+03  d E =0.000000E+00
  in kB      -4.99412    -4.64014    -4.98644    -1.59720    -0.11687     0.00993
  largest force 2.6 meV/Å
```

For ε₆ = −1.5%, the points were:

```
point 1
DAV:  36    -0.361516464472E+03    0.15313E-05   -0.42790E-06 16995   0.825E-03
   1 F= -.36151646E+03 E0= -.36151646E+03  d E =0.000000E+00
  in kB      -5.35990    -4.94683    -5.89650     2.51935    -0.12873     0.02493
  largest force 93.7 meV/Å
point 2
DAV:   9    -0.361517294458E+03    0.12587E-07   -0.50091E-06 13800   0.135E-02
   1 F= -.36151729E+03 E0= -.36151729E+03  d E =0.000000E+00
  in kB      -5.29925    -4.57991    -4.87911     1.55717    -0.03135     0.01032
  largest force 129.0 meV/Å
point 3
DAV:   9    -0.361517873981E+03   -0.57876E-06   -0.53495E-06 18000   0.154E-02
   1 F= -.36151787E+03 E0= -.36151787E+03  d E =0.000000E+00
  in kB      -4.79323    -4.48768    -4.72629     1.80313    -0.00701     0.01666
  largest force 53.2 meV/Å
point 4
DAV:  10    -0.361517958186E+03    0.68062E-06   -0.52562E-06 15945   0.162E-02
   1 F= -.36151796E+03 E0= -.36151796E+03  d E =0.000000E+00
  in kB      -4.85767    -4.56901    -4.95807     1.88221     0.02601     0.00628
  largest force 29.4 meV/Å
point 5
DAV:  14    -0.361518027792E+03   -0.25926E-07   -0.11441E-07 11610   0.319E-03
   1 F= -.36151803E+03 E0= -.36151803E+03  d E =0.000000E+00
  in kB      -5.14191    -4.67677    -5.08154     1.83590    -0.03942     0.02902
  largest force 24.0 meV/Å
point 6
DAV:  14    -0.361518076312E+03   -0.65920E-08   -0.91956E-08 11145   0.401E-03
   1 F= -.36151808E+03 E0= -.36151808E+03  d E =0.000000E+00
  in kB      -5.01937    -4.59443    -4.91464     1.77513    -0.02963     0.02607
  largest force 3.7 meV/Å
point 7
DAV:  14    -0.361518090148E+03   -0.14556E-07   -0.97812E-08 11040   0.429E-03
   1 F= -.36151809E+03 E0= -.36151809E+03  d E =0.000000E+00
  in kB      -5.00595    -4.60741    -4.94160     1.77872    -0.05016     0.02966
  largest force 4.7 meV/Å
point 8
DAV:  14    -0.361518110661E+03   -0.19476E-07   -0.15823E-07 11280   0.503E-03
   1 F= -.36151811E+03 E0= -.36151811E+03  d E =0.000000E+00
  in kB      -5.00251    -4.61909    -4.97510     1.79464    -0.07127     0.02175
  largest force 3.0 meV/Å
point 9
DAV:  14    -0.361518110695E+03    0.62173E-08   -0.30341E-08  9735   0.222E-03
   1 F= -.36151811E+03 E0= -.36151811E+03  d E =0.000000E+00
  in kB      -5.00314    -4.61933    -4.96971     1.79452    -0.07129     0.02112
  largest force 2.6 meV/Å
```

Less the offset, the relaxed stress is -0.005 -0.040 -0.005 0.012 -0.001 0.160 GPa, and the opposite strain's -0.004 -0.042 -0.007 0.007 -0.002 -0.179. Half their difference is 0.000 0.001 0.001 0.002 0.001 0.170 GPa. Doubled, that is -0.001 0.002 0.002 0.005 0.001 0.339 GPa, against the whole strain's -0.005 0.000 -0.001 0.004 0.002 0.332. The difference has a part of 0.0031 GPa that is common to the three normal stresses, and at most 0.0072 GPa besides. The first is read as noise in the pressure, which any strain would have, and over a normal strain of 2% it is 0.16 GPa in a constant. The second holds noise as well as any curvature, and over the whole strain's smallest component, 3%, it is 0.24 GPa.

### The tensor

A least-squares fit of a tensor with the crystal's symmetry to all these stresses has 15 to spare. It leaves at most 1.40 GPa unexplained in a constant, and a standard deviation of 0.54 GPa. With the atoms relaxed it is, in GPa:

```
    67.0      3.5      1.5      0.0      0.4     -0.1
     3.5     66.2      1.6      0.0      0.0      0.0
     1.5      1.6      3.2      0.0      0.0      0.0
     0.0      0.0      0.0      2.2     -0.3      0.1
     0.4      0.0      0.0     -0.3      2.1      0.1
    -0.1      0.0      0.0      0.1      0.1     11.1
```

With the atoms clamped it is:

```
   105.9     21.5     40.0      0.0     -0.2     -2.3
    21.5     90.4     33.2      0.1      0.3     -2.4
    40.0     33.2     83.6     -0.3     -1.9     -6.4
     0.0      0.1     -0.3     31.7     -6.2     -0.7
    -0.2      0.3     -1.9     -6.2     36.4      0.3
    -2.3     -2.4     -6.4     -0.7      0.3     16.1
```

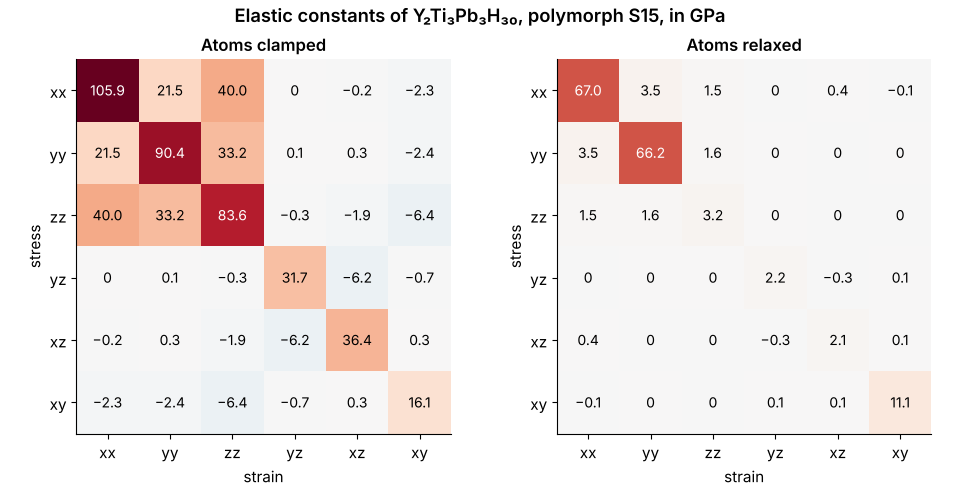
The elastic constants of polymorph S15 in GPa, with the atoms carried along by the strain (left) and after they relax (right). The atoms' own relaxation lowers the six diagonal constants by 27 to 96%.

The error bar of a constant is taken as the root of the summed squares of the fit's scatter and the change with the size of the strain, which is √(0.54² + 0.24²) = 0.59 GPa. A constant with an index of 1, 2 or 3 also has the noise in the pressure, which makes √(0.59² + 0.16²) = 0.61 GPa. It covers those alone, as far as the runs here test them. It leaves out the k-mesh, which wasn't tested, the cutoff, the Fourier grids, the limit on forces, the stress left in the unstrained cell, the functional's error and the effect of temperature.

A crystal is mechanically stable if every strain costs energy, which needs all six eigenvalues to be positive in Kelvin's form, where each shear's row and column is multiplied by √2. They are 3.1, 3.7, 5.0, 22.1, 63.1 and 70.2 GPa. It is mechanically stable, since the tensor's least eigenvalue is 3.1 GPa, for a strain in the proportions ε₃ = 1, ε₅ = 0.06. This tests uniform strains only. The atoms relax within each strained cell's own size and symmetry, so an unstable vibration need not show.

A strain moves atoms by up to 0.45 Å, so the softer constants may depend on the strain's size.

Its stability has little margin, since 21 of 1,000 tensors drawn with the error bars as standard deviations are unstable.

### A polycrystal's moduli

The compliance is the tensor's inverse. In 1/TPa it is:

```
   15.14    -0.63    -6.95    -0.22    -3.10     0.12
   -0.63    15.32    -7.45    -0.15     0.03    -0.05
   -6.95    -7.45   323.40    -5.40     6.16     0.64
   -0.22    -0.15    -5.40   457.12    65.17    -4.28
   -3.10     0.03     6.16    65.17   483.72    -6.64
    0.12    -0.05     0.64    -4.28    -6.64    90.48
```

Voigt's bound gives every grain the same strain. With A = C₁₁ + C₂₂ + C₃₃ = 136.3, B = C₁₂ + C₁₃ + C₂₃ = 6.6 and D = C₄₄ + C₅₅ + C₆₆ = 15.4 GPa, the bulk modulus is (A + 2B)/9 = 16.6 GPa and the shear modulus (A − B + 3D)/15 = 11.7 GPa. Reuss's bound gives every grain the same stress. The same sums of the compliance are A′ = 353.86, B′ = -15.04 and D′ = 1031.32 per TPa, so the bulk modulus is 1/(A′ + 2B′) = 3.1 GPa and the shear modulus 15/(4A′ − 4B′ + 3D′) = 3.3 GPa.

Hill's means of the two bounds are K = 9.9 GPa and G = 7.5 GPa. Young's modulus is then 9KG/(3K + G) = 18.0 GPa, and Poisson's ratio (3K − 2G)/(6K + 2G) = 0.196. The universal index of anisotropy comes from the ratios of the bounds, as 5 × 11.730/3.283 + 16.619/3.089 − 6 = 17.25, where an isotropic solid has 0. The bounds are so far apart that the means are only a rough guide.

Pugh's ratio K/G is 1.31. The larger it is, the more easily the crystal shears for its resistance to compression.

### How it depends on direction

Written with four indices, C_ijkl is the entry of Voigt's matrix, and S_ijkl is that of the compliance above, halved for each of its two pairs of indices that is a shear. Along a unit vector n, Young's modulus is 1/(S_ijkl n_i n_j n_k n_l), and the linear compressibility, by which a pressure shortens that direction, is S_ijkk n_i n_j. The shear modulus and Poisson's ratio also depend on a second direction at right angles, so the table has their ranges. The squares of the three sound speeds are the eigenvalues of C_ijkl n_j n_l over the density. The directions are those of the conventional cell.

| direction | Young's modulus (GPa) | linear compressibility (1/TPa) | shear modulus (GPa) | Poisson's ratio | sound speeds (km/s) |
| --- | --- | --- | --- | --- | --- |
| [1 0 0] | 66.1 | 7.57 | 2.1 to 11.1 | 0.04 to 0.46 | 0.76, 1.75, 4.30 |
| [0 1 0] | 65.3 | 7.23 | 2.2 to 11.1 | 0.04 to 0.49 | 0.78, 1.75, 4.27 |
| [0 0 1] | 3.1 | 308.38 | 1.9 to 2.5 | 0.02 | 0.73, 0.83, 0.94 |
| [1 1 0] | 33.4 | 7.74 | 1.9 to 31.5 | 0.23 to 0.51 | 0.72, 2.95, 3.56 |
| [1 −1 0] | 33.5 | 7.05 | 2.5 to 31.5 | 0.24 to 0.52 | 0.83, 2.95, 3.57 |
| [1 0 1] | 3.1 | 306.75 | 1.9 to 2.5 | 0.02 | 0.75, 0.83, 0.96 |
| [1 0 −1] | 3.1 | 306.01 | 1.9 to 2.5 | 0.02 to 0.03 | 0.78, 0.88, 0.96 |
| [0 1 1] | 3.1 | 308.57 | 1.9 to 2.5 | 0.02 to 0.03 | 0.73, 0.84, 0.94 |
| [0 1 −1] | 3.1 | 304.02 | 1.9 to 2.5 | 0.02 to 0.03 | 0.78, 0.87, 1.01 |
| [1 1 1] | 3.1 | 306.95 | 1.9 to 2.5 | 0.02 to 0.03 | 0.75, 0.85, 0.94 |
| [1 1 −1] | 3.1 | 301.73 | 1.9 to 2.5 | 0.02 to 0.04 | 0.83, 0.92, 1.01 |
| [1 −1 1] | 3.2 | 302.43 | 1.9 to 2.5 | 0.02 | 0.80, 0.86, 1.03 |
| [1 −1 −1] | 3.1 | 306.20 | 1.9 to 2.5 | 0.02 to 0.03 | 0.78, 0.86, 0.97 |

Over all directions, given as Cartesian unit vectors, Young's modulus runs from 3.1 GPa along (0.03, -0.02, 1.00) to 66.1 GPa along (1.00, 0.00, 0.01), and the linear compressibility runs from 6.97 per TPa along (-0.53, 0.84, 0.01) to 309.03 per TPa along (0.01, -0.01, 1.00). The shear modulus runs from 1.9 to 31.5 GPa, and Poisson's ratio from -0.08 to 0.53. For some directions of pull it widens sideways, with a negative Poisson's ratio.

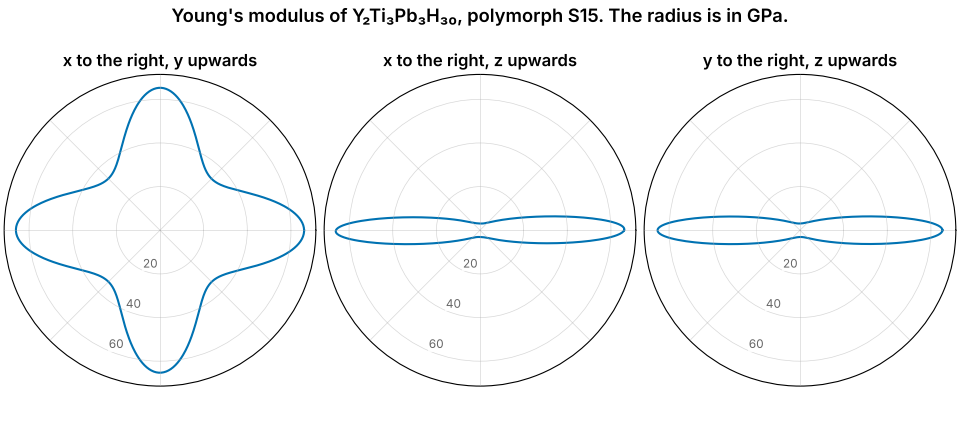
Young's modulus of polymorph S15 along each direction in the three Cartesian planes. An isotropic solid would give three equal circles. Over all directions, in these planes or not, it runs from 3.1 to 66.1 GPa.

### Sound and the Debye temperature

With the standard atomic masses, the cell's 973.25 u in 445.40 Å³ make a density ρ of 3.628 g/cm³. In a polycrystal the longitudinal speed is √((K + 4G/3)/ρ) = 2.340 km/s and the transverse √(G/ρ) = 1.438 km/s. With these as v_l and v_t, Debye's mean speed is v = [(2/v_t³ + 1/v_l³)/3]^(−1/3) = 1.587 km/s. Averaging the single crystal's own 1/v³ over directions gives 1.101 km/s instead. With 38 atoms in the cell, Debye's wave number is k_D = (6π² N/V)^(1/3) = 1.7159 per Å, and the Debye temperature is ħ k_D v/k_B = 208 K. It governs the lattice's heat capacity at low temperatures, and ignores the optical branches.

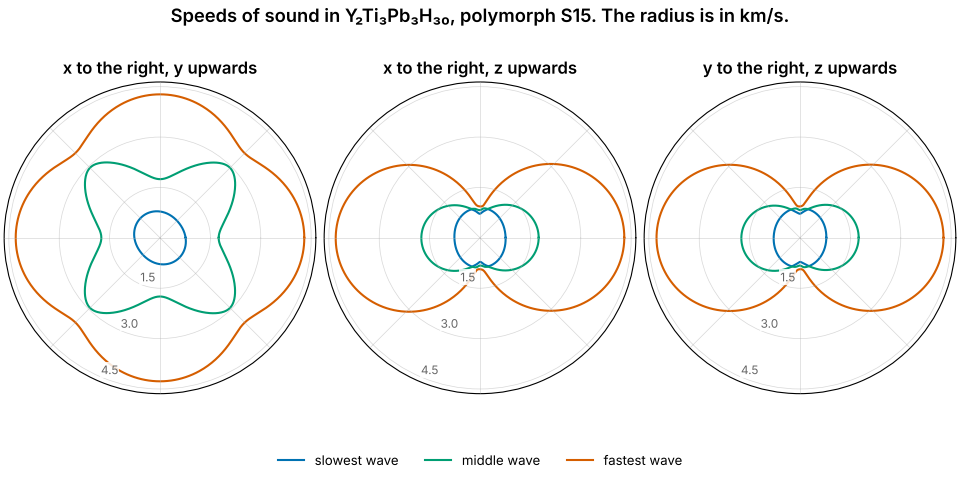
The phase speeds of the three sound waves of polymorph S15 along each direction in the three Cartesian planes. In these planes the slowest falls to 0.72 km/s, and the fastest reaches 4.30 km/s.

For error bars, the working above was repeated on 1,000 tensors. In each, every independent constant was shifted by a Gaussian draw with a standard deviation of 0.59 GPa. The noise in the pressure, 0.16 GPa, was drawn once for all the constants whose indices are both at most 3, and separately for each that has one such index. 21 of those tensors were unstable, and were left out. Half the range that holds the middle 68% of the results gives K = 9.9 ± 0.5 GPa, G = 7.5 ± 0.4 GPa, a Young's modulus of 18.0 ± 0.9 GPa, a Poisson's ratio of 0.196 ± 0.013, a longitudinal speed of 2.34 ± 0.05 km/s, a transverse speed of 1.44 ± 0.04 km/s and a Debye temperature of 208 ± 6 K. These leave out the uncertainty of Hill's mean itself, which the bounds put within ±6.8 GPa for K and ±4.2 GPa for G.

### Films

A film that is held to a substrate has an equal strain e in its plane and no stress on its faces. Its energy per volume is M e², where M is the plane's biaxial modulus, and its strain along the normal is proportional to e. The tensor gives these for the low-index planes:

| plane | biaxial modulus (GPa) | normal strain over e | energy at a misfit of 2% (meV/atom) |
| --- | --- | --- | --- |
| (1 0 0) | 36.1 | -0.08 | 1.1 |
| (0 1 0) | 36.4 | -0.08 | 1.1 |
| (0 0 1) | 68.5 | -0.99 | 2.0 |
| (1 1 0) | 19.2 | -0.56 | 0.6 |
| (1 0 1) | 36.1 | -0.09 | 1.1 |
| (1 0 −1) | 36.1 | -0.08 | 1.1 |
| (1 −1 0) | 19.1 | -0.55 | 0.6 |
| (0 1 1) | 36.4 | -0.09 | 1.1 |
| (0 1 −1) | 36.4 | -0.08 | 1.1 |
| (1 1 1) | 19.2 | -0.57 | 0.6 |
| (1 1 −1) | 19.2 | -0.55 | 0.6 |
| (1 −1 1) | 19.1 | -0.55 | 0.6 |
| (1 −1 −1) | 19.1 | -0.55 | 0.6 |

### How far to trust it

These are the constants of a perfect crystal at 0 K without vibrations. Warming usually softens a crystal, and pores soften a polycrystal much more. No error bar here covers the functional's own error.

## Ideal strength of Y2Ti3Pb3H30, polymorph S15

The ideal strength is the highest stress that a perfect crystal bears before it gives way. A real one fails at its flaws far sooner, but the ideal strength sets the limit, and shows which bonds go first and whether shear or tension is the easier way to fail.

The settings and the unstrained structure are those of the elastic constants: VASP with plane waves up to 600 eV and r²SCAN+rVV10, in a cell of 38 atoms with a 13×12×1 k-mesh. In this calculation the cell at rest has no gap, so every cell's levels are filled by linear tetrahedra, whether or not its distortion opens one. There is no spin polarisation or spin–orbit coupling. A load is applied in steps, each to the last one's relaxed cell. One strain is imposed, and the other five and the atoms relax until those stresses match the unstrained cell's, to forces under 10 meV/Å, or 20 after eight points. A relaxation starts from a guess in the open learned potential PET-OMat, where that stays near the start. That guess could break a bond too soon, so where the stress falls by over 3% straight after its highest, the step is done again without it. A load ends once its stress has fallen by about 2% from its highest, or after twelve steps, or at a step that doesn't settle. So only the first peak is found, which may be a slip or a change of structure rather than a fracture. The first pull is across the most widely spaced planes. The shear slides the most widely spaced planes along their shortest repeat, in one sense only. The cell keeps whatever symmetry the load leaves it, so a weaker way of failing that breaks that symmetry, or needs a larger cell, would be missed. The numbers of k-points and of points in the Fourier grids stay as they were, so along a stretch the k-mesh gets finer and the grids coarser.

For each point the listings have VASP's last cycle, its energy in eV and its stress, and then the largest force. The stress is in kbar, in the order xx, yy, zz, xy, yz, zx, and is positive in compression. In the tables it is multiplied by −0.1 and resolved on the load. It is the true stress, and the strain is the engineering one. Normal stresses first have the finite basis's offset taken off, which is 0.504 GPa, with tension positive, times the unstrained volume over the cell's own. The unstrained cell keeps a stress of -0.006 -0.039 -0.003 0.007 -0.004 -0.002 GPa, with tension positive and in the order xx, yy, zz, yz, xz, xy. Indices are the conventional cell's, and Cartesian directions refer to the frame that has x along a and y along b. The unstrained cell's last point was:

```
DAV:  14    -0.361522089948E+03   -0.37635E-08   -0.38591E-08 10845   0.228E-03
   1 F= -.36152209E+03 E0= -.36152209E+03  d E =0.000000E+00
  in kB      -4.97856    -4.64803    -5.00700     0.01962    -0.07415     0.03940
```

### The pull across (0 0 1)

In Cartesian axes the pull is along (0.00, 0.00, 1.00). Each step adds a strain of 4% to the last cell. Step 3, where the stress falls, started without a guess.

Step 1:

```
point 1
DAV:  25    -0.361342497221E+03   -0.68338E-06   -0.15170E-05 19185   0.155E-02
   1 F= -.36134250E+03 E0= -.36134250E+03  d E =0.000000E+00
  in kB     -19.72805   -15.90148   -36.15805     2.25657    -0.04433     0.81715
  largest force 834.5 meV/Å
point 2
DAV:  18    -0.361474674680E+03    0.31519E-06   -0.47691E-06 19620   0.994E-03
   1 F= -.36147467E+03 E0= -.36147467E+03  d E =0.000000E+00
  in kB      -4.83166    -5.51476   -13.84052    -0.08707    -0.03400     0.30640
  largest force 101.5 meV/Å
point 3
DAV:  18    -0.361495064542E+03    0.31032E-06   -0.13798E-05 17115   0.107E-02
   1 F= -.36149506E+03 E0= -.36149506E+03  d E =0.000000E+00
  in kB      -3.45964    -4.06836    -9.60668    -0.07041    -0.05384    -0.12457
  largest force 213.1 meV/Å
point 4
DAV:  12    -0.361505267297E+03   -0.11197E-05   -0.17607E-05 24705   0.219E-02
   1 F= -.36150527E+03 E0= -.36150527E+03  d E =0.000000E+00
  in kB      -4.31785    -4.04735    -6.52447     0.04564    -0.05507    -0.21316
  largest force 95.0 meV/Å
point 5
DAV:  11    -0.361509267500E+03    0.23647E-06   -0.32336E-06 18195   0.165E-02
   1 F= -.36150927E+03 E0= -.36150927E+03  d E =0.000000E+00
  in kB      -5.00552    -4.25072    -6.58310     0.27538    -0.08852     0.00471
  largest force 44.4 meV/Å
point 6
DAV:  11    -0.361508596806E+03    0.22119E-06   -0.32616E-06 15300   0.127E-02
   1 F= -.36150860E+03 E0= -.36150860E+03  d E =0.000000E+00
  in kB      -5.17713    -4.61719    -6.91398    -0.41136    -0.06526     0.05581
  largest force 96.6 meV/Å
point 7
DAV:  11    -0.361510872212E+03   -0.50278E-06   -0.10942E-06 15165   0.118E-02
   1 F= -.36151087E+03 E0= -.36151087E+03  d E =0.000000E+00
  in kB      -4.64607    -4.57299    -6.67099     0.01693    -0.05248     0.03537
  largest force 66.4 meV/Å
point 8
DAV:  10    -0.361511829402E+03   -0.90006E-06   -0.30289E-06 16365   0.125E-02
   1 F= -.36151183E+03 E0= -.36151183E+03  d E =0.000000E+00
  in kB      -4.75123    -4.56707    -6.78794    -0.03447    -0.08341     0.03721
  largest force 27.6 meV/Å
point 9
DAV:  10    -0.361512583436E+03   -0.67388E-07   -0.71578E-06 19560   0.154E-02
   1 F= -.36151258E+03 E0= -.36151258E+03  d E =0.000000E+00
  in kB      -4.99138    -4.50039    -6.50121    -0.03935    -0.07884     0.07473
  largest force 38.2 meV/Å
point 10
DAV:  10    -0.361513489403E+03   -0.59620E-06   -0.61377E-06 17370   0.142E-02
   1 F= -.36151349E+03 E0= -.36151349E+03  d E =0.000000E+00
  in kB      -5.10857    -4.46064    -6.52489     0.02168    -0.08859     0.06014
  largest force 69.2 meV/Å
point 11
DAV:  10    -0.361514423119E+03   -0.89226E-06   -0.10321E-05 22740   0.188E-02
   1 F= -.36151442E+03 E0= -.36151442E+03  d E =0.000000E+00
  in kB      -4.92449    -4.52316    -6.13027     0.08123    -0.11282     0.07536
  largest force 23.7 meV/Å
point 12
DAV:  10    -0.361514874950E+03    0.89192E-07   -0.47828E-06 19290   0.148E-02
   1 F= -.36151487E+03 E0= -.36151487E+03  d E =0.000000E+00
  in kB      -4.86979    -4.54891    -5.94178     0.04574    -0.07467     0.03699
  largest force 9.1 meV/Å
```

The last point's cell, positions and forces are:

```
  volume of cell :      462.81
      direct lattice vectors                 reciprocal lattice vectors
     3.289124318 -0.001299000  0.006644982     0.304039298  0.000033389 -0.003461914
    -0.000354360  3.365647917  0.001339616     0.000138438  0.297123781 -0.010440581
     0.475894116  1.468901683 41.809120390    -0.000048327 -0.000009526  0.023919111

 POSITION                                       TOTAL-FORCE (eV/Angst)
 -----------------------------------------------------------------------------------
      1.26283      3.73345     19.08067         0.001537     -0.001501     -0.004897
      1.23854      3.75049     23.77363         0.000628     -0.000980      0.000073
      2.88609      2.06530     20.91873         0.001296     -0.001275      0.001044
      1.63049      3.36151     18.55193        -0.001630      0.001506      0.000455
      3.22728      1.69119     26.15869         0.000341     -0.000144      0.003251
      2.86834      2.07442     25.63218        -0.000115      0.000141      0.001422
      1.17752      1.83213      1.64220        -0.000127      0.000235      0.001265
      1.63009      3.30093     41.33336        -0.001318      0.000283     -0.000634
      1.58222      1.61956     38.19071        -0.000375     -0.000054      0.002674
      3.22239      1.61875     36.52656        -0.000213      0.000120     -0.000497
      1.57724      3.30252     36.45885         0.000224      0.000302      0.000800
      3.22935      3.30342     34.95702        -0.000413     -0.000070      0.000144
      3.23934      1.61828     41.33427         0.000100     -0.000423      0.000509
      2.84253      0.14840      1.51478        -0.000660     -0.000294      0.000898
      1.57583      3.30173     39.39548        -0.000383     -0.000163     -0.000301
      3.22960      1.61775     39.38210        -0.000202     -0.000103     -0.000896
      3.27863      1.68457     16.64835        -0.000173     -0.000122     -0.003007
      3.25346      1.68377     21.44075        -0.001285      0.001276     -0.002481
      1.58104      3.37828     28.07901         0.000227     -0.000266     -0.000181
      1.25340      3.74364     28.63779        -0.000587      0.001105      0.001150
      1.19666      3.31307     33.05724        -0.006646     -0.001563      0.001660
      2.93497      2.06270     30.43690         0.001029     -0.000353     -0.001309
      1.60603      3.36476     23.25485        -0.000962      0.000901      0.002089
      1.61770      3.39968     13.55275         0.001282     -0.001570     -0.001604
      3.22627      1.62008     33.58995        -0.000461      0.000288     -0.000102
      2.85549      0.14771      3.44792         0.000719     -0.000670      0.001824
      1.96280      3.31006     33.05714         0.007046      0.001985      0.001580
      3.11438      1.81993     31.11845        -0.000864     -0.000510     -0.003303
      1.33570      3.67264     14.18623        -0.001280      0.001284      0.008675
      2.92922      2.03338     16.09215         0.000217     -0.000120     -0.001938
      1.22346      0.14898      2.54280         0.007833     -0.000957     -0.004482
      1.58561      1.61844     40.31727        -0.003508     -0.001544      0.000145
      2.80284      1.83154      0.52481         0.000943      0.002749      0.000354
      1.57769      1.61856     34.94765         0.000211     -0.000277     -0.002864
      3.21825      3.30070     37.92501         0.000652      0.001007      0.001396
      0.27217      1.83021      5.00296        -0.000537      0.001190     -0.000212
      3.27200      1.82125     10.48186        -0.002932     -0.000165     -0.003922
      1.64863      3.50513      7.99296         0.000385     -0.001250      0.001222
 -----------------------------------------------------------------------------------
    total drift:                                0.004551     -0.000028     -0.005890
```

Step 2:

```
point 1
DAV:  27    -0.361327066517E+03    0.13926E-05   -0.62838E-06 19905   0.141E-02
   1 F= -.36132707E+03 E0= -.36132707E+03  d E =0.000000E+00
  in kB     -19.03033   -15.26994   -34.85370     2.26653    -0.07427     0.78415
  largest force 831.5 meV/Å
point 2
DAV:  17    -0.361456737530E+03    0.17616E-05   -0.64928E-06 20835   0.102E-02
   1 F= -.36145674E+03 E0= -.36145674E+03  d E =0.000000E+00
  in kB      -4.79858    -5.34197   -14.53504    -0.11285    -0.06314     0.24640
  largest force 117.8 meV/Å
point 3
DAV:  20    -0.361476405114E+03    0.45169E-06   -0.64833E-06 17100   0.784E-03
   1 F= -.36147641E+03 E0= -.36147641E+03  d E =0.000000E+00
  in kB      -3.47290    -4.12291   -10.54617    -0.07316    -0.07569    -0.10557
  largest force 213.3 meV/Å
point 4
DAV:  12    -0.361487672893E+03   -0.12694E-05   -0.18531E-05 25005   0.233E-02
   1 F= -.36148767E+03 E0= -.36148767E+03  d E =0.000000E+00
  in kB      -4.18941    -3.96026    -7.38255     0.03732    -0.01527    -0.16949
  largest force 94.2 meV/Å
point 5
DAV:  11    -0.361491068146E+03   -0.14724E-06   -0.24578E-06 15945   0.117E-02
   1 F= -.36149107E+03 E0= -.36149107E+03  d E =0.000000E+00
  in kB      -4.78248    -4.09668    -6.90628     0.25493    -0.06696     0.07326
  largest force 49.2 meV/Å
point 6
DAV:  11    -0.361489497387E+03    0.57625E-06   -0.15124E-06 15030   0.934E-03
   1 F= -.36148950E+03 E0= -.36148950E+03  d E =0.000000E+00
  in kB      -5.20142    -4.46704    -6.94566    -0.42878    -0.10022     0.14767
  largest force 118.5 meV/Å
point 7
DAV:  10    -0.361492653502E+03   -0.98593E-06   -0.76194E-06 18915   0.140E-02
   1 F= -.36149265E+03 E0= -.36149265E+03  d E =0.000000E+00
  in kB      -4.49745    -4.46257    -7.06953     0.00150    -0.06673     0.04785
  largest force 76.5 meV/Å
point 8
DAV:  11    -0.361493524077E+03   -0.38895E-06   -0.11038E-06 12720   0.106E-02
   1 F= -.36149352E+03 E0= -.36149352E+03  d E =0.000000E+00
  in kB      -4.74617    -4.40540    -7.33268    -0.04174    -0.07183     0.04309
  largest force 20.1 meV/Å
point 9
DAV:  10    -0.361494291328E+03   -0.53625E-06   -0.20319E-06 16350   0.116E-02
   1 F= -.36149429E+03 E0= -.36149429E+03  d E =0.000000E+00
  in kB      -4.84541    -4.34505    -7.05070    -0.02432    -0.09056     0.10143
  largest force 44.7 meV/Å
point 10
DAV:  10    -0.361495539365E+03   -0.74082E-06   -0.48361E-06 18000   0.106E-02
   1 F= -.36149554E+03 E0= -.36149554E+03  d E =0.000000E+00
  in kB      -4.87958    -4.37949    -6.85844     0.04955    -0.08535     0.08003
  largest force 65.8 meV/Å
point 11
DAV:  11    -0.361496420962E+03    0.23484E-06   -0.21019E-06 14925   0.994E-03
   1 F= -.36149642E+03 E0= -.36149642E+03  d E =0.000000E+00
  in kB      -4.74615    -4.34843    -6.43931     0.12620    -0.09397     0.04599
  largest force 38.3 meV/Å
point 12
DAV:  10    -0.361497111965E+03    0.57012E-06   -0.11676E-05 20490   0.209E-02
   1 F= -.36149711E+03 E0= -.36149711E+03  d E =0.000000E+00
  in kB      -4.64692    -4.39984    -6.11455     0.07942    -0.07597     0.02031
  largest force 9.7 meV/Å
point 13
DAV:  11    -0.361497434652E+03    0.88280E-06   -0.68282E-06 17820   0.141E-02
   1 F= -.36149743E+03 E0= -.36149743E+03  d E =0.000000E+00
  in kB      -4.47205    -4.49581    -6.02035    -0.04151    -0.04561     0.00784
  largest force 49.7 meV/Å
point 14
DAV:   9    -0.361498006225E+03   -0.62140E-06   -0.84130E-06 19215   0.140E-02
   1 F= -.36149801E+03 E0= -.36149801E+03  d E =0.000000E+00
  in kB      -4.64069    -4.35823    -6.12065    -0.01367    -0.04534     0.00805
  largest force 29.4 meV/Å
point 15
DAV:  11    -0.361498108914E+03   -0.43075E-06   -0.26596E-06 17235   0.996E-03
   1 F= -.36149811E+03 E0= -.36149811E+03  d E =0.000000E+00
  in kB      -4.88913    -4.26236    -6.68069     0.03091    -0.09411     0.04509
  largest force 24.5 meV/Å
point 16
DAV:  10    -0.361498548386E+03   -0.45017E-06   -0.31969E-06 17085   0.145E-02
   1 F= -.36149855E+03 E0= -.36149855E+03  d E =0.000000E+00
  in kB      -4.76354    -4.36568    -6.43727     0.02107    -0.06913     0.04217
  largest force 7.8 meV/Å
```

The last point's cell, positions and forces are:

```
  volume of cell :      481.25
      direct lattice vectors                 reciprocal lattice vectors
     3.288902445 -0.001807963  0.005230604     0.304057896  0.000082574 -0.003174906
    -0.000879694  3.365366905  0.003279715     0.000179581  0.297154414 -0.010205516
     0.453623615  1.493076721 43.481955862    -0.000036590 -0.000022423  0.022999197

 POSITION                                       TOTAL-FORCE (eV/Angst)
 -----------------------------------------------------------------------------------
      1.24755      3.74482     19.64729        -0.000905      0.000843      0.000971
      1.21926      3.76134     24.76602         0.000263     -0.000266      0.000195
      2.87300      2.07468     21.72758         0.000494     -0.000577      0.000698
      1.63210      3.35890     19.14155         0.000708     -0.000943     -0.002643
      3.22999      1.70533     27.34586        -0.000729      0.000657     -0.000351
      2.85141      2.09136     26.83557         0.000409     -0.000392      0.001440
      1.17847      1.83043      1.60465         0.000022      0.000009      0.000488
      1.60671      3.32479     42.96756        -0.000322     -0.000047      0.000839
      1.55636      1.64556     39.82290        -0.000091     -0.000069     -0.000695
      3.19576      1.64585     38.15534         0.000323     -0.000094      0.001388
      1.55053      3.32980     38.08955         0.000009     -0.000201      0.001394
      3.20168      3.33114     36.58517         0.000138     -0.000092      0.001360
      3.21535      1.64188     42.96686        -0.000108     -0.000040      0.001013
      2.84486      0.14665      1.47523        -0.000121      0.000009      0.000507
      1.55035      3.32676     41.02860        -0.000247     -0.000027      0.000034
      3.20430      1.64292     41.01350         0.000244     -0.000063     -0.000044
      3.28915      1.66917     16.99695        -0.000335      0.000167     -0.001778
      3.25170      1.69021     22.23893        -0.000402      0.000290     -0.001127
      1.58895      3.38772     29.45238        -0.000033      0.000090      0.000161
      1.23821      3.76418     29.98911        -0.000102      0.000161      0.001713
      1.16946      3.33741     34.69001         0.007241      0.001168     -0.001272
      2.90909      2.08920     31.99030        -0.000055      0.000256      0.000342
      1.60107      3.37477     24.25858        -0.000217      0.000121      0.000943
      1.61960      3.38752     13.66712         0.002007     -0.002122     -0.007184
      3.19865      1.64899     35.21515         0.000303     -0.000137      0.003127
      2.85959      0.14461      3.40892        -0.000002     -0.000262      0.000510
      1.93622      3.34064     34.68966        -0.007584     -0.000925     -0.000583
      3.08603      1.84321     32.67099         0.000033     -0.000409      0.002859
      1.31584      3.68695     14.27762        -0.001939      0.001878      0.007147
      2.91463      2.04380     16.47530         0.000313     -0.000386     -0.001691
      1.22758      0.14681      2.50430         0.000276      0.000653     -0.002265
      1.56099      1.64299     41.95018        -0.002250      0.000135      0.000663
      2.80250      1.83033      0.48658         0.000312      0.000377     -0.000702
      1.55100      1.64704     36.57596        -0.001159      0.000119     -0.003159
      3.19197      3.32686     39.55619         0.000252     -0.000068      0.000270
      0.27679      1.82713      4.96650         0.000597      0.000788     -0.001863
      3.27164      1.82073     10.44547         0.001307     -0.000392      0.001320
      1.64859      3.50696      7.95862         0.001350     -0.000207     -0.004026
 -----------------------------------------------------------------------------------
    total drift:                                0.003351      0.000139     -0.003117
```

Step 3:

```
point 1
DAV:  34    -0.361307188549E+03    0.26977E-06   -0.54748E-06 17145   0.921E-03
   1 F= -.36130719E+03 E0= -.36130719E+03  d E =0.000000E+00
  in kB     -18.45820   -14.70115   -33.43326     2.20860    -0.05341     0.78368
  largest force 830.9 meV/Å
point 2
DAV:  21    -0.361432480952E+03    0.17908E-05   -0.24298E-06 17475   0.802E-03
   1 F= -.36143248E+03 E0= -.36143248E+03  d E =0.000000E+00
  in kB      -4.66256    -5.10777   -14.50675    -0.11843    -0.08000     0.23971
  largest force 135.1 meV/Å
point 3
DAV:  22    -0.361451828262E+03    0.94216E-06   -0.47891E-06 17640   0.690E-03
   1 F= -.36145183E+03 E0= -.36145183E+03  d E =0.000000E+00
  in kB      -3.16356    -3.80994   -10.27856    -0.18990    -0.08315    -0.12136
  largest force 254.5 meV/Å
point 4
DAV:  13    -0.361464304359E+03   -0.17833E-06   -0.18002E-06 15540   0.122E-02
   1 F= -.36146430E+03 E0= -.36146430E+03  d E =0.000000E+00
  in kB      -4.05318    -4.04259    -7.56890     0.08055     0.00426    -0.14384
  largest force 92.6 meV/Å
point 5
DAV:  10    -0.361468192274E+03    0.73200E-06   -0.16703E-05 24660   0.266E-02
   1 F= -.36146819E+03 E0= -.36146819E+03  d E =0.000000E+00
  in kB      -4.55039    -3.97271    -7.18006     0.11936    -0.06828     0.07938
  largest force 25.4 meV/Å
point 6
DAV:  11    -0.361468917023E+03    0.99423E-06   -0.14446E-06 14910   0.113E-02
   1 F= -.36146892E+03 E0= -.36146892E+03  d E =0.000000E+00
  in kB      -4.91036    -4.41233    -6.94260    -0.12511    -0.07132     0.03487
  largest force 50.6 meV/Å
point 7
DAV:  10    -0.361470301765E+03    0.42505E-06   -0.14601E-05 22770   0.208E-02
   1 F= -.36147030E+03 E0= -.36147030E+03  d E =0.000000E+00
  in kB      -4.76074    -4.61672    -6.93578     0.13247    -0.07995    -0.00204
  largest force 36.0 meV/Å
point 8
DAV:  11    -0.361471873551E+03    0.56628E-06   -0.12983E-06 14385   0.967E-03
   1 F= -.36147187E+03 E0= -.36147187E+03  d E =0.000000E+00
  in kB      -4.56522    -4.17379    -7.05566     0.07318    -0.10786     0.10021
  largest force 37.7 meV/Å
point 9
DAV:  11    -0.361473211908E+03    0.40909E-06   -0.11765E-06 13905   0.933E-03
   1 F= -.36147321E+03 E0= -.36147321E+03  d E =0.000000E+00
  in kB      -4.45826    -4.01548    -6.79717     0.03215    -0.07337     0.11296
  largest force 19.6 meV/Å
point 10
DAV:  11    -0.361474057973E+03   -0.55552E-07   -0.24561E-06 17100   0.106E-02
   1 F= -.36147406E+03 E0= -.36147406E+03  d E =0.000000E+00
  in kB      -4.49569    -4.10459    -6.25744    -0.00558    -0.06146     0.03719
  largest force 19.7 meV/Å
```

The last point's cell, positions and forces are:

```
  volume of cell :      500.39
      direct lattice vectors                 reciprocal lattice vectors
     3.288429643 -0.001450280  0.001815017     0.304098040  0.000051738 -0.002719160
    -0.000521051  3.365122493  0.005756524     0.000136596  0.297183164 -0.010019957
     0.404098752  1.524522450 45.221510443    -0.000012223 -0.000037832  0.022114755

 POSITION                                       TOTAL-FORCE (eV/Angst)
 -----------------------------------------------------------------------------------
      1.22111      3.75930     20.37392         0.002467     -0.002472     -0.004220
      1.19190      3.77850     25.72408         0.001007     -0.000930     -0.000666
      2.84629      2.09213     22.58312         0.001483     -0.001766      0.002165
      1.60866      3.36745     19.87499        -0.002350      0.002474      0.003684
      3.20137      1.72480     28.43306        -0.001945      0.002168     -0.001731
      2.81669      2.11374     27.92971         0.002306     -0.002265      0.004084
      1.18408      1.82795      1.55282         0.001564     -0.000811     -0.002632
      1.55935      3.35487     44.65442         0.001964     -0.000349      0.001255
      1.50589      1.67739     41.50774        -0.000566      0.000403      0.005305
      3.14448      1.67878     39.84189        -0.001472      0.000542     -0.007211
      1.49907      3.36243     39.77853        -0.000105      0.000596     -0.006275
      3.14950      3.36530     38.27231        -0.000582     -0.000003     -0.004313
      3.16701      1.67239     44.65120        -0.000008      0.000392     -0.000029
      2.85137      0.14458      1.41944         0.002275     -0.000458      0.000148
      1.50110      3.35787     42.71623        -0.000196     -0.000120      0.001255
      3.15411      1.67411     42.69800        -0.000019     -0.000010      0.002059
      3.27694      1.67442     17.58564        -0.005690      0.005708     -0.008352
      3.23002      1.70104     23.08555        -0.001492      0.001609     -0.001337
      1.57064      3.39413     30.75163        -0.005248      0.005570      0.009098
      1.19901      3.78071     31.26668         0.004947     -0.005291     -0.004837
      1.11484      3.37175     36.36996         0.013451      0.005076      0.003722
      2.85219      2.13154     33.73287         0.003752     -0.003360      0.002895
      1.58142      3.38582     25.22746        -0.000719      0.000767      0.000956
      1.61574      3.38854     13.75024        -0.002632      0.002537      0.000477
      3.14427      1.68387     36.90296        -0.001298      0.001026     -0.007242
      2.86956      0.14077      3.35576         0.000319     -0.000261     -0.003576
      1.88143      3.38146     36.36782        -0.014364     -0.005081      0.006273
      3.03102      1.88755     34.41400        -0.003568      0.003676     -0.014982
      1.29198      3.70689     14.34039         0.003091     -0.003074     -0.006687
      2.88279      2.06924     17.09429         0.005708     -0.005635      0.006658
      1.23702      0.14367      2.45073        -0.005259      0.000496     -0.001452
      1.51148      1.67370     43.63654         0.005142     -0.000427     -0.002803
      2.80598      1.82876      0.43144        -0.000108      0.000112      0.007358
      1.49768      1.68085     38.26201         0.001959     -0.000835      0.019609
      3.14147      3.35874     41.24288        -0.001139      0.000122     -0.007726
      0.31057      1.82159      4.91423        -0.006033     -0.000441      0.008801
      3.28701      1.80428     10.40065        -0.002093     -0.000268     -0.004283
      1.64823      3.48763      7.91298         0.005450      0.000584      0.004550
 -----------------------------------------------------------------------------------
    total drift:                               -0.001666      0.000184     -0.002804
```

The table follows the longest of each kind of bond that the unstrained crystal has, which are the contacts within 1.2 times an atom's nearest distance and under 1 Å longer than the sum of the covalent radii, or else under 1.1 times that sum, counting only a cation's distances to anions. Together, the steps are:

| strain (%) | stress (GPa) | energy (meV/atom) | volume (Å³/atom) | space group | longest Pb–H (Å) | longest Ti–H (Å) | longest Y–H (Å) |
| --- | --- | --- | --- | --- | --- | --- | --- |
| 0.00 | -0.003 | 0.00 | 11.721 | P1 | 2.403 | 2.124 | 2.553 |
| 4.00 | 0.109 | 0.19 | 12.179 | P1 | 2.402 | 2.127 | 2.555 |
| 8.16 | 0.177 | 0.62 | 12.664 | P1 | 2.402 | 2.127 | 2.553 |
| 12.49 | 0.177 | 1.26 | 13.168 | P1 | 2.406 | 2.129 | 2.559 |

In the relaxed steps the other five stresses stay within 0.016 GPa of the unstrained cell's. The first step's rise in stress over its strain is 2.8 GPa, where the elastic tensor, calculated separately, gives 3.1 for a very small one. The work of a step is the mean of stress times volume at its two ends, times its logarithmic strain, summed over the components. Up to step 2 that comes to 0.6 meV per atom, against a rise in energy of 0.6.

The highest stress is 0.18 GPa, at step 2, so the peak lies at a strain between 4.0 and 12.5%. If the curve bends downwards, no step rises by more than the one before it, so the peak is at most 2 × 0.177 − 0.109 = 0.25 GPa. The strength is then 0.18 to 0.25 GPa. At step 3 the bond that has stretched most in proportion, which need not be the longest, is Y–H, from 2.55 Å at rest to 2.56.

### The shear on (0 0 −1) along [−1 0 0]

In Cartesian axes the plane's normal is (0.00, 0.00, -1.00), and the side that it faces slides along (1.00, 0.00, 0.00). Each step adds a strain of 5.3% to the last cell. Step 2, where the stress falls, started without a guess.

Step 1:

```
point 1
DAV:  31    -0.361384157670E+03    0.18958E-05   -0.12721E-05 19905   0.146E-02
   1 F= -.36138416E+03 E0= -.36138416E+03  d E =0.000000E+00
  in kB      -4.57114    -4.74382    -3.37592     0.41847    -3.32485    18.37160
  largest force 500.0 meV/Å
point 2
DAV:  13    -0.361496825198E+03    0.92001E-06   -0.15246E-06 14925   0.108E-02
   1 F= -.36149683E+03 E0= -.36149683E+03  d E =0.000000E+00
  in kB      -4.38093    -4.70060    -3.93486    -0.00700    -0.04787     4.56510
  largest force 88.1 meV/Å
point 3
DAV:  11    -0.361505146631E+03   -0.75202E-06   -0.14063E-05 24465   0.327E-02
   1 F= -.36150515E+03 E0= -.36150515E+03  d E =0.000000E+00
  in kB      -4.64608    -4.71029    -4.75479     0.00877     0.04116     2.69064
  largest force 27.3 meV/Å
point 4
DAV:  13    -0.361507782983E+03    0.11041E-05   -0.11229E-06 12675   0.121E-02
   1 F= -.36150778E+03 E0= -.36150778E+03  d E =0.000000E+00
  in kB      -5.12387    -4.71035    -5.18343     0.05944    -0.04100     1.47349
  largest force 32.7 meV/Å
point 5
DAV:  17    -0.361509102613E+03    0.17781E-05   -0.12963E-06 16965   0.879E-03
   1 F= -.36150910E+03 E0= -.36150910E+03  d E =0.000000E+00
  in kB      -5.08597    -4.57086    -5.26250     0.03816    -0.07244     1.37523
  largest force 36.8 meV/Å
point 6
DAV:  12    -0.361510320401E+03   -0.89092E-06   -0.38674E-06 16290   0.208E-02
   1 F= -.36151032E+03 E0= -.36151032E+03  d E =0.000000E+00
  in kB      -5.15075    -4.42309    -4.74242    -0.01120    -0.04665     1.29531
  largest force 85.8 meV/Å
point 7
DAV:  20    -0.361511273945E+03    0.16392E-06   -0.37186E-06 16455   0.672E-03
   1 F= -.36151127E+03 E0= -.36151127E+03  d E =0.000000E+00
  in kB      -4.86529    -4.55843    -5.22306    -0.00869    -0.08804     1.39917
  largest force 35.6 meV/Å
point 8
DAV:  12    -0.361512607853E+03    0.13150E-05   -0.88166E-06 17490   0.157E-02
   1 F= -.36151261E+03 E0= -.36151261E+03  d E =0.000000E+00
  in kB      -4.79603    -4.70639    -4.88403     0.00225    -0.09934     1.28144
  largest force 22.9 meV/Å
point 9
DAV:  13    -0.361511706658E+03    0.14650E-05   -0.83836E-07 14055   0.936E-03
   1 F= -.36151171E+03 E0= -.36151171E+03  d E =0.000000E+00
  in kB      -4.84423    -4.82459    -4.88050     0.04134    -0.00155     0.58011
  largest force 67.8 meV/Å
point 10
DAV:  12    -0.361513097909E+03   -0.56378E-06   -0.66653E-06 18930   0.188E-02
   1 F= -.36151310E+03 E0= -.36151310E+03  d E =0.000000E+00
  in kB      -4.99828    -4.64614    -4.99771     0.02999    -0.08111     1.06548
  largest force 23.3 meV/Å
point 11
DAV:  10    -0.361513194906E+03    0.12211E-05   -0.14568E-05 21975   0.174E-02
   1 F= -.36151319E+03 E0= -.36151319E+03  d E =0.000000E+00
  in kB      -4.95855    -4.55124    -5.04587     0.02600    -0.01306     0.83612
  largest force 67.8 meV/Å
point 12
DAV:  10    -0.361513234366E+03   -0.70344E-06   -0.87913E-06 22005   0.138E-02
   1 F= -.36151323E+03 E0= -.36151323E+03  d E =0.000000E+00
  in kB      -4.88761    -4.58580    -4.99247     0.02479    -0.05709     1.04602
  largest force 22.3 meV/Å
point 13
DAV:  10    -0.361513137423E+03    0.19277E-06   -0.27054E-06 14355   0.999E-03
   1 F= -.36151314E+03 E0= -.36151314E+03  d E =0.000000E+00
  in kB      -4.90623    -4.65203    -4.96018     0.01342    -0.05437     1.03940
  largest force 53.8 meV/Å
point 14
DAV:   9    -0.361513262072E+03   -0.57372E-06   -0.52944E-06 17865   0.192E-02
   1 F= -.36151326E+03 E0= -.36151326E+03  d E =0.000000E+00
  in kB      -4.94869    -4.62291    -4.98667     0.01730    -0.07238     1.06368
  largest force 15.9 meV/Å
```

The last point's cell, positions and forces are:

```
  volume of cell :      449.55
      direct lattice vectors                 reciprocal lattice vectors
     3.290557945  0.001489145  0.009436792     0.303864933 -0.000223639  0.012203726
     0.002505986  3.367886634 -0.000679428    -0.000104030  0.296920051 -0.010579774
    -1.627888635  1.444647176 40.559853016    -0.000070700  0.000005026  0.024651905

 POSITION                                       TOTAL-FORCE (eV/Angst)
 -----------------------------------------------------------------------------------
      0.34313      3.70964     18.58647        -0.000322      0.000266     -0.000222
      0.06061      3.73377     23.08234        -0.000424      0.000277      0.000290
      1.85478      2.05549     20.29842        -0.001118      0.001456     -0.001397
      0.71285      3.36092     18.04348        -0.000220     -0.000052      0.000452
      1.90577      1.69030     25.34968        -0.000294     -0.001511      0.002086
      1.58422      2.07751     24.80232        -0.000952      0.001740     -0.000992
      1.24348      1.83235      1.66518         0.000543      0.000120      0.000068
     -0.40208      3.27399     40.10971        -0.000407     -0.000046     -0.000050
     -0.43678      1.58883     36.97424        -0.001176     -0.000040      0.000397
      1.21009      1.58839     35.31208        -0.001590     -0.000098     -0.000049
     -0.43534      3.27188     35.24246        -0.000009     -0.000029      0.000042
      1.21932      3.27311     33.74382        -0.000594     -0.000074     -0.000249
      1.21282      1.59155     40.11329        -0.001100     -0.000034      0.000273
      2.90288      0.14813      1.54053         0.002815     -0.000122     -0.003262
     -0.44185      3.27270     38.17504        -0.002116     -0.000047     -0.000407
      1.20796      1.58904     38.16370        -0.000186      0.000069      0.000812
      2.46596      1.67875     16.37733         0.001054     -0.001898      0.001860
      2.19221      1.67084     20.83791         0.000421     -0.001297      0.002109
      0.11664      3.39740     27.02475        -0.001767      0.000314      0.001997
     -0.17522      3.76058     27.60456         0.000231      0.000037     -0.000581
     -0.80416      3.28127     31.84511        -0.000234     -0.000447     -0.000792
      1.40906      2.06786     29.23843         0.002949     -0.004841      0.014814
      0.43135      3.36670     22.55237        -0.000436     -0.000014      0.000446
      0.95612      3.41047     13.55961         0.000680     -0.000321     -0.000830
      1.21898      1.58758     32.37768         0.000481      0.000072     -0.001631
      2.91184      0.15233      3.46914         0.002658     -0.000243      0.000760
     -0.03769      3.27764     31.84545        -0.001470      0.000424      0.000762
      1.40225      1.79692     29.93327        -0.003310      0.005108     -0.014054
      0.66837      3.66547     14.19812        -0.000320      0.000378      0.000397
      2.15824      2.02365     15.79475        -0.001220      0.002036     -0.002355
      1.27982      0.14911      2.56358         0.006676     -0.000964     -0.002509
     -0.43896      1.58878     39.09669        -0.003492     -0.000054     -0.000863
      2.87314      1.83156      0.55025        -0.001363     -0.000135      0.004768
     -0.43111      1.58545     33.73305        -0.003879     -0.000010      0.002893
      1.20405      3.27231     36.70872         0.000840     -0.000171     -0.002310
      0.31479      1.83615      5.01728         0.002181     -0.000026     -0.001818
     -0.01201      1.83700     10.46524         0.004477      0.000091     -0.001592
      1.66975      3.52412      7.98742         0.001992      0.000086      0.000739
 -----------------------------------------------------------------------------------
    total drift:                                0.017284     -0.001656     -0.006172
```

Step 2:

```
point 1
DAV:  30    -0.361364515929E+03    0.12101E-05   -0.17252E-05 19470   0.134E-02
   1 F= -.36136452E+03 E0= -.36136452E+03  d E =0.000000E+00
  in kB      -4.90763    -4.80383    -4.11045     0.47976    -3.10223    18.82378
  largest force 504.0 meV/Å
point 2
DAV:  12    -0.361477129401E+03   -0.74551E-06   -0.16285E-05 24375   0.281E-02
   1 F= -.36147713E+03 E0= -.36147713E+03  d E =0.000000E+00
  in kB      -4.36060    -4.61466    -3.80055    -0.03201    -0.01512     5.39379
  largest force 79.8 meV/Å
point 3
DAV:  13    -0.361486974276E+03    0.12359E-05   -0.10854E-06 13425   0.129E-02
   1 F= -.36148697E+03 E0= -.36148697E+03  d E =0.000000E+00
  in kB      -4.64905    -4.78220    -5.00838    -0.03633     0.21637     3.18876
  largest force 145.2 meV/Å
point 4
DAV:  18    -0.361489694991E+03    0.75841E-06   -0.20791E-06 17310   0.726E-03
   1 F= -.36148969E+03 E0= -.36148969E+03  d E =0.000000E+00
  in kB      -5.13185    -4.45966    -4.92592     0.10989    -0.17908     1.78251
  largest force 165.3 meV/Å
point 5
DAV:  11    -0.361492738290E+03    0.53853E-06   -0.18898E-05 26220   0.241E-02
   1 F= -.36149274E+03 E0= -.36149274E+03  d E =0.000000E+00
  in kB      -5.25684    -4.49348    -5.18551     0.03802    -0.04604     1.31769
  largest force 104.2 meV/Å
point 6
DAV:  21    -0.361495279846E+03   -0.13253E-06   -0.52511E-06 17205   0.596E-03
   1 F= -.36149528E+03 E0= -.36149528E+03  d E =0.000000E+00
  in kB      -5.18052    -4.68688    -4.91075    -0.01677    -0.08306     1.14470
  largest force 51.1 meV/Å
point 7
DAV:  18    -0.361497139454E+03    0.16847E-05   -0.21511E-06 17235   0.857E-03
   1 F= -.36149714E+03 E0= -.36149714E+03  d E =0.000000E+00
  in kB      -4.91033    -4.56823    -5.38452    -0.05514     0.06748     1.34176
  largest force 160.3 meV/Å
point 8
DAV:  14    -0.361498489594E+03    0.13179E-05   -0.10850E-06 12720   0.104E-02
   1 F= -.36149849E+03 E0= -.36149849E+03  d E =0.000000E+00
  in kB      -4.45054    -4.58399    -4.60331     0.02751    -0.17255     1.17448
  largest force 172.9 meV/Å
point 9
DAV:  11    -0.361500295908E+03   -0.21715E-06   -0.25318E-06 13710   0.221E-02
   1 F= -.36150030E+03 E0= -.36150030E+03  d E =0.000000E+00
  in kB      -4.68074    -4.67435    -5.14926     0.02849    -0.00240     0.94508
  largest force 110.0 meV/Å
point 10
DAV:  11    -0.361501026452E+03    0.54745E-06   -0.29706E-06 18420   0.213E-02
   1 F= -.36150103E+03 E0= -.36150103E+03  d E =0.000000E+00
  in kB      -5.00291    -4.57909    -4.91053     0.03720    -0.01774     0.40227
  largest force 56.8 meV/Å
point 11
DAV:  11    -0.361501579202E+03    0.12015E-05   -0.18375E-06 14565   0.148E-02
   1 F= -.36150158E+03 E0= -.36150158E+03  d E =0.000000E+00
  in kB      -5.03567    -4.56420    -5.01360     0.02183    -0.05074     0.30830
  largest force 45.3 meV/Å
point 12
DAV:  19    -0.361502322857E+03    0.30383E-06   -0.24710E-06 17235   0.582E-03
   1 F= -.36150232E+03 E0= -.36150232E+03  d E =0.000000E+00
  in kB      -5.04125    -4.47958    -5.10783     0.01722    -0.11571     0.18345
  largest force 33.8 meV/Å
point 13
DAV:  11    -0.361503902480E+03   -0.14203E-05   -0.61709E-06 21435   0.186E-02
   1 F= -.36150390E+03 E0= -.36150390E+03  d E =0.000000E+00
  in kB      -4.77434    -4.41594    -5.23694    -0.01762    -0.03570     0.36308
  largest force 45.3 meV/Å
point 14
DAV:  11    -0.361505561032E+03   -0.17496E-05   -0.38751E-06 18975   0.137E-02
   1 F= -.36150556E+03 E0= -.36150556E+03  d E =0.000000E+00
  in kB      -4.73055    -4.74211    -5.54797     0.04374    -0.03859     0.43749
  largest force 92.4 meV/Å
point 15
DAV:  11    -0.361507178345E+03   -0.37177E-07   -0.67609E-06 18885   0.179E-02
   1 F= -.36150718E+03 E0= -.36150718E+03  d E =0.000000E+00
  in kB      -4.81526    -4.91126    -4.74957     0.11964    -0.06795     0.29009
  largest force 67.1 meV/Å
point 16
DAV:  11    -0.361508553764E+03   -0.13356E-05   -0.54454E-06 19785   0.216E-02
   1 F= -.36150855E+03 E0= -.36150855E+03  d E =0.000000E+00
  in kB      -4.84848    -4.57813    -4.63736     0.04877    -0.04014     0.05203
  largest force 46.1 meV/Å
point 17
DAV:  11    -0.361509456843E+03   -0.16564E-05   -0.36124E-06 18150   0.175E-02
   1 F= -.36150946E+03 E0= -.36150946E+03  d E =0.000000E+00
  in kB      -5.00430    -4.58820    -5.19583     0.03315    -0.21464     0.19149
  largest force 104.5 meV/Å
point 18
DAV:  11    -0.361510537109E+03   -0.13056E-05   -0.33188E-06 17145   0.154E-02
   1 F= -.36151054E+03 E0= -.36151054E+03  d E =0.000000E+00
  in kB      -5.05067    -4.50680    -5.10057    -0.02198    -0.11134     0.19850
  largest force 30.1 meV/Å
```

The last point's cell, positions and forces are:

```
  volume of cell :      455.76
      direct lattice vectors                 reciprocal lattice vectors
     3.291100163  0.000959635  0.009447369     0.303769346 -0.000275108  0.028041470
     0.001968952  3.367930914  0.011712525    -0.000053497  0.296958325 -0.011527757
    -3.793707654  1.595275494 41.112357935    -0.000069789 -0.000084537  0.024320427

 POSITION                                       TOTAL-FORCE (eV/Angst)
 -----------------------------------------------------------------------------------
     -0.91922      3.81784     18.65748         0.000579     -0.002341     -0.001529
     -1.14165      3.79799     23.40454        -0.003781      0.003511      0.004028
      0.69148      2.15299     20.49860        -0.005660      0.002832     -0.005126
     -0.57939      3.41899     18.12962        -0.004216      0.001739      0.003568
      0.53698      1.68539     25.79314         0.002073     -0.003628      0.005488
      0.30401      2.13630     25.25009        -0.003581      0.004654     -0.006629
      1.49526      1.83628      1.68215         0.000889      0.000064     -0.006457
     -2.32006      3.43719     40.67916        -0.000809     -0.000027     -0.006482
     -2.36192      1.76358     37.53766        -0.002026      0.000167     -0.005328
     -0.71678      1.76948     35.87360        -0.002649     -0.000579     -0.000942
     -2.36370      3.45339     35.80984         0.005577     -0.000461      0.002315
     -0.70996      3.45968     34.31311        -0.000005     -0.000727      0.000655
     -0.70943      1.75412     40.67563        -0.001639      0.000155     -0.003967
     -0.13092      0.15171      1.53884         0.006573     -0.000251      0.004047
     -2.36954      3.44315     38.74297         0.003488      0.000420     -0.000805
     -0.71632      1.75925     38.72546        -0.000248      0.000937     -0.000038
      0.99291      1.73924     16.37221         0.006006     -0.007951      0.013109
      0.99223      1.72091     21.02345         0.002142     -0.003422      0.004915
     -1.37917      3.39839     27.56680         0.007674     -0.015466     -0.022486
     -1.60947      3.79972     28.14790        -0.006093      0.015272      0.020254
     -2.73432      3.47255     32.42522        -0.002699     -0.001162     -0.000702
      0.00628      2.05655     29.82233        -0.012235     -0.007041      0.025011
     -0.78660      3.40050     22.88627         0.001833     -0.003250     -0.005395
     -0.85588      3.41977     13.50127        -0.005856      0.009549      0.018826
     -0.71053      1.77918     32.93670         0.003704      0.001232      0.000032
     -0.11731      0.14624      3.47230        -0.006410      0.001483     -0.007148
     -1.96782      3.46972     32.42527         0.006387      0.000639     -0.001451
     -0.28580      1.87612     30.48473         0.014998      0.006266     -0.025345
     -1.04131      3.74346     14.14736         0.004105     -0.009987     -0.014322
      0.66411      2.10959     15.81789        -0.008552      0.007340     -0.013830
      1.54122      0.14961      2.57186         0.000262     -0.000772      0.018362
     -2.36330      1.75599     39.65833         0.005938     -0.001047      0.001688
      3.12162      1.83973      0.56640         0.001874     -0.000401     -0.000054
     -2.35963      1.77287     34.29513        -0.004321      0.001524      0.000246
     -0.72173      3.44833     37.27582        -0.009446     -0.000568      0.009243
      0.59404      1.82663      5.03340         0.005203      0.000673     -0.005075
      0.34345      1.81549     10.47277         0.005255      0.000646     -0.003593
      2.03086      3.51130      7.99937        -0.004333     -0.000023      0.004916
 -----------------------------------------------------------------------------------
    total drift:                               -0.008065     -0.001086     -0.002724
```

The table follows the longest of each kind of bond that the unstrained crystal has, which are the contacts within 1.2 times an atom's nearest distance and under 1 Å longer than the sum of the covalent radii, or else under 1.1 times that sum, counting only a cation's distances to anions. Together, the steps are:

| strain (%) | stress (GPa) | energy (meV/atom) | volume (Å³/atom) | space group | longest Pb–H (Å) | longest Ti–H (Å) | longest Y–H (Å) |
| --- | --- | --- | --- | --- | --- | --- | --- |
| 0.00 | 0.004 | 0.00 | 11.721 | P1 | 2.403 | 2.124 | 2.553 |
| 5.33 | 0.106 | 0.23 | 11.830 | P1 | 2.397 | 2.122 | 2.554 |
| 10.72 | 0.020 | 0.30 | 11.994 | P1 | 2.401 | 2.121 | 2.547 |

In the relaxed steps the other five stresses stay within 0.021 GPa of the unstrained cell's. The first step's rise in stress over its strain is 1.9 GPa, where the elastic tensor, calculated separately, gives 2.1 for a very small one. The work of a step is the mean of stress times volume at its two ends, times its logarithmic strain, summed over the components. Up to step 1 that comes to 0.2 meV per atom, against a rise in energy of 0.2.

The highest stress is 0.11 GPa, at step 1, so the peak lies at a strain between 0.0 and 10.7%. If the curve bends downwards, no step rises by more than the one before it, so the peak is at most 2 × 0.106 − 0.004 = 0.21 GPa. The strength is then 0.11 to 0.21 GPa. At step 2 the bond that has stretched most in proportion, which need not be the longest, is Y–H, from 2.35 Å at rest to 2.35.

### All the loads

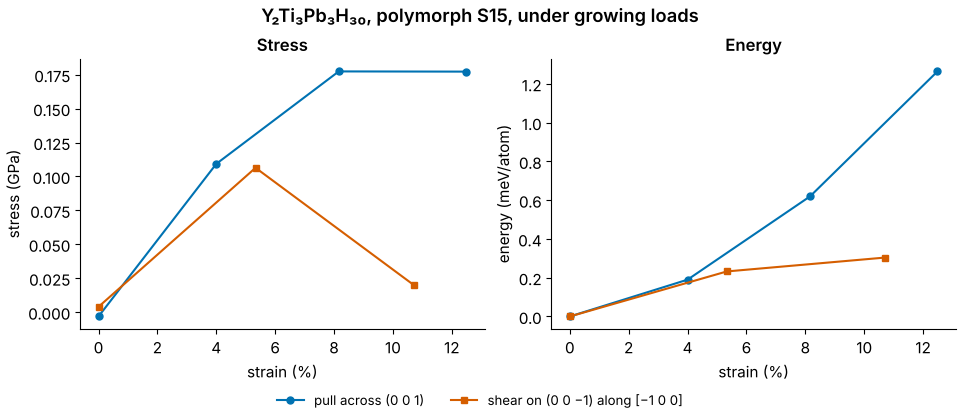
The stress (left) and the energy (right) of polymorph S15 along each load, with the other strains and the atoms relaxed at every step. A curve's peak, which lies near its highest point, is its ideal strength.

In the shear on (0 0 −1) along [−1 0 0], step 2 stopped short of the limits, with a force of 30 meV/Å. These strengths are for a perfect crystal at 0 K, with its symmetry kept, and along these loads alone. The weakest direction may be another, and vibrations and flaws would lower them all. Their ranges come from the steps' size alone, and leave out the k-mesh and the functional's error.

## Vibrations at the zone centre, in DFT: polymorph S15 of Y2Ti3Pb3H30

### The relaxed cell

Frequencies are curvatures of the energy at its minimum, and a low one moves a lot with a small error in the structure. So the cell and the atoms were relaxed again with the settings that give the forces: r²SCAN+rVV10 in our DFT code, with projector-augmented waves up to 500 eV and a mesh of 11×11×1 k-points through Γ. All the runs here are without spin polarisation or spin–orbit coupling, so what follows holds for the unpolarised crystal only. Our DFT code's steps follow, between which the energy can also shift slightly as the basis follows the cell. The aim was forces under 0.004 eV/Å and stresses under 0.01 GPa.

| Step | Energy above the lowest (meV/atom) | Largest force component (eV/Å) | Pressure (GPa) |
| --- | --- | --- | --- |
| 1 | 0.152 | 0.0725 | -0.048 |
| 2 | 0.087 | 0.0213 | -0.009 |
| 3 | 0.074 | 0.0464 | -0.021 |
| 4 | 0.018 | 0.0157 | -0.018 |
| 5 | 0.007 | 0.0087 | 0.005 |
| 6 | 0.005 | 0.0022 | -0.001 |
| 7 | 0.004 | 0.0018 | -0.003 |
| 8 | 0.002 | 0.0023 | 0.003 |
| 9 | 0.000 | 0.0015 | 0.001 |
| 10 | 0.000 | 0.0005 | 0.000 |
| 11 | 0.000 | 0.0003 | 0.000 |

The volume went from 11.727 to 11.682 Å³ per atom. The total energy at rest is -1354.3439 eV per atom, which compares only with runs of the same build and settings. The space group is P1 and the point group 1. The primitive cell that it returned, averaged over that symmetry, has these vectors, as rows in Å. They fix the Cartesian axes x, y and z of every tensor below:

```
 3.2907   0.0007   0.0048
 0.0017   3.3650  -0.0108
 0.4613   1.3241  40.0846
```

| Atom | Fractional coordinates in the primitive cell |
| --- | --- |
| H1 | 0.33450 0.91881 0.45846 |
| H2 | 0.31831 0.88344 0.56937 |
| H3 | 0.82525 0.40743 0.50023 |
| H4 | 0.44660 0.82249 0.44467 |
| H5 | 0.90913 0.25254 0.62494 |
| H6 | 0.81298 0.37098 0.61124 |
| H7 | 0.33626 0.51994 0.04196 |
| H8 | 0.33795 0.53859 0.98916 |
| H9 | 0.33846 0.06646 0.91103 |
| H10 | 0.84348 0.08111 0.86940 |
| H11 | 0.34367 0.58181 0.86777 |
| H12 | 0.85037 0.59538 0.83038 |
| H13 | 0.83018 0.03866 0.98911 |
| H14 | 0.84065 0.02102 0.03877 |
| H15 | 0.33305 0.55573 0.94086 |
| H16 | 0.83487 0.05582 0.94047 |
| H17 | 0.94813 0.34339 0.40415 |
| H18 | 0.93299 0.29633 0.51375 |
| H19 | 0.39622 0.73693 0.66573 |
| H20 | 0.31512 0.84684 0.68017 |
| H21 | 0.23991 0.61558 0.78323 |
| H22 | 0.82911 0.32686 0.71877 |
| H23 | 0.42704 0.77838 0.55587 |
| H24 | 0.44474 0.88304 0.33493 |
| H25 | 0.85471 0.10716 0.79611 |
| H26 | 0.83708 0.00430 0.08679 |
| H27 | 0.47273 0.61484 0.78320 |
| H28 | 0.85382 0.22446 0.73534 |
| H29 | 0.36424 0.94131 0.35154 |
| H30 | 0.84772 0.43902 0.38948 |
| Ti1 | 0.34341 0.01194 0.06451 |
| Ti2 | 0.33175 0.04753 0.96375 |
| Ti3 | 0.83540 0.52982 0.01402 |
| Y1 | 0.34912 0.09454 0.83005 |
| Y2 | 0.83776 0.56868 0.90410 |
| Pb1 | 0.03499 0.49055 0.12569 |
| Pb2 | 0.94524 0.44110 0.26145 |
| Pb3 | 0.46141 0.96350 0.19939 |

On the 11×11×1 k-mesh, r²SCAN+rVV10 gives this structure no gap. The levels are filled as a metal's, with a Gaussian smearing of 0.1 eV, and the frequencies can depend on both that width and the mesh. The response to an electric field wasn't calculated, as that is done here only for gaps above 0.3 eV.

### Displaced cells and force constants

Each atom that symmetry doesn't relate to an earlier one was moved by 0.015 Å, in as many directions as its site's symmetry needs, and in both senses unless symmetry turns one into the other. That takes 228 cells, where there would be 228 without symmetry. Our DFT code returned these energies in eV (at zero smearing) and forces along x, y and z in eV/Å, with the shifts in Å:

```
at rest; energy -51465.068743
H1 0.00001 0.00002 -0.00005
H2 0.00005 -0.00002 -0.00005
H3 0.00005 0.00006 0.00002
H4 -0.00002 -0.00005 0.00003
H5 -0.00005 0.00000 -0.00001
H6 0.00006 -0.00002 0.00002
H7 0.00005 -0.00001 0.00000
H8 0.00002 0.00000 0.00004
H9 -0.00001 -0.00001 -0.00005
H10 0.00001 0.00001 -0.00007
H11 0.00000 -0.00001 -0.00006
H12 -0.00002 -0.00006 -0.00009
H13 0.00000 0.00000 0.00003
H14 0.00011 -0.00002 -0.00005
H15 -0.00003 0.00000 0.00002
H16 -0.00004 0.00001 -0.00001
H17 -0.00004 0.00001 -0.00004
H18 0.00002 -0.00002 0.00000
H19 -0.00015 0.00009 0.00002
H20 0.00013 -0.00008 -0.00001
H21 -0.00001 -0.00003 -0.00012
H22 0.00012 0.00015 -0.00031
H23 -0.00006 0.00002 0.00006
H24 0.00005 -0.00001 -0.00009
H25 0.00001 0.00003 -0.00012
H26 -0.00002 -0.00008 -0.00002
H27 0.00007 0.00003 0.00009
H28 -0.00008 -0.00009 0.00034
H29 -0.00003 0.00002 0.00005
H30 -0.00002 -0.00004 0.00001
Ti1 -0.00014 -0.00001 0.00000
Ti2 -0.00001 -0.00009 -0.00008
Ti3 0.00009 0.00021 0.00011
Y1 -0.00003 -0.00001 0.00026
Y2 -0.00001 0.00002 0.00002
Pb1 -0.00004 -0.00003 0.00006
Pb2 0.00004 0.00003 -0.00002
Pb3 -0.00006 -0.00001 0.00005

H1 moved by 0.01500 0.00000 0.00002; energy -51465.067793
H1 -0.12588 0.12294 0.19786
H2 0.00007 -0.00003 -0.00007
H3 0.00072 0.00005 0.00020
H4 0.12512 -0.12302 -0.19788
H5 -0.00006 0.00001 -0.00001
H6 0.00006 -0.00002 0.00003
H7 0.00005 -0.00001 0.00000
H8 0.00002 0.00000 0.00004
H9 -0.00001 -0.00001 -0.00005
H10 0.00001 0.00001 -0.00007
H11 0.00000 -0.00001 -0.00006
H12 -0.00002 -0.00006 -0.00008
H13 0.00000 0.00000 0.00003
H14 0.00011 -0.00002 -0.00005
H15 -0.00003 0.00000 0.00002
H16 -0.00004 0.00001 -0.00001
H17 -0.00023 0.00007 -0.00021
H18 -0.00018 0.00006 -0.00024
H19 -0.00015 0.00009 0.00003
H20 0.00013 -0.00008 -0.00001
H21 -0.00001 -0.00003 -0.00012
H22 0.00012 0.00015 -0.00031
H23 -0.00006 0.00003 0.00012
H24 0.00004 0.00000 -0.00006
H25 0.00001 0.00003 -0.00011
H26 -0.00002 -0.00008 -0.00002
H27 0.00007 0.00003 0.00009
H28 -0.00008 -0.00009 0.00034
H29 -0.00002 0.00001 -0.00002
H30 0.00044 -0.00012 0.00025
Ti1 -0.00014 -0.00001 0.00000
Ti2 -0.00001 -0.00009 -0.00008
Ti3 0.00009 0.00021 0.00011
Y1 -0.00003 -0.00001 0.00024
Y2 -0.00001 0.00002 0.00002
Pb1 -0.00004 -0.00003 0.00006
Pb2 0.00004 0.00003 -0.00004
Pb3 -0.00006 -0.00001 0.00005

H1 moved by -0.01500 0.00000 -0.00002; energy -51465.067761
H1 0.13213 -0.11871 -0.19122
H2 0.00004 -0.00001 -0.00003
H3 -0.00063 0.00007 -0.00015
H4 -0.13137 0.11874 0.19120
H5 -0.00005 0.00000 0.00000
H6 0.00005 -0.00001 0.00001
H7 0.00005 -0.00001 0.00000
H8 0.00002 0.00000 0.00004
H9 -0.00001 -0.00001 -0.00006
H10 0.00001 0.00001 -0.00007
H11 0.00000 -0.00001 -0.00006
H12 -0.00002 -0.00006 -0.00009
H13 0.00000 0.00000 0.00003
H14 0.00011 -0.00002 -0.00005
H15 -0.00003 0.00000 0.00002
H16 -0.00004 0.00001 -0.00001
H17 0.00015 -0.00005 0.00013
H18 0.00021 -0.00011 0.00024
H19 -0.00015 0.00009 0.00002
H20 0.00013 -0.00008 -0.00001
H21 -0.00001 -0.00003 -0.00012
H22 0.00012 0.00015 -0.00031
H23 -0.00005 0.00001 0.00001
H24 0.00006 -0.00002 -0.00011
H25 0.00001 0.00003 -0.00013
H26 -0.00002 -0.00008 -0.00002
H27 0.00007 0.00003 0.00009
H28 -0.00008 -0.00009 0.00035
H29 -0.00005 0.00003 0.00011
H30 -0.00048 0.00003 -0.00024
Ti1 -0.00014 -0.00001 0.00000
Ti2 -0.00001 -0.00009 -0.00008
Ti3 0.00009 0.00021 0.00011
Y1 -0.00003 -0.00001 0.00027
Y2 -0.00001 0.00002 0.00002
Pb1 -0.00004 -0.00003 0.00006
Pb2 0.00004 0.00003 -0.00001
Pb3 -0.00006 -0.00001 0.00005

H1 moved by 0.00001 0.01500 -0.00005; energy -51465.067869
H1 0.11877 -0.11825 -0.18067
H2 0.00004 0.00000 -0.00003
H3 0.00004 0.00074 -0.00014
H4 -0.11883 0.11744 0.18065
H5 -0.00005 0.00000 0.00000
H6 0.00005 -0.00001 0.00001
H7 0.00005 -0.00001 0.00000
H8 0.00002 0.00000 0.00004
H9 -0.00001 -0.00001 -0.00005
H10 0.00001 0.00001 -0.00007
H11 0.00000 -0.00001 -0.00006
H12 -0.00002 -0.00006 -0.00009
H13 0.00000 0.00000 0.00003
H14 0.00011 -0.00002 -0.00005
H15 -0.00003 0.00000 0.00002
H16 -0.00004 0.00001 -0.00001
H17 0.00003 -0.00017 0.00011
H18 0.00010 -0.00021 0.00023
H19 -0.00015 0.00009 0.00002
H20 0.00013 -0.00008 -0.00001
H21 -0.00001 -0.00003 -0.00012
H22 0.00012 0.00015 -0.00031
H23 -0.00005 0.00002 0.00001
H24 0.00006 -0.00002 -0.00011
H25 0.00001 0.00003 -0.00013
H26 -0.00002 -0.00008 -0.00002
H27 0.00007 0.00003 0.00010
H28 -0.00008 -0.00009 0.00035
H29 -0.00004 0.00003 0.00011
H30 -0.00011 0.00041 -0.00023
Ti1 -0.00014 0.00000 0.00000
Ti2 -0.00001 -0.00009 -0.00008
Ti3 0.00009 0.00021 0.00011
Y1 -0.00003 -0.00001 0.00027
Y2 -0.00001 0.00002 0.00002
Pb1 -0.00004 -0.00003 0.00006
Pb2 0.00004 0.00003 -0.00001
Pb3 -0.00006 -0.00001 0.00005

H1 moved by -0.00001 -0.01500 0.00005; energy -51465.067903
H1 -0.12207 0.11140 0.18564
H2 0.00006 -0.00004 -0.00007
H3 0.00005 -0.00061 0.00020
H4 0.12212 -0.11067 -0.18567
H5 -0.00006 0.00001 -0.00001
H6 0.00006 -0.00002 0.00002
H7 0.00005 -0.00001 0.00000
H8 0.00002 0.00000 0.00004
H9 -0.00001 -0.00001 -0.00005
H10 0.00001 0.00001 -0.00007
H11 0.00000 -0.00001 -0.00006
H12 -0.00002 -0.00006 -0.00008
H13 0.00000 0.00000 0.00003
H14 0.00011 -0.00002 -0.00005
H15 -0.00003 0.00000 0.00002
H16 -0.00004 0.00001 -0.00001
H17 -0.00011 0.00019 -0.00019
H18 -0.00006 0.00017 -0.00023
H19 -0.00015 0.00009 0.00002
H20 0.00013 -0.00008 -0.00001
H21 -0.00001 -0.00003 -0.00012
H22 0.00012 0.00015 -0.00031
H23 -0.00006 0.00003 0.00011
H24 0.00004 0.00000 -0.00006
H25 0.00001 0.00003 -0.00010
H26 -0.00002 -0.00008 -0.00002
H27 0.00007 0.00003 0.00009
H28 -0.00008 -0.00009 0.00034
H29 -0.00003 0.00000 -0.00001
H30 0.00006 -0.00049 0.00024
Ti1 -0.00014 -0.00001 0.00000
Ti2 -0.00001 -0.00009 -0.00008
Ti3 0.00009 0.00021 0.00011
Y1 -0.00003 -0.00001 0.00024
Y2 -0.00001 0.00002 0.00002
Pb1 -0.00004 -0.00003 0.00006
Pb2 0.00004 0.00003 -0.00004
Pb3 -0.00006 -0.00001 0.00005

H1 moved by 0.00017 0.00050 0.01499; energy -51465.066473
H1 0.18868 -0.17860 -0.29715
H2 0.00001 0.00003 -0.00003
H3 -0.00013 0.00026 -0.00050
H4 -0.18870 0.17855 0.29608
H5 -0.00004 -0.00001 0.00000
H6 0.00005 -0.00001 0.00000
H7 0.00005 -0.00001 0.00000
H8 0.00002 0.00000 0.00004
H9 -0.00001 -0.00001 -0.00005
H10 0.00001 0.00001 -0.00007
H11 0.00000 -0.00001 -0.00006
H12 -0.00002 -0.00006 -0.00008
H13 0.00000 0.00000 0.00003
H14 0.00011 -0.00002 -0.00005
H15 -0.00003 0.00000 0.00002
H16 -0.00004 0.00001 -0.00001
H17 0.00020 -0.00022 0.00114
H18 0.00019 -0.00019 0.00111
H19 -0.00015 0.00009 0.00001
H20 0.00013 -0.00007 0.00000
H21 -0.00001 -0.00003 -0.00012
H22 0.00012 0.00015 -0.00031
H23 0.00000 -0.00004 -0.00005
H24 0.00007 -0.00002 -0.00010
H25 0.00001 0.00003 -0.00010
H26 -0.00002 -0.00008 -0.00002
H27 0.00007 0.00003 0.00009
H28 -0.00008 -0.00009 0.00034
H29 -0.00005 0.00004 0.00007
H30 -0.00024 0.00017 -0.00063
Ti1 -0.00014 -0.00001 0.00000
Ti2 -0.00001 -0.00009 -0.00008
Ti3 0.00009 0.00021 0.00011
Y1 -0.00003 -0.00001 0.00024
Y2 -0.00001 0.00002 0.00002
Pb1 -0.00004 -0.00003 0.00006
Pb2 0.00004 0.00003 -0.00001
Pb3 -0.00006 -0.00001 0.00005

H1 moved by -0.00017 -0.00050 -0.01499; energy -51465.066419
H1 -0.20673 0.19500 0.30784
H2 0.00010 -0.00007 -0.00007
H3 0.00023 -0.00014 0.00054
H4 0.20674 -0.19501 -0.30683
H5 -0.00006 0.00001 -0.00002
H6 0.00006 -0.00002 0.00004
H7 0.00005 -0.00001 0.00000
H8 0.00002 0.00000 0.00004
H9 -0.00001 -0.00001 -0.00006
H10 0.00001 0.00001 -0.00008
H11 0.00000 -0.00001 -0.00006
H12 -0.00002 -0.00006 -0.00009
H13 0.00000 0.00000 0.00003
H14 0.00011 -0.00002 -0.00005
H15 -0.00003 0.00000 0.00002
H16 -0.00004 0.00001 -0.00001
H17 -0.00028 0.00025 -0.00122
H18 -0.00015 0.00014 -0.00108
H19 -0.00015 0.00009 0.00003
H20 0.00014 -0.00008 -0.00001
H21 0.00000 -0.00003 -0.00012
H22 0.00012 0.00015 -0.00031
H23 -0.00011 0.00008 0.00017
H24 0.00004 0.00000 -0.00007
H25 0.00001 0.00003 -0.00013
H26 -0.00002 -0.00008 -0.00002
H27 0.00006 0.00003 0.00010
H28 -0.00008 -0.00009 0.00034
H29 -0.00001 0.00000 0.00002
H30 0.00020 -0.00026 0.00065
Ti1 -0.00014 -0.00001 0.00000
Ti2 -0.00001 -0.00009 -0.00008
Ti3 0.00009 0.00021 0.00011
Y1 -0.00003 -0.00001 0.00028
Y2 -0.00001 0.00002 0.00002
Pb1 -0.00004 -0.00003 0.00006
Pb2 0.00004 0.00003 -0.00003
Pb3 -0.00006 -0.00001 0.00004

H2 moved by 0.01500 0.00000 0.00002; energy -51465.067852
H1 0.00003 0.00001 -0.00010
H2 -0.11800 0.12908 0.18749
H3 0.00047 -0.00003 0.00023
H4 -0.00003 -0.00004 0.00005
H5 -0.00021 0.00009 -0.00024
H6 0.00068 -0.00003 0.00018
H7 0.00005 -0.00001 0.00000
H8 0.00002 0.00000 0.00004
H9 -0.00001 -0.00001 -0.00005
H10 0.00001 0.00001 -0.00007
H11 0.00000 -0.00001 -0.00006
H12 -0.00002 -0.00006 -0.00008
H13 0.00000 0.00000 0.00003
H14 0.00011 -0.00002 -0.00005
H15 -0.00003 0.00000 0.00002
H16 -0.00004 0.00001 -0.00001
H17 -0.00005 0.00002 -0.00004
H18 -0.00016 0.00006 -0.00017
H19 -0.00016 0.00010 0.00008
H20 0.00015 -0.00009 -0.00003
H21 0.00000 -0.00003 -0.00012
H22 0.00012 0.00014 -0.00030
H23 0.11729 -0.12915 -0.18745
H24 0.00005 -0.00001 -0.00009
H25 0.00001 0.00003 -0.00010
H26 -0.00002 -0.00008 -0.00002
H27 0.00006 0.00003 0.00010
H28 -0.00008 -0.00009 0.00034
H29 -0.00003 0.00002 0.00005
H30 -0.00002 -0.00005 0.00002
Ti1 -0.00014 -0.00001 0.00000
Ti2 -0.00001 -0.00009 -0.00008
Ti3 0.00009 0.00021 0.00011
Y1 -0.00003 -0.00001 0.00024
Y2 -0.00001 0.00002 0.00002
Pb1 -0.00004 -0.00003 0.00006
Pb2 0.00004 0.00003 -0.00003
Pb3 -0.00006 -0.00001 0.00005

H2 moved by -0.01500 0.00000 -0.00002; energy -51465.067817
H1 0.00000 0.00003 0.00000
H2 0.12471 -0.12518 -0.18185
H3 -0.00038 0.00015 -0.00019
H4 -0.00001 -0.00006 0.00001
H5 0.00011 -0.00010 0.00023
H6 -0.00057 0.00001 -0.00014
H7 0.00005 -0.00001 0.00000
H8 0.00002 0.00000 0.00004
H9 -0.00001 -0.00001 -0.00006
H10 0.00001 0.00001 -0.00007
H11 0.00000 -0.00001 -0.00006
H12 -0.00002 -0.00006 -0.00009
H13 0.00000 0.00000 0.00003
H14 0.00011 -0.00002 -0.00005
H15 -0.00003 0.00000 0.00002
H16 -0.00004 0.00001 -0.00001
H17 -0.00004 0.00001 -0.00003
H18 0.00020 -0.00010 0.00016
H19 -0.00015 0.00008 -0.00004
H20 0.00012 -0.00006 0.00001
H21 -0.00001 -0.00003 -0.00012
H22 0.00011 0.00015 -0.00032
H23 -0.12398 0.12525 0.18184
H24 0.00005 -0.00001 -0.00009
H25 0.00001 0.00003 -0.00013
H26 -0.00002 -0.00008 -0.00002
H27 0.00007 0.00003 0.00009
H28 -0.00008 -0.00010 0.00035
H29 -0.00004 0.00002 0.00005
H30 -0.00002 -0.00004 0.00001
Ti1 -0.00014 -0.00001 0.00000
Ti2 -0.00001 -0.00009 -0.00008
Ti3 0.00009 0.00021 0.00011
Y1 -0.00003 -0.00001 0.00027
Y2 -0.00001 0.00002 0.00002
Pb1 -0.00004 -0.00003 0.00006
Pb2 0.00004 0.00003 -0.00002
Pb3 -0.00006 -0.00001 0.00004

H2 moved by 0.00001 0.01500 -0.00005; energy -51465.067719
H1 0.00000 0.00004 0.00000
H2 0.12450 -0.13810 -0.19105
H3 -0.00005 0.00051 -0.00021
H4 -0.00001 -0.00006 0.00001
H5 0.00003 -0.00022 0.00023
H6 0.00006 0.00071 -0.00016
H7 0.00005 -0.00001 0.00000
H8 0.00002 0.00000 0.00004
H9 -0.00001 -0.00001 -0.00006
H10 0.00001 0.00001 -0.00008
H11 0.00000 -0.00001 -0.00006
H12 -0.00002 -0.00006 -0.00009
H13 0.00000 0.00000 0.00003
H14 0.00011 -0.00002 -0.00005
H15 -0.00003 0.00000 0.00002
H16 -0.00004 0.00001 -0.00001
H17 -0.00004 0.00001 -0.00003
H18 0.00011 -0.00023 0.00017
H19 -0.00015 0.00008 -0.00004
H20 0.00012 -0.00006 0.00002
H21 -0.00001 -0.00003 -0.00012
H22 0.00011 0.00015 -0.00032
H23 -0.12458 0.13734 0.19107
H24 0.00005 -0.00001 -0.00009
H25 0.00001 0.00003 -0.00013
H26 -0.00002 -0.00008 -0.00002
H27 0.00007 0.00003 0.00009
H28 -0.00008 -0.00010 0.00035
H29 -0.00004 0.00002 0.00005
H30 -0.00002 -0.00004 0.00001
Ti1 -0.00014 -0.00001 0.00000
Ti2 -0.00001 -0.00009 -0.00008
Ti3 0.00009 0.00021 0.00011
Y1 -0.00003 -0.00001 0.00028
Y2 -0.00001 0.00002 0.00002
Pb1 -0.00004 -0.00003 0.00006
Pb2 0.00004 0.00003 -0.00002
Pb3 -0.00006 -0.00001 0.00004

H2 moved by -0.00001 -0.01500 0.00005; energy -51465.067749
H1 0.00003 0.00000 -0.00010
H2 -0.12912 0.13215 0.19821
H3 0.00014 -0.00039 0.00024
H4 -0.00003 -0.00004 0.00005
H5 -0.00013 0.00023 -0.00024
H6 0.00005 -0.00073 0.00020
H7 0.00005 -0.00001 0.00000
H8 0.00002 0.00000 0.00004
H9 -0.00001 -0.00001 -0.00005
H10 0.00001 0.00001 -0.00007
H11 0.00000 -0.00001 -0.00006
H12 -0.00002 -0.00006 -0.00008
H13 0.00000 0.00000 0.00003
H14 0.00011 -0.00002 -0.00005
H15 -0.00003 0.00000 0.00002
H16 -0.00004 0.00001 -0.00001
H17 -0.00005 0.00002 -0.00004
H18 -0.00007 0.00019 -0.00018
H19 -0.00016 0.00010 0.00009
H20 0.00014 -0.00010 -0.00003
H21 0.00000 -0.00003 -0.00012
H22 0.00012 0.00014 -0.00030
H23 0.12919 -0.13140 -0.19820
H24 0.00005 -0.00001 -0.00009
H25 0.00001 0.00003 -0.00010
H26 -0.00002 -0.00008 -0.00002
H27 0.00006 0.00003 0.00010
H28 -0.00008 -0.00009 0.00033
H29 -0.00003 0.00002 0.00005
H30 -0.00002 -0.00005 0.00002
Ti1 -0.00014 -0.00001 0.00000
Ti2 -0.00001 -0.00009 -0.00008
Ti3 0.00009 0.00021 0.00011
Y1 -0.00003 -0.00001 0.00024
Y2 -0.00001 0.00002 0.00002
Pb1 -0.00004 -0.00003 0.00006
Pb2 0.00004 0.00003 -0.00003
Pb3 -0.00006 -0.00001 0.00005

H2 moved by 0.00017 0.00050 0.01499; energy -51465.066556
H1 -0.00001 0.00004 -0.00003
H2 0.17981 -0.19036 -0.28581
H3 -0.00017 0.00029 -0.00054
H4 0.00000 -0.00007 0.00002
H5 0.00010 -0.00018 0.00109
H6 -0.00011 0.00020 -0.00050
H7 0.00005 -0.00001 0.00000
H8 0.00002 0.00000 0.00004
H9 -0.00001 -0.00001 -0.00005
H10 0.00001 0.00001 -0.00007
H11 0.00000 -0.00001 -0.00006
H12 -0.00002 -0.00006 -0.00008
H13 0.00000 0.00000 0.00003
H14 0.00011 -0.00002 -0.00005
H15 -0.00003 0.00000 0.00002
H16 -0.00004 0.00001 -0.00001
H17 -0.00004 0.00001 -0.00003
H18 0.00025 -0.00025 0.00107
H19 -0.00011 0.00002 -0.00010
H20 0.00010 -0.00002 0.00002
H21 -0.00001 -0.00003 -0.00012
H22 0.00011 0.00015 -0.00033
H23 -0.17981 0.19034 0.28485
H24 0.00005 -0.00001 -0.00009
H25 0.00001 0.00003 -0.00011
H26 -0.00002 -0.00008 -0.00002
H27 0.00007 0.00003 0.00009
H28 -0.00008 -0.00010 0.00035
H29 -0.00004 0.00002 0.00005
H30 -0.00002 -0.00004 0.00000
Ti1 -0.00014 0.00000 0.00000
Ti2 -0.00001 -0.00009 -0.00008
Ti3 0.00009 0.00021 0.00011
Y1 -0.00003 -0.00001 0.00024
Y2 -0.00001 0.00002 0.00002
Pb1 -0.00004 -0.00003 0.00006
Pb2 0.00004 0.00003 -0.00003
Pb3 -0.00006 -0.00001 0.00005

H2 moved by -0.00017 -0.00050 -0.01499; energy -51465.066510
H1 0.00004 0.00000 -0.00007
H2 -0.19639 0.20722 0.29492
H3 0.00027 -0.00017 0.00059
H4 -0.00004 -0.00003 0.00004
H5 -0.00020 0.00019 -0.00107
H6 0.00022 -0.00023 0.00053
H7 0.00005 -0.00001 0.00000
H8 0.00002 0.00000 0.00004
H9 -0.00001 -0.00001 -0.00006
H10 0.00001 0.00001 -0.00007
H11 0.00000 -0.00001 -0.00006
H12 -0.00002 -0.00007 -0.00009
H13 0.00000 0.00000 0.00003
H14 0.00011 -0.00002 -0.00005
H15 -0.00003 0.00000 0.00002
H16 -0.00004 0.00001 -0.00001
H17 -0.00005 0.00002 -0.00005
H18 -0.00022 0.00021 -0.00107
H19 -0.00020 0.00015 0.00014
H20 0.00017 -0.00013 -0.00003
H21 0.00000 -0.00003 -0.00012
H22 0.00012 0.00014 -0.00029
H23 0.19639 -0.20720 -0.29395
H24 0.00005 -0.00001 -0.00008
H25 0.00001 0.00003 -0.00013
H26 -0.00002 -0.00008 -0.00002
H27 0.00006 0.00003 0.00010
H28 -0.00008 -0.00009 0.00033
H29 -0.00003 0.00002 0.00004
H30 -0.00002 -0.00005 0.00002
Ti1 -0.00014 -0.00001 0.00000
Ti2 -0.00001 -0.00009 -0.00008
Ti3 0.00009 0.00021 0.00011
Y1 -0.00003 -0.00001 0.00028
Y2 -0.00001 0.00002 0.00002
Pb1 -0.00004 -0.00003 0.00006
Pb2 0.00004 0.00003 -0.00002
Pb3 -0.00006 -0.00001 0.00004

H3 moved by 0.01500 0.00000 0.00002; energy -51465.067794
H1 0.00068 0.00002 -0.00024
H2 0.00048 -0.00012 -0.00026
H3 -0.12514 0.12781 -0.19513
H4 -0.00022 0.00003 0.00027
H5 -0.00006 0.00002 -0.00003
H6 0.00007 -0.00003 0.00007
H7 0.00005 -0.00001 0.00000
H8 0.00002 0.00000 0.00004
H9 -0.00001 -0.00001 -0.00006
H10 0.00001 0.00001 -0.00008
H11 0.00000 -0.00001 -0.00007
H12 -0.00002 -0.00006 -0.00009
H13 0.00000 0.00000 0.00003
H14 0.00011 -0.00002 -0.00005
H15 -0.00003 0.00000 0.00002
H16 -0.00004 0.00001 -0.00001
H17 -0.00005 0.00002 -0.00010
H18 0.12450 -0.12785 0.19518
H19 -0.00016 0.00009 0.00003
H20 0.00014 -0.00008 -0.00001
H21 0.00000 -0.00003 -0.00012
H22 0.00012 0.00015 -0.00031
H23 -0.00025 0.00012 0.00021
H24 0.00005 -0.00001 -0.00008
H25 0.00001 0.00003 -0.00014
H26 -0.00002 -0.00008 -0.00002
H27 0.00006 0.00003 0.00010
H28 -0.00008 -0.00009 0.00035
H29 -0.00003 0.00002 0.00003
H30 0.00000 -0.00006 0.00004
Ti1 -0.00014 -0.00001 0.00000
Ti2 -0.00001 -0.00009 -0.00008
Ti3 0.00009 0.00021 0.00011
Y1 -0.00003 -0.00001 0.00029
Y2 -0.00001 0.00002 0.00003
Pb1 -0.00004 -0.00003 0.00006
Pb2 0.00004 0.00003 -0.00002
Pb3 -0.00006 -0.00001 0.00004

H3 moved by -0.01500 0.00000 -0.00002; energy -51465.067762
H1 -0.00067 0.00003 0.00013
H2 -0.00038 0.00008 0.00018
H3 0.13149 -0.12335 0.18858
H4 0.00018 -0.00014 -0.00022
H5 -0.00004 -0.00001 0.00001
H6 0.00004 0.00000 -0.00003
H7 0.00005 -0.00001 0.00000
H8 0.00002 0.00000 0.00004
H9 -0.00001 -0.00001 -0.00005
H10 0.00001 0.00001 -0.00006
H11 0.00000 -0.00001 -0.00006
H12 -0.00002 -0.00006 -0.00008
H13 0.00000 0.00000 0.00003
H14 0.00011 -0.00002 -0.00005
H15 -0.00003 0.00000 0.00002
H16 -0.00004 0.00001 -0.00001
H17 -0.00003 0.00001 0.00003
H18 -0.13070 0.12347 -0.18858
H19 -0.00015 0.00008 0.00001
H20 0.00013 -0.00007 0.00000
H21 -0.00001 -0.00003 -0.00012
H22 0.00012 0.00015 -0.00031
H23 0.00014 -0.00008 -0.00009
H24 0.00006 -0.00001 -0.00009
H25 0.00001 0.00003 -0.00009
H26 -0.00002 -0.00008 -0.00002
H27 0.00007 0.00003 0.00009
H28 -0.00008 -0.00009 0.00034
H29 -0.00004 0.00002 0.00006
H30 -0.00004 -0.00003 -0.00001
Ti1 -0.00014 -0.00001 0.00000
Ti2 -0.00001 -0.00009 -0.00008
Ti3 0.00009 0.00021 0.00011
Y1 -0.00003 -0.00001 0.00022
Y2 -0.00001 0.00002 0.00001
Pb1 -0.00004 -0.00003 0.00006
Pb2 0.00004 0.00003 -0.00002
Pb3 -0.00006 -0.00001 0.00005

H3 moved by 0.00001 0.01500 -0.00005; energy -51465.067783
H1 0.00000 0.00070 0.00013
H2 -0.00004 0.00044 0.00018
H3 0.12382 -0.12845 0.18670
H4 0.00008 -0.00026 -0.00022
H5 -0.00004 -0.00001 0.00001
H6 0.00005 0.00000 -0.00003
H7 0.00005 -0.00001 0.00000
H8 0.00002 0.00000 0.00004
H9 -0.00001 -0.00001 -0.00005
H10 0.00001 0.00001 -0.00006
H11 0.00000 -0.00001 -0.00006
H12 -0.00002 -0.00006 -0.00008
H13 0.00000 0.00000 0.00003
H14 0.00011 -0.00002 -0.00005
H15 -0.00003 0.00000 0.00002
H16 -0.00004 0.00001 -0.00001
H17 -0.00003 0.00001 0.00003
H18 -0.12383 0.12776 -0.18669
H19 -0.00015 0.00008 0.00001
H20 0.00013 -0.00007 0.00000
H21 -0.00001 -0.00003 -0.00012
H22 0.00012 0.00015 -0.00031
H23 0.00003 -0.00020 -0.00010
H24 0.00006 -0.00001 -0.00009
H25 0.00001 0.00003 -0.00009
H26 -0.00002 -0.00008 -0.00002
H27 0.00007 0.00003 0.00009
H28 -0.00008 -0.00009 0.00034
H29 -0.00004 0.00002 0.00006
H30 -0.00003 -0.00003 -0.00001
Ti1 -0.00014 -0.00001 0.00000
Ti2 -0.00001 -0.00009 -0.00009
Ti3 0.00009 0.00021 0.00011
Y1 -0.00003 -0.00001 0.00022
Y2 -0.00001 0.00002 0.00001
Pb1 -0.00004 -0.00003 0.00006
Pb2 0.00004 0.00003 -0.00003
Pb3 -0.00006 -0.00001 0.00005

H3 moved by -0.00001 -0.01500 0.00005; energy -51465.067813
H1 0.00002 -0.00065 -0.00024
H2 0.00014 -0.00047 -0.00026
H3 -0.12792 0.12216 -0.19293
H4 -0.00011 0.00015 0.00027
H5 -0.00006 0.00001 -0.00003
H6 0.00007 -0.00003 0.00007
H7 0.00005 -0.00001 0.00000
H8 0.00002 0.00000 0.00004
H9 -0.00001 -0.00001 -0.00006
H10 0.00001 0.00001 -0.00008
H11 0.00000 -0.00001 -0.00007
H12 -0.00002 -0.00006 -0.00009
H13 0.00000 0.00000 0.00003
H14 0.00011 -0.00002 -0.00005
H15 -0.00003 0.00000 0.00002
H16 -0.00004 0.00001 -0.00001
H17 -0.00005 0.00002 -0.00010
H18 0.12806 -0.12141 0.19296
H19 -0.00016 0.00009 0.00003
H20 0.00014 -0.00008 -0.00001
H21 0.00000 -0.00003 -0.00012
H22 0.00012 0.00015 -0.00031
H23 -0.00014 0.00024 0.00022
H24 0.00005 -0.00001 -0.00008
H25 0.00001 0.00003 -0.00014
H26 -0.00002 -0.00008 -0.00002
H27 0.00006 0.00003 0.00010
H28 -0.00008 -0.00009 0.00035
H29 -0.00003 0.00002 0.00003
H30 -0.00001 -0.00006 0.00004
Ti1 -0.00014 -0.00001 0.00000
Ti2 -0.00001 -0.00009 -0.00008
Ti3 0.00009 0.00021 0.00011
Y1 -0.00003 -0.00001 0.00029
Y2 -0.00001 0.00002 0.00003
Pb1 -0.00004 -0.00003 0.00006
Pb2 0.00004 0.00003 -0.00002
Pb3 -0.00006 -0.00001 0.00004

H3 moved by 0.00017 0.00050 0.01499; energy -51465.066604
H1 0.00019 -0.00013 -0.00055
H2 0.00027 -0.00023 -0.00060
H3 -0.19678 0.19465 -0.29075
H4 -0.00018 0.00010 0.00108
H5 -0.00007 0.00002 -0.00001
H6 0.00008 -0.00004 0.00004
H7 0.00005 -0.00001 0.00000
H8 0.00002 0.00000 0.00004
H9 -0.00001 -0.00001 -0.00006
H10 0.00001 0.00001 -0.00007
H11 0.00000 -0.00001 -0.00006
H12 -0.00002 -0.00006 -0.00009
H13 0.00000 0.00000 0.00003
H14 0.00011 -0.00002 -0.00005
H15 -0.00003 0.00000 0.00002
H16 -0.00004 0.00001 -0.00001
H17 -0.00010 0.00006 -0.00015
H18 0.19686 -0.19465 0.28980
H19 -0.00016 0.00009 0.00003
H20 0.00014 -0.00008 -0.00002
H21 0.00000 -0.00003 -0.00012
H22 0.00012 0.00014 -0.00031
H23 -0.00030 0.00026 0.00112
H24 0.00004 0.00000 -0.00007
H25 0.00001 0.00003 -0.00013
H26 -0.00002 -0.00008 -0.00002
H27 0.00006 0.00003 0.00010
H28 -0.00008 -0.00009 0.00034
H29 -0.00003 0.00001 0.00002
H30 0.00003 -0.00009 0.00004
Ti1 -0.00014 -0.00001 0.00000
Ti2 -0.00001 -0.00009 -0.00008
Ti3 0.00009 0.00021 0.00011
Y1 -0.00003 -0.00001 0.00027
Y2 -0.00001 0.00002 0.00002
Pb1 -0.00004 -0.00003 0.00006
Pb2 0.00004 0.00003 -0.00003
Pb3 -0.00006 -0.00001 0.00004

H3 moved by -0.00017 -0.00050 -0.01499; energy -51465.066644
H1 -0.00017 0.00017 0.00046
H2 -0.00016 0.00019 0.00051
H3 0.18106 -0.17822 0.28244
H4 0.00014 -0.00020 -0.00106
H5 -0.00004 -0.00002 0.00000
H6 0.00004 0.00001 0.00000
H7 0.00005 -0.00001 0.00000
H8 0.00002 0.00000 0.00004
H9 -0.00001 -0.00001 -0.00005
H10 0.00001 0.00001 -0.00007
H11 0.00000 -0.00001 -0.00006
H12 -0.00002 -0.00006 -0.00008
H13 0.00000 0.00000 0.00003
H14 0.00011 -0.00002 -0.00005
H15 -0.00003 0.00000 0.00002
H16 -0.00004 0.00001 -0.00001
H17 0.00002 -0.00004 0.00008
H18 -0.18099 0.17830 -0.28143
H19 -0.00015 0.00008 0.00001
H20 0.00013 -0.00007 0.00000
H21 -0.00001 -0.00003 -0.00012
H22 0.00012 0.00015 -0.00031
H23 0.00018 -0.00022 -0.00100
H24 0.00006 -0.00001 -0.00010
H25 0.00001 0.00003 -0.00010
H26 -0.00002 -0.00008 -0.00002
H27 0.00007 0.00003 0.00009
H28 -0.00008 -0.00009 0.00034
H29 -0.00004 0.00002 0.00007
H30 -0.00007 0.00000 -0.00002
Ti1 -0.00014 -0.00001 0.00000
Ti2 -0.00001 -0.00009 -0.00009
Ti3 0.00009 0.00021 0.00011
Y1 -0.00003 -0.00001 0.00024
Y2 -0.00001 0.00002 0.00001
Pb1 -0.00004 -0.00003 0.00006
Pb2 0.00004 0.00003 -0.00002
Pb3 -0.00006 -0.00001 0.00005

H4 moved by 0.01500 0.00000 0.00002; energy -51465.067761
H1 0.13136 -0.11877 -0.19123
H2 0.00004 -0.00001 -0.00003
H3 -0.00016 0.00015 -0.00013
H4 -0.13215 0.11865 0.19118
H5 -0.00005 0.00000 0.00000
H6 0.00005 -0.00001 0.00001
H7 0.00005 -0.00001 0.00000
H8 0.00002 0.00000 0.00004
H9 -0.00001 -0.00001 -0.00005
H10 0.00001 0.00001 -0.00006
H11 0.00000 -0.00001 -0.00006
H12 -0.00002 -0.00006 -0.00008
H13 0.00000 0.00000 0.00003
H14 0.00011 -0.00002 -0.00005
H15 -0.00003 0.00000 0.00002
H16 -0.00004 0.00001 -0.00001
H17 0.00068 0.00002 0.00015
H18 0.00046 -0.00011 0.00023
H19 -0.00015 0.00009 0.00002
H20 0.00013 -0.00008 -0.00001
H21 -0.00001 -0.00003 -0.00012
H22 0.00012 0.00015 -0.00031
H23 -0.00004 0.00001 0.00001
H24 0.00007 -0.00002 -0.00012
H25 0.00001 0.00003 -0.00009
H26 -0.00002 -0.00008 -0.00002
H27 0.00007 0.00003 0.00009
H28 -0.00008 -0.00009 0.00034
H29 -0.00004 0.00002 0.00013
H30 -0.00022 0.00004 -0.00025
Ti1 -0.00014 -0.00001 0.00000
Ti2 -0.00001 -0.00009 -0.00009
Ti3 0.00009 0.00021 0.00011
Y1 -0.00003 -0.00001 0.00022
Y2 -0.00001 0.00002 0.00001
Pb1 -0.00004 -0.00003 0.00006
Pb2 0.00004 0.00003 -0.00002
Pb3 -0.00006 -0.00001 0.00005

H4 moved by -0.01500 0.00000 -0.00002; energy -51465.067793
H1 -0.12513 0.12299 0.19787
H2 0.00006 -0.00003 -0.00006
H3 0.00025 -0.00003 0.00018
H4 0.12588 -0.12294 -0.19786
H5 -0.00006 0.00001 -0.00001
H6 0.00006 -0.00002 0.00003
H7 0.00005 -0.00001 0.00000
H8 0.00002 0.00000 0.00004
H9 -0.00001 -0.00001 -0.00006
H10 0.00001 0.00001 -0.00008
H11 0.00000 -0.00001 -0.00007
H12 -0.00002 -0.00006 -0.00009
H13 0.00000 0.00000 0.00003
H14 0.00011 -0.00002 -0.00005
H15 -0.00003 0.00000 0.00002
H16 -0.00004 0.00001 -0.00001
H17 -0.00076 0.00000 -0.00023
H18 -0.00042 0.00007 -0.00023
H19 -0.00015 0.00009 0.00003
H20 0.00013 -0.00008 -0.00001
H21 0.00000 -0.00003 -0.00012
H22 0.00012 0.00015 -0.00031
H23 -0.00007 0.00003 0.00011
H24 0.00004 0.00000 -0.00006
H25 0.00001 0.00003 -0.00014
H26 -0.00002 -0.00008 -0.00002
H27 0.00006 0.00003 0.00010
H28 -0.00008 -0.00009 0.00035
H29 -0.00003 0.00001 -0.00003
H30 0.00018 -0.00012 0.00027
Ti1 -0.00014 -0.00001 0.00000
Ti2 -0.00001 -0.00009 -0.00008
Ti3 0.00009 0.00021 0.00011
Y1 -0.00003 -0.00001 0.00029
Y2 -0.00001 0.00002 0.00003
Pb1 -0.00004 -0.00003 0.00006
Pb2 0.00004 0.00003 -0.00003
Pb3 -0.00006 -0.00001 0.00004

H4 moved by 0.00001 0.01500 -0.00005; energy -51465.067902
H1 -0.12212 0.11063 0.18565
H2 0.00006 -0.00003 -0.00006
H3 0.00013 -0.00014 0.00017
H4 0.12203 -0.11143 -0.18566
H5 -0.00006 0.00001 -0.00001
H6 0.00006 -0.00002 0.00003
H7 0.00005 -0.00001 0.00000
H8 0.00002 0.00000 0.00004
H9 -0.00001 -0.00001 -0.00006
H10 0.00001 0.00001 -0.00008
H11 0.00000 -0.00001 -0.00007
H12 -0.00002 -0.00006 -0.00009
H13 0.00000 0.00000 0.00003
H14 0.00011 -0.00002 -0.00005
H15 -0.00003 0.00000 0.00002
H16 -0.00004 0.00001 -0.00001
H17 -0.00004 0.00070 -0.00021
H18 -0.00007 0.00043 -0.00021
H19 -0.00015 0.00009 0.00003
H20 0.00013 -0.00008 -0.00001
H21 0.00000 -0.00003 -0.00012
H22 0.00012 0.00015 -0.00031
H23 -0.00007 0.00004 0.00011
H24 0.00004 0.00001 -0.00006
H25 0.00001 0.00003 -0.00014
H26 -0.00002 -0.00008 -0.00002
H27 0.00006 0.00003 0.00010
H28 -0.00008 -0.00009 0.00035
H29 -0.00003 0.00001 -0.00003
H30 0.00007 -0.00023 0.00026
Ti1 -0.00014 -0.00001 0.00000
Ti2 -0.00002 -0.00009 -0.00008
Ti3 0.00009 0.00021 0.00011
Y1 -0.00003 -0.00001 0.00029
Y2 -0.00001 0.00002 0.00003
Pb1 -0.00004 -0.00003 0.00006
Pb2 0.00004 0.00003 -0.00003
Pb3 -0.00006 -0.00001 0.00004

H4 moved by -0.00001 -0.01500 0.00005; energy -51465.067870
H1 0.11882 -0.11747 -0.18068
H2 0.00004 -0.00001 -0.00003
H3 -0.00004 0.00026 -0.00013
H4 -0.11875 0.11821 0.18065
H5 -0.00005 0.00000 0.00000
H6 0.00005 -0.00001 0.00001
H7 0.00005 -0.00001 0.00000
H8 0.00002 0.00000 0.00004
H9 -0.00001 -0.00001 -0.00005
H10 0.00001 0.00001 -0.00006
H11 0.00000 -0.00001 -0.00006
H12 -0.00002 -0.00006 -0.00008
H13 0.00000 0.00000 0.00003
H14 0.00011 -0.00002 -0.00005
H15 -0.00003 0.00000 0.00002
H16 -0.00004 0.00001 -0.00001
H17 -0.00004 -0.00069 0.00013
H18 0.00011 -0.00047 0.00022
H19 -0.00015 0.00009 0.00002
H20 0.00013 -0.00008 -0.00001
H21 -0.00001 -0.00003 -0.00012
H22 0.00012 0.00015 -0.00031
H23 -0.00004 0.00001 0.00002
H24 0.00006 -0.00002 -0.00012
H25 0.00001 0.00003 -0.00009
H26 -0.00002 -0.00008 -0.00002
H27 0.00007 0.00003 0.00009
H28 -0.00008 -0.00009 0.00034
H29 -0.00004 0.00003 0.00013
H30 -0.00011 0.00014 -0.00025
Ti1 -0.00014 -0.00001 0.00000
Ti2 -0.00001 -0.00009 -0.00009
Ti3 0.00009 0.00021 0.00011
Y1 -0.00003 -0.00001 0.00022
Y2 -0.00001 0.00002 0.00001
Pb1 -0.00004 -0.00003 0.00006
Pb2 0.00004 0.00003 -0.00002
Pb3 -0.00006 -0.00001 0.00005

H4 moved by 0.00017 0.00050 0.01499; energy -51465.066419
H1 -0.20673 0.19498 0.30681
H2 0.00007 -0.00004 -0.00005
H3 0.00029 -0.00019 0.00110
H4 0.20670 -0.19503 -0.30782
H5 -0.00006 0.00001 -0.00001
H6 0.00006 -0.00002 0.00003
H7 0.00005 -0.00001 0.00000
H8 0.00002 0.00000 0.00004
H9 -0.00001 -0.00001 -0.00006
H10 0.00001 0.00001 -0.00008
H11 0.00000 -0.00001 -0.00007
H12 -0.00002 -0.00007 -0.00009
H13 0.00000 0.00000 0.00003
H14 0.00011 -0.00002 -0.00005
H15 -0.00003 0.00000 0.00002
H16 -0.00004 0.00001 -0.00001
H17 -0.00020 0.00019 -0.00055
H18 -0.00020 0.00021 -0.00058
H19 -0.00015 0.00009 0.00003
H20 0.00013 -0.00008 -0.00001
H21 0.00000 -0.00003 -0.00012
H22 0.00012 0.00015 -0.00031
H23 -0.00008 0.00005 0.00008
H24 0.00001 0.00003 -0.00004
H25 0.00001 0.00003 -0.00013
H26 -0.00002 -0.00008 -0.00002
H27 0.00006 0.00003 0.00010
H28 -0.00008 -0.00009 0.00034
H29 0.00002 -0.00003 -0.00010
H30 0.00013 -0.00019 0.00112
Ti1 -0.00014 0.00000 0.00000
Ti2 -0.00002 -0.00009 -0.00008
Ti3 0.00009 0.00021 0.00011
Y1 -0.00003 -0.00001 0.00028
Y2 -0.00001 0.00002 0.00003
Pb1 -0.00004 -0.00003 0.00005
Pb2 0.00004 0.00003 -0.00005
Pb3 -0.00006 -0.00001 0.00005

H4 moved by -0.00017 -0.00050 -0.01499; energy -51465.066474
H1 0.18868 -0.17857 -0.29610
H2 0.00003 0.00000 -0.00004
H3 -0.00019 0.00030 -0.00105
H4 -0.18866 0.17856 0.29709
H5 -0.00005 0.00000 0.00000
H6 0.00005 -0.00001 0.00001
H7 0.00005 -0.00001 0.00000
H8 0.00002 0.00000 0.00004
H9 -0.00001 -0.00001 -0.00005
H10 0.00001 0.00001 -0.00007
H11 0.00000 -0.00001 -0.00006
H12 -0.00002 -0.00006 -0.00008
H13 0.00000 0.00000 0.00003
H14 0.00011 -0.00002 -0.00005
H15 -0.00003 0.00000 0.00002
H16 -0.00004 0.00001 -0.00001
H17 0.00012 -0.00017 0.00048
H18 0.00024 -0.00025 0.00058
H19 -0.00015 0.00009 0.00002
H20 0.00013 -0.00008 -0.00001
H21 -0.00001 -0.00003 -0.00012
H22 0.00012 0.00015 -0.00031
H23 -0.00003 0.00000 0.00004
H24 0.00010 -0.00005 -0.00013
H25 0.00001 0.00003 -0.00010
H26 -0.00002 -0.00008 -0.00002
H27 0.00007 0.00003 0.00009
H28 -0.00008 -0.00009 0.00034
H29 -0.00009 0.00007 0.00020
H30 -0.00018 0.00010 -0.00114
Ti1 -0.00014 -0.00001 0.00000
Ti2 -0.00001 -0.00009 -0.00008
Ti3 0.00009 0.00021 0.00011
Y1 -0.00003 -0.00001 0.00023
Y2 -0.00001 0.00002 0.00001
Pb1 -0.00004 -0.00003 0.00006
Pb2 0.00004 0.00003 0.00000
Pb3 -0.00006 -0.00001 0.00005

H5 moved by 0.01500 0.00000 0.00002; energy -51465.067951
H1 0.00001 0.00002 -0.00004
H2 -0.00011 0.00006 0.00011
H3 0.00004 0.00007 0.00001
H4 -0.00002 -0.00006 0.00002
H5 -0.10649 0.11871 -0.17205
H6 0.10574 -0.11880 0.17203
H7 0.00005 -0.00001 0.00000
H8 0.00002 0.00000 0.00004
H9 -0.00001 -0.00001 -0.00006
H10 0.00001 0.00001 -0.00007
H11 0.00000 -0.00001 -0.00006
H12 -0.00002 -0.00006 -0.00009
H13 0.00000 0.00000 0.00003
H14 0.00011 -0.00002 -0.00005
H15 -0.00003 0.00000 0.00002
H16 -0.00004 0.00001 -0.00001
H17 -0.00004 0.00001 -0.00003
H18 0.00003 -0.00003 0.00004
H19 0.00045 0.00007 -0.00011
H20 0.00002 0.00003 0.00023
H21 -0.00001 -0.00003 -0.00012
H22 0.00011 0.00015 -0.00038
H23 0.00036 -0.00006 -0.00014
H24 0.00005 -0.00001 -0.00009
H25 0.00001 0.00003 -0.00013
H26 -0.00002 -0.00008 -0.00002
H27 0.00007 0.00003 0.00009
H28 -0.00007 -0.00010 0.00037
H29 -0.00003 0.00002 0.00005
H30 -0.00002 -0.00004 0.00001
Ti1 -0.00014 -0.00001 0.00000
Ti2 -0.00001 -0.00009 -0.00008
Ti3 0.00009 0.00021 0.00011
Y1 -0.00003 -0.00001 0.00027
Y2 -0.00001 0.00002 0.00002
Pb1 -0.00004 -0.00003 0.00006
Pb2 0.00004 0.00003 -0.00002
Pb3 -0.00006 -0.00001 0.00004

H5 moved by -0.01500 0.00000 -0.00002; energy -51465.067989
H1 0.00002 0.00002 -0.00006
H2 0.00021 -0.00010 -0.00020
H3 0.00006 0.00005 0.00004
H4 -0.00002 -0.00005 0.00003
H5 0.09907 -0.12131 0.17577
H6 -0.09832 0.12137 -0.17573
H7 0.00005 -0.00001 0.00000
H8 0.00002 0.00000 0.00004
H9 -0.00001 -0.00001 -0.00005
H10 0.00001 0.00001 -0.00007
H11 0.00000 -0.00001 -0.00006
H12 -0.00002 -0.00006 -0.00008
H13 0.00000 0.00000 0.00003
H14 0.00011 -0.00002 -0.00005
H15 -0.00003 0.00000 0.00002
H16 -0.00004 0.00001 -0.00001
H17 -0.00004 0.00001 -0.00004
H18 0.00000 -0.00001 -0.00004
H19 -0.00075 0.00011 0.00016
H20 0.00025 -0.00018 -0.00024
H21 0.00000 -0.00003 -0.00012
H22 0.00012 0.00014 -0.00024
H23 -0.00047 0.00010 0.00026
H24 0.00005 -0.00001 -0.00009
H25 0.00001 0.00003 -0.00010
H26 -0.00002 -0.00008 -0.00002
H27 0.00006 0.00003 0.00010
H28 -0.00009 -0.00008 0.00032
H29 -0.00003 0.00002 0.00005
H30 -0.00002 -0.00005 0.00001
Ti1 -0.00014 -0.00001 0.00000
Ti2 -0.00001 -0.00009 -0.00008
Ti3 0.00009 0.00021 0.00011
Y1 -0.00003 -0.00001 0.00024
Y2 -0.00001 0.00002 0.00002
Pb1 -0.00004 -0.00003 0.00006
Pb2 0.00004 0.00003 -0.00003
Pb3 -0.00006 -0.00001 0.00005

H5 moved by 0.00001 0.01500 -0.00005; energy -51465.067678
H1 0.00002 0.00002 -0.00006
H2 0.00015 -0.00024 -0.00023
H3 0.00006 0.00005 0.00004
H4 -0.00003 -0.00005 0.00003
H5 0.12271 -0.14037 0.20972
H6 -0.12279 0.13955 -0.20972
H7 0.00005 -0.00001 0.00000
H8 0.00002 0.00000 0.00004
H9 -0.00001 -0.00001 -0.00005
H10 0.00001 0.00001 -0.00007
H11 0.00000 -0.00001 -0.00006
H12 -0.00002 -0.00006 -0.00008
H13 0.00000 0.00000 0.00003
H14 0.00011 -0.00002 -0.00005
H15 -0.00003 0.00000 0.00002
H16 -0.00004 0.00001 -0.00001
H17 -0.00004 0.00001 -0.00004
H18 0.00001 0.00000 -0.00005
H19 -0.00013 0.00089 0.00021
H20 0.00020 -0.00032 -0.00025
H21 0.00000 -0.00003 -0.00011
H22 0.00012 0.00014 -0.00023
H23 -0.00015 0.00049 0.00029
H24 0.00005 -0.00001 -0.00009
H25 0.00001 0.00003 -0.00010
H26 -0.00002 -0.00008 -0.00002
H27 0.00006 0.00003 0.00010
H28 -0.00009 -0.00007 0.00031
H29 -0.00003 0.00002 0.00005
H30 -0.00002 -0.00005 0.00001
Ti1 -0.00014 -0.00001 0.00000
Ti2 -0.00001 -0.00009 -0.00008
Ti3 0.00009 0.00021 0.00011
Y1 -0.00003 -0.00001 0.00024
Y2 -0.00001 0.00002 0.00002
Pb1 -0.00004 -0.00003 0.00006
Pb2 0.00004 0.00003 -0.00003
Pb3 -0.00006 -0.00001 0.00005

H5 moved by -0.00001 -0.01500 0.00005; energy -51465.067651
H1 0.00001 0.00002 -0.00004
H2 -0.00005 0.00021 0.00013
H3 0.00004 0.00007 0.00001
H4 -0.00002 -0.00006 0.00002
H5 -0.11786 0.14579 -0.20133
H6 0.11794 -0.14498 0.20135
H7 0.00005 -0.00001 0.00000
H8 0.00002 0.00000 0.00004
H9 -0.00001 -0.00001 -0.00006
H10 0.00001 0.00001 -0.00008
H11 0.00000 -0.00001 -0.00007
H12 -0.00002 -0.00006 -0.00009
H13 0.00000 0.00000 0.00003
H14 0.00011 -0.00002 -0.00005
H15 -0.00003 0.00000 0.00002
H16 -0.00004 0.00001 -0.00001
H17 -0.00004 0.00001 -0.00003
H18 0.00003 -0.00004 0.00005
H19 -0.00017 -0.00072 -0.00015
H20 0.00007 0.00017 0.00024
H21 -0.00001 -0.00003 -0.00012
H22 0.00012 0.00015 -0.00040
H23 0.00004 -0.00046 -0.00017
H24 0.00005 -0.00001 -0.00009
H25 0.00001 0.00003 -0.00014
H26 -0.00002 -0.00008 -0.00002
H27 0.00007 0.00003 0.00009
H28 -0.00008 -0.00011 0.00038
H29 -0.00003 0.00002 0.00005
H30 -0.00002 -0.00004 0.00001
Ti1 -0.00014 -0.00001 0.00000
Ti2 -0.00002 -0.00009 -0.00008
Ti3 0.00009 0.00021 0.00011
Y1 -0.00003 -0.00001 0.00028
Y2 -0.00001 0.00002 0.00002
Pb1 -0.00004 -0.00003 0.00006
Pb2 0.00004 0.00003 -0.00002
Pb3 -0.00006 -0.00001 0.00005

H5 moved by 0.00017 0.00050 0.01499; energy -51465.066598
H1 0.00001 0.00002 -0.00004
H2 -0.00018 0.00021 0.00102
H3 0.00003 0.00008 0.00002
H4 -0.00002 -0.00006 0.00002
H5 -0.16367 0.19250 -0.28904
H6 0.16364 -0.19255 0.28804
H7 0.00005 -0.00001 0.00000
H8 0.00002 0.00000 0.00004
H9 -0.00001 -0.00001 -0.00005
H10 0.00001 0.00001 -0.00007
H11 0.00000 -0.00001 -0.00006
H12 -0.00002 -0.00006 -0.00008
H13 0.00000 0.00000 0.00003
H14 0.00011 -0.00002 -0.00005
H15 -0.00003 0.00000 0.00002
H16 -0.00004 0.00001 -0.00001
H17 -0.00004 0.00001 -0.00003
H18 0.00004 -0.00004 0.00002
H19 0.00002 -0.00009 -0.00049
H20 0.00000 0.00012 0.00112
H21 -0.00002 -0.00003 -0.00012
H22 0.00009 0.00021 -0.00045
H23 0.00017 -0.00020 -0.00051
H24 0.00005 -0.00001 -0.00009
H25 0.00001 0.00003 -0.00011
H26 -0.00002 -0.00008 -0.00002
H27 0.00008 0.00003 0.00009
H28 -0.00007 -0.00014 0.00039
H29 -0.00004 0.00002 0.00005
H30 -0.00002 -0.00004 0.00001
Ti1 -0.00014 -0.00001 0.00000
Ti2 -0.00001 -0.00009 -0.00008
Ti3 0.00009 0.00021 0.00011
Y1 -0.00003 -0.00001 0.00023
Y2 -0.00001 0.00002 0.00001
Pb1 -0.00004 -0.00003 0.00006
Pb2 0.00004 0.00003 -0.00002
Pb3 -0.00006 -0.00001 0.00005

H5 moved by -0.00017 -0.00050 -0.01499; energy -51465.066554
H1 0.00002 0.00002 -0.00006
H2 0.00029 -0.00025 -0.00112
H3 0.00007 0.00004 0.00003
H4 -0.00003 -0.00005 0.00003
H5 0.17812 -0.21041 0.29826
H6 -0.17810 0.21044 -0.29727
H7 0.00005 -0.00001 0.00000
H8 0.00002 0.00000 0.00004
H9 -0.00001 -0.00001 -0.00006
H10 0.00001 0.00001 -0.00007
H11 0.00000 -0.00001 -0.00006
H12 -0.00002 -0.00006 -0.00009
H13 0.00000 0.00000 0.00003
H14 0.00011 -0.00002 -0.00005
H15 -0.00003 0.00000 0.00002
H16 -0.00004 0.00001 -0.00001
H17 -0.00004 0.00001 -0.00004
H18 0.00000 0.00000 -0.00002
H19 -0.00032 0.00027 0.00052
H20 0.00027 -0.00027 -0.00110
H21 0.00001 -0.00003 -0.00011
H22 0.00014 0.00008 -0.00017
H23 -0.00028 0.00024 0.00063
H24 0.00005 -0.00001 -0.00008
H25 0.00001 0.00003 -0.00012
H26 -0.00002 -0.00008 -0.00002
H27 0.00005 0.00003 0.00010
H28 -0.00010 -0.00004 0.00030
H29 -0.00003 0.00002 0.00004
H30 -0.00002 -0.00005 0.00001
Ti1 -0.00014 -0.00001 0.00000
Ti2 -0.00001 -0.00009 -0.00008
Ti3 0.00009 0.00021 0.00011
Y1 -0.00003 -0.00001 0.00028
Y2 -0.00001 0.00002 0.00003
Pb1 -0.00004 -0.00003 0.00006
Pb2 0.00004 0.00003 -0.00002
Pb3 -0.00006 -0.00001 0.00004

H6 moved by 0.01500 0.00000 0.00002; energy -51465.067989
H1 0.00002 0.00002 -0.00006
H2 0.00067 -0.00002 -0.00023
H3 0.00006 0.00005 0.00004
H4 -0.00003 -0.00005 0.00003
H5 0.09833 -0.12139 0.17576
H6 -0.09905 0.12131 -0.17570
H7 0.00005 -0.00001 0.00000
H8 0.00002 0.00000 0.00004
H9 -0.00001 -0.00001 -0.00006
H10 0.00001 0.00001 -0.00008
H11 0.00000 -0.00001 -0.00007
H12 -0.00002 -0.00007 -0.00009
H13 0.00000 0.00000 0.00003
H14 0.00011 -0.00002 -0.00005
H15 -0.00003 0.00000 0.00002
H16 -0.00004 0.00001 -0.00001
H17 -0.00004 0.00001 -0.00004
H18 0.00001 -0.00001 -0.00005
H19 -0.00029 0.00017 0.00013
H20 0.00053 -0.00017 -0.00022
H21 0.00000 -0.00003 -0.00011
H22 0.00013 0.00014 -0.00026
H23 -0.00023 0.00009 0.00029
H24 0.00005 -0.00001 -0.00008
H25 0.00001 0.00003 -0.00013
H26 -0.00002 -0.00008 -0.00002
H27 0.00006 0.00003 0.00010
H28 -0.00008 -0.00008 0.00032
H29 -0.00003 0.00002 0.00004
H30 -0.00002 -0.00005 0.00001
Ti1 -0.00014 -0.00001 0.00000
Ti2 -0.00001 -0.00009 -0.00008
Ti3 0.00009 0.00021 0.00011
Y1 -0.00003 -0.00001 0.00029
Y2 -0.00001 0.00002 0.00003
Pb1 -0.00004 -0.00003 0.00006
Pb2 0.00004 0.00003 -0.00002
Pb3 -0.00006 -0.00001 0.00004

H6 moved by -0.01500 0.00000 -0.00002; energy -51465.067951
H1 0.00001 0.00002 -0.00004
H2 -0.00058 -0.00002 0.00013
H3 0.00003 0.00007 0.00000
H4 -0.00002 -0.00006 0.00002
H5 -0.10574 0.11880 -0.17204
H6 0.10648 -0.11874 0.17200
H7 0.00005 -0.00001 0.00000
H8 0.00002 0.00000 0.00004
H9 -0.00001 -0.00001 -0.00005
H10 0.00001 0.00001 -0.00006
H11 0.00000 -0.00001 -0.00006
H12 -0.00002 -0.00006 -0.00008
H13 0.00000 0.00000 0.00003
H14 0.00011 -0.00002 -0.00005
H15 -0.00003 0.00000 0.00002
H16 -0.00004 0.00001 -0.00001
H17 -0.00004 0.00001 -0.00003
H18 0.00002 -0.00003 0.00005
H19 -0.00001 0.00000 -0.00008
H20 -0.00027 0.00002 0.00021
H21 -0.00001 -0.00003 -0.00012
H22 0.00011 0.00016 -0.00036
H23 0.00012 -0.00006 -0.00017
H24 0.00005 -0.00001 -0.00009
H25 0.00001 0.00003 -0.00010
H26 -0.00002 -0.00008 -0.00002
H27 0.00007 0.00003 0.00009
H28 -0.00008 -0.00010 0.00036
H29 -0.00003 0.00002 0.00005
H30 -0.00002 -0.00004 0.00001
Ti1 -0.00014 -0.00001 0.00000
Ti2 -0.00001 -0.00009 -0.00008
Ti3 0.00009 0.00021 0.00011
Y1 -0.00003 -0.00001 0.00022
Y2 -0.00001 0.00002 0.00001
Pb1 -0.00004 -0.00003 0.00006
Pb2 0.00004 0.00003 -0.00003
Pb3 -0.00006 -0.00001 0.00005

H6 moved by 0.00001 0.01500 -0.00005; energy -51465.067651
H1 0.00001 0.00002 -0.00004
H2 0.00003 0.00071 0.00014
H3 0.00004 0.00007 0.00000
H4 -0.00002 -0.00006 0.00002
H5 -0.11793 0.14497 -0.20134
H6 0.11787 -0.14574 0.20135
H7 0.00005 -0.00001 0.00000
H8 0.00002 0.00000 0.00004
H9 -0.00001 -0.00001 -0.00005
H10 0.00001 0.00001 -0.00006
H11 0.00000 -0.00001 -0.00006
H12 -0.00002 -0.00006 -0.00008
H13 0.00000 0.00000 0.00003
H14 0.00011 -0.00002 -0.00005
H15 -0.00003 0.00000 0.00003
H16 -0.00004 0.00001 -0.00001
H17 -0.00004 0.00001 -0.00003
H18 0.00003 -0.00003 0.00006
H19 -0.00010 -0.00017 -0.00016
H20 0.00006 0.00044 0.00025
H21 -0.00001 -0.00003 -0.00012
H22 0.00011 0.00016 -0.00038
H23 0.00004 -0.00021 -0.00019
H24 0.00005 -0.00001 -0.00009
H25 0.00001 0.00003 -0.00009
H26 -0.00002 -0.00008 -0.00002
H27 0.00007 0.00003 0.00009
H28 -0.00008 -0.00010 0.00037
H29 -0.00004 0.00002 0.00005
H30 -0.00002 -0.00004 0.00001
Ti1 -0.00014 -0.00001 0.00000
Ti2 -0.00001 -0.00009 -0.00009
Ti3 0.00009 0.00021 0.00011
Y1 -0.00003 -0.00001 0.00022
Y2 -0.00001 0.00002 0.00001
Pb1 -0.00004 -0.00003 0.00006
Pb2 0.00004 0.00003 -0.00003
Pb3 -0.00006 -0.00001 0.00005

H6 moved by -0.00001 -0.01500 0.00005; energy -51465.067679
H1 0.00002 0.00002 -0.00006
H2 0.00007 -0.00074 -0.00024
H3 0.00006 0.00004 0.00005
H4 -0.00003 -0.00005 0.00003
H5 0.12278 -0.13956 0.20973
H6 -0.12272 0.14030 -0.20972
H7 0.00005 -0.00001 0.00000
H8 0.00002 0.00000 0.00004
H9 -0.00001 -0.00001 -0.00006
H10 0.00001 0.00001 -0.00008
H11 0.00000 -0.00001 -0.00007
H12 -0.00002 -0.00007 -0.00009
H13 0.00000 0.00000 0.00003
H14 0.00011 -0.00002 -0.00005
H15 -0.00003 0.00000 0.00002
H16 -0.00004 0.00001 -0.00001
H17 -0.00004 0.00001 -0.00004
H18 0.00001 -0.00001 -0.00006
H19 -0.00020 0.00035 0.00020
H20 0.00020 -0.00058 -0.00026
H21 0.00000 -0.00003 -0.00011
H22 0.00012 0.00013 -0.00025
H23 -0.00015 0.00026 0.00031
H24 0.00005 -0.00001 -0.00008
H25 0.00001 0.00003 -0.00014
H26 -0.00002 -0.00008 -0.00002
H27 0.00006 0.00003 0.00010
H28 -0.00009 -0.00008 0.00032
H29 -0.00003 0.00002 0.00004
H30 -0.00002 -0.00005 0.00001
Ti1 -0.00014 -0.00001 0.00000
Ti2 -0.00001 -0.00009 -0.00008
Ti3 0.00009 0.00021 0.00011
Y1 -0.00003 -0.00001 0.00029
Y2 -0.00001 0.00002 0.00003
Pb1 -0.00004 -0.00003 0.00006
Pb2 0.00004 0.00003 -0.00002
Pb3 -0.00006 -0.00001 0.00004

H6 moved by 0.00017 0.00050 0.01499; energy -51465.066554
H1 0.00002 0.00001 -0.00007
H2 0.00022 -0.00018 -0.00055
H3 0.00010 0.00001 0.00004
H4 -0.00003 -0.00004 0.00004
H5 0.17808 -0.21045 0.29728
H6 -0.17806 0.21041 -0.29828
H7 0.00005 -0.00001 0.00000
H8 0.00002 0.00000 0.00004
H9 -0.00001 -0.00001 -0.00006
H10 0.00001 0.00001 -0.00007
H11 0.00000 -0.00001 -0.00006
H12 -0.00002 -0.00006 -0.00009
H13 0.00000 0.00000 0.00003
H14 0.00011 -0.00002 -0.00005
H15 -0.00003 0.00000 0.00002
H16 -0.00004 0.00001 -0.00001
H17 -0.00004 0.00001 -0.00004
H18 -0.00004 0.00004 -0.00011
H19 -0.00038 0.00035 0.00117
H20 0.00031 -0.00032 -0.00063
H21 0.00000 -0.00003 -0.00011
H22 0.00012 0.00012 -0.00029
H23 -0.00019 0.00019 0.00112
H24 0.00005 -0.00001 -0.00008
H25 0.00001 0.00003 -0.00012
H26 -0.00002 -0.00008 -0.00002
H27 0.00006 0.00003 0.00010
H28 -0.00009 -0.00007 0.00033
H29 -0.00003 0.00002 0.00004
H30 -0.00002 -0.00005 0.00002
Ti1 -0.00014 -0.00001 0.00000
Ti2 -0.00001 -0.00009 -0.00008
Ti3 0.00009 0.00021 0.00011
Y1 -0.00003 -0.00001 0.00028
Y2 -0.00001 0.00002 0.00002
Pb1 -0.00004 -0.00003 0.00006
Pb2 0.00004 0.00003 -0.00002
Pb3 -0.00006 -0.00001 0.00004

H6 moved by -0.00017 -0.00050 -0.01499; energy -51465.066598
H1 0.00001 0.00003 -0.00003
H2 -0.00012 0.00014 0.00046
H3 0.00000 0.00011 0.00001
H4 -0.00001 -0.00006 0.00002
H5 -0.16362 0.19254 -0.28803
H6 0.16361 -0.19252 0.28908
H7 0.00005 -0.00001 0.00000
H8 0.00002 0.00000 0.00004
H9 -0.00001 -0.00001 -0.00005
H10 0.00001 0.00001 -0.00007
H11 0.00000 -0.00001 -0.00006
H12 -0.00002 -0.00006 -0.00008
H13 0.00000 0.00000 0.00003
H14 0.00011 -0.00002 -0.00005
H15 -0.00003 0.00000 0.00002
H16 -0.00004 0.00001 -0.00001
H17 -0.00004 0.00001 -0.00003
H18 0.00007 -0.00008 0.00011
H19 0.00007 -0.00017 -0.00113
H20 -0.00005 0.00016 0.00061
H21 -0.00001 -0.00003 -0.00012
H22 0.00011 0.00017 -0.00033
H23 0.00008 -0.00015 -0.00103
H24 0.00005 -0.00001 -0.00009
H25 0.00001 0.00003 -0.00011
H26 -0.00002 -0.00008 -0.00002
H27 0.00007 0.00003 0.00009
H28 -0.00008 -0.00011 0.00036
H29 -0.00004 0.00002 0.00005
H30 -0.00002 -0.00004 0.00001
Ti1 -0.00014 -0.00001 0.00000
Ti2 -0.00001 -0.00009 -0.00008
Ti3 0.00009 0.00021 0.00011
Y1 -0.00003 -0.00001 0.00023
Y2 -0.00001 0.00002 0.00001
Pb1 -0.00004 -0.00003 0.00006
Pb2 0.00004 0.00003 -0.00002
Pb3 -0.00006 -0.00001 0.00005

H7 moved by 0.01500 0.00000 0.00002; energy -51465.068358
H1 0.00001 0.00002 -0.00005
H2 0.00005 -0.00002 -0.00005
H3 0.00005 0.00006 0.00002
H4 -0.00002 -0.00005 0.00003
H5 -0.00005 0.00000 -0.00001
H6 0.00006 -0.00002 0.00002
H7 -0.05430 0.00000 0.00512
H8 0.00567 0.00000 0.00052
H9 0.00013 -0.00001 -0.00015
H10 0.00001 0.00001 0.00003
H11 0.00012 -0.00001 0.00004
H12 -0.00009 -0.00007 -0.00009
H13 0.00157 0.00000 0.00012
H14 0.00802 -0.00003 0.00015
H15 -0.00022 0.00001 0.00017
H16 0.00089 0.00001 0.00006
H17 -0.00004 0.00001 -0.00004
H18 0.00002 -0.00002 0.00000
H19 -0.00015 0.00009 0.00002
H20 0.00013 -0.00008 -0.00001
H21 -0.00003 -0.00003 -0.00011
H22 0.00012 0.00015 -0.00031
H23 -0.00006 0.00002 0.00006
H24 0.00005 -0.00001 -0.00008
H25 0.00001 0.00003 -0.00008
H26 0.00181 -0.00008 0.00046
H27 0.00009 0.00003 0.00010
H28 -0.00008 -0.00009 0.00034
H29 -0.00003 0.00002 0.00005
H30 -0.00002 -0.00004 0.00001
Ti1 0.00738 0.00001 -0.00052
Ti2 -0.00187 -0.00010 -0.00070
Ti3 0.03017 0.00020 -0.00428
Y1 0.00007 -0.00001 0.00011
Y2 0.00043 0.00001 -0.00016
Pb1 0.00012 -0.00003 -0.00067
Pb2 0.00015 0.00003 -0.00002
Pb3 -0.00015 -0.00001 -0.00012

H7 moved by -0.01500 0.00000 -0.00002; energy -51465.068318
H1 0.00001 0.00002 -0.00005
H2 0.00005 -0.00002 -0.00005
H3 0.00005 0.00006 0.00002
H4 -0.00002 -0.00005 0.00003
H5 -0.00005 0.00000 -0.00001
H6 0.00006 -0.00002 0.00002
H7 0.05431 -0.00001 -0.00200
H8 -0.00564 0.00000 -0.00029
H9 -0.00015 -0.00001 0.00004
H10 0.00002 0.00001 -0.00018
H11 -0.00010 -0.00001 -0.00017
H12 0.00005 -0.00006 -0.00008
H13 -0.00157 -0.00001 -0.00014
H14 -0.00781 -0.00001 -0.00034
H15 0.00015 0.00000 -0.00008
H16 -0.00096 0.00001 -0.00012
H17 -0.00004 0.00001 -0.00004
H18 0.00002 -0.00002 0.00000
H19 -0.00015 0.00009 0.00002
H20 0.00013 -0.00008 -0.00001
H21 0.00001 -0.00003 -0.00013
H22 0.00012 0.00015 -0.00031
H23 -0.00006 0.00002 0.00006
H24 0.00005 -0.00001 -0.00009
H25 0.00000 0.00003 -0.00016
H26 -0.00187 -0.00009 -0.00054
H27 0.00004 0.00003 0.00009
H28 -0.00008 -0.00009 0.00035
H29 -0.00003 0.00002 0.00004
H30 -0.00002 -0.00004 0.00001
Ti1 -0.00767 -0.00002 -0.00021
Ti2 0.00185 -0.00008 0.00051
Ti3 -0.02987 0.00021 0.00219
Y1 -0.00013 -0.00001 0.00041
Y2 -0.00045 0.00003 0.00020
Pb1 -0.00019 -0.00003 0.00078
Pb2 -0.00008 0.00003 -0.00002
Pb3 0.00002 -0.00001 0.00021

H7 moved by 0.00001 0.01500 -0.00005; energy -51465.068009
H1 0.00001 0.00002 -0.00005
H2 0.00005 -0.00002 -0.00005
H3 0.00005 0.00006 0.00002
H4 -0.00002 -0.00005 0.00003
H5 -0.00005 0.00000 -0.00001
H6 0.00006 -0.00002 0.00002
H7 0.00003 -0.09778 -0.00180
H8 0.00004 -0.00244 0.00010
H9 -0.00001 0.00007 -0.00005
H10 0.00001 -0.00001 -0.00007
H11 0.00001 0.00004 -0.00006
H12 -0.00002 -0.00008 -0.00008
H13 0.00000 0.00225 0.00003
H14 0.00012 0.01025 -0.00004
H15 -0.00003 0.00034 0.00003
H16 -0.00003 0.00011 -0.00001
H17 -0.00004 0.00001 -0.00004
H18 0.00002 -0.00002 0.00000
H19 -0.00015 0.00009 0.00002
H20 0.00013 -0.00008 -0.00001
H21 -0.00001 -0.00003 -0.00012
H22 0.00012 0.00015 -0.00031
H23 -0.00006 0.00002 0.00006
H24 0.00005 -0.00001 -0.00009
H25 0.00001 0.00003 -0.00012
H26 0.00001 0.00064 0.00002
H27 0.00007 0.00003 0.00009
H28 -0.00008 -0.00009 0.00034
H29 -0.00003 0.00002 0.00005
H30 -0.00002 -0.00004 0.00001
Ti1 -0.00009 0.07062 0.00146
Ti2 -0.00001 0.00056 -0.00006
Ti3 0.00005 0.01400 0.00036
Y1 -0.00003 -0.00001 0.00025
Y2 -0.00002 0.00000 0.00001
Pb1 -0.00008 0.00144 0.00002
Pb2 0.00004 -0.00003 -0.00003
Pb3 -0.00006 -0.00002 0.00005

H7 moved by -0.00001 -0.01500 0.00005; energy -51465.068009
H1 0.00001 0.00002 -0.00005
H2 0.00005 -0.00002 -0.00005
H3 0.00005 0.00006 0.00002
H4 -0.00002 -0.00005 0.00003
H5 -0.00005 0.00000 -0.00001
H6 0.00006 -0.00002 0.00002
H7 0.00005 0.09774 -0.00247
H8 0.00002 0.00244 0.00008
H9 -0.00001 -0.00009 -0.00006
H10 0.00001 0.00003 -0.00006
H11 0.00000 -0.00006 -0.00006
H12 -0.00002 -0.00005 -0.00008
H13 -0.00001 -0.00226 0.00004
H14 0.00013 -0.01029 0.00003
H15 -0.00003 -0.00033 0.00003
H16 -0.00004 -0.00010 -0.00001
H17 -0.00004 0.00001 -0.00004
H18 0.00002 -0.00002 0.00000
H19 -0.00015 0.00009 0.00002
H20 0.00013 -0.00008 -0.00001
H21 -0.00001 -0.00002 -0.00012
H22 0.00012 0.00015 -0.00031
H23 -0.00006 0.00002 0.00006
H24 0.00005 -0.00001 -0.00009
H25 0.00001 0.00003 -0.00012
H26 -0.00001 -0.00080 0.00002
H27 0.00007 0.00004 0.00009
H28 -0.00008 -0.00009 0.00034
H29 -0.00003 0.00002 0.00005
H30 -0.00002 -0.00004 0.00001
Ti1 -0.00009 -0.07062 0.00194
Ti2 -0.00003 -0.00074 -0.00005
Ti3 0.00007 -0.01358 0.00046
Y1 -0.00003 0.00000 0.00025
Y2 -0.00001 0.00004 0.00000
Pb1 -0.00008 -0.00150 0.00004
Pb2 0.00004 0.00009 -0.00003
Pb3 -0.00006 0.00000 0.00005

H7 moved by 0.00017 0.00050 0.01499; energy -51465.068198
H1 0.00001 0.00002 -0.00005
H2 0.00005 -0.00002 -0.00005
H3 0.00005 0.00006 0.00002
H4 -0.00002 -0.00005 0.00003
H5 -0.00005 0.00000 -0.00001
H6 0.00006 -0.00002 0.00002
H7 0.00302 -0.00325 -0.06782
H8 0.00004 -0.00004 0.00873
H9 0.00001 -0.00001 -0.00074
H10 0.00002 0.00001 -0.00011
H11 0.00000 -0.00001 -0.00002
H12 -0.00001 -0.00007 -0.00024
H13 0.00020 0.00006 -0.00071
H14 0.00055 0.00028 -0.00117
H15 -0.00002 0.00002 0.00060
H16 0.00003 0.00001 -0.00053
H17 -0.00004 0.00001 -0.00004
H18 0.00002 -0.00002 0.00000
H19 -0.00015 0.00009 0.00002
H20 0.00013 -0.00008 -0.00001
H21 -0.00002 -0.00003 -0.00011
H22 0.00012 0.00014 -0.00031
H23 -0.00006 0.00002 0.00006
H24 0.00005 -0.00001 -0.00009
H25 0.00000 0.00003 -0.00012
H26 0.00073 -0.00006 -0.00011
H27 0.00008 0.00003 0.00010
H28 -0.00008 -0.00009 0.00034
H29 -0.00004 0.00002 0.00006
H30 -0.00002 -0.00004 0.00001
Ti1 -0.00154 0.00230 0.02938
Ti2 -0.00032 -0.00008 0.00554
Ti3 -0.00305 0.00072 0.02479
Y1 -0.00003 -0.00001 0.00026
Y2 0.00005 0.00001 -0.00064
Pb1 0.00040 0.00003 0.00316
Pb2 0.00007 0.00003 -0.00036
Pb3 -0.00021 -0.00001 0.00011

H7 moved by -0.00017 -0.00050 -0.01499; energy -51465.068260
H1 0.00001 0.00002 -0.00005
H2 0.00005 -0.00002 -0.00005
H3 0.00005 0.00006 0.00002
H4 -0.00002 -0.00005 0.00003
H5 -0.00005 0.00000 -0.00001
H6 0.00006 -0.00002 0.00002
H7 -0.00305 0.00297 0.06847
H8 -0.00001 0.00005 -0.00887
H9 -0.00002 -0.00002 0.00064
H10 0.00001 0.00001 -0.00003
H11 0.00001 -0.00001 -0.00010
H12 -0.00003 -0.00006 0.00007
H13 -0.00021 -0.00007 0.00079
H14 -0.00031 -0.00032 0.00108
H15 -0.00004 -0.00001 -0.00058
H16 -0.00011 0.00001 0.00053
H17 -0.00004 0.00001 -0.00004
H18 0.00002 -0.00002 0.00000
H19 -0.00015 0.00009 0.00002
H20 0.00013 -0.00008 -0.00001
H21 0.00001 -0.00003 -0.00012
H22 0.00012 0.00015 -0.00031
H23 -0.00006 0.00002 0.00006
H24 0.00005 -0.00001 -0.00008
H25 0.00001 0.00003 -0.00011
H26 -0.00075 -0.00011 0.00008
H27 0.00005 0.00003 0.00009
H28 -0.00008 -0.00009 0.00035
H29 -0.00003 0.00002 0.00004
H30 -0.00002 -0.00004 0.00001
Ti1 0.00121 -0.00206 -0.02881
Ti2 0.00032 -0.00011 -0.00585
Ti3 0.00335 -0.00030 -0.02546
Y1 -0.00002 -0.00001 0.00024
Y2 -0.00008 0.00003 0.00069
Pb1 -0.00044 -0.00008 -0.00305
Pb2 0.00001 0.00004 0.00031
Pb3 0.00008 -0.00001 -0.00002

H8 moved by 0.01500 0.00000 0.00002; energy -51465.068175
H1 0.00001 0.00002 -0.00005
H2 0.00005 -0.00002 -0.00005
H3 0.00005 0.00006 0.00002
H4 -0.00002 -0.00005 0.00003
H5 -0.00005 0.00000 -0.00001
H6 0.00006 -0.00002 0.00002
H7 0.00570 -0.00001 -0.00009
H8 -0.07718 0.00001 -0.00038
H9 -0.00005 0.00000 -0.00007
H10 0.00005 0.00001 0.00002
H11 0.00008 -0.00001 0.00002
H12 0.00037 -0.00006 0.00000
H13 0.01081 -0.00001 0.00053
H14 0.00207 -0.00001 0.00029
H15 -0.00528 0.00001 0.00049
H16 0.00265 0.00002 0.00014
H17 -0.00004 0.00001 -0.00004
H18 0.00002 -0.00002 0.00000
H19 -0.00015 0.00009 0.00002
H20 0.00013 -0.00008 -0.00001
H21 -0.00002 -0.00002 -0.00013
H22 0.00011 0.00015 -0.00031
H23 -0.00006 0.00002 0.00006
H24 0.00005 -0.00001 -0.00009
H25 0.00012 0.00003 -0.00011
H26 0.00070 -0.00008 0.00030
H27 0.00006 0.00003 0.00011
H28 -0.00008 -0.00009 0.00035
H29 -0.00003 0.00002 0.00004
H30 -0.00002 -0.00004 0.00001
Ti1 0.00071 -0.00003 -0.00124
Ti2 0.00882 -0.00008 -0.00021
Ti3 0.04964 0.00020 0.00036
Y1 -0.00043 -0.00001 0.00017
Y2 0.00119 0.00000 -0.00022
Pb1 0.00002 -0.00003 -0.00001
Pb2 0.00005 0.00003 -0.00010
Pb3 -0.00011 -0.00001 0.00012

H8 moved by -0.01500 0.00000 -0.00002; energy -51465.068155
H1 0.00001 0.00002 -0.00005
H2 0.00005 -0.00002 -0.00005
H3 0.00005 0.00006 0.00002
H4 -0.00002 -0.00005 0.00003
H5 -0.00005 0.00000 -0.00001
H6 0.00006 -0.00002 0.00002
H7 -0.00561 -0.00002 -0.00003
H8 0.07723 -0.00003 -0.00354
H9 0.00003 -0.00002 -0.00004
H10 -0.00003 0.00000 -0.00014
H11 -0.00007 -0.00001 -0.00013
H12 -0.00043 -0.00007 -0.00017
H13 -0.01082 0.00001 -0.00036
H14 -0.00184 -0.00003 -0.00031
H15 0.00523 0.00000 -0.00023
H16 -0.00273 0.00000 -0.00017
H17 -0.00004 0.00001 -0.00004
H18 0.00002 -0.00002 0.00000
H19 -0.00015 0.00009 0.00002
H20 0.00013 -0.00008 -0.00001
H21 0.00000 -0.00003 -0.00011
H22 0.00012 0.00015 -0.00031
H23 -0.00006 0.00002 0.00006
H24 0.00005 -0.00001 -0.00008
H25 -0.00011 0.00003 -0.00012
H26 -0.00074 -0.00009 -0.00030
H27 0.00008 0.00003 0.00008
H28 -0.00008 -0.00009 0.00034
H29 -0.00003 0.00002 0.00005
H30 -0.00002 -0.00004 0.00001
Ti1 -0.00107 0.00002 0.00116
Ti2 -0.00882 -0.00010 0.00069
Ti3 -0.04940 0.00023 0.00297
Y1 0.00039 0.00000 0.00032
Y2 -0.00122 0.00004 0.00026
Pb1 -0.00012 -0.00003 0.00011
Pb2 0.00002 0.00004 0.00006
Pb3 -0.00002 -0.00001 -0.00003

H8 moved by 0.00001 0.01500 -0.00005; energy -51465.068311
H1 0.00001 0.00002 -0.00005
H2 0.00005 -0.00002 -0.00005
H3 0.00005 0.00006 0.00002
H4 -0.00002 -0.00005 0.00003
H5 -0.00005 0.00000 -0.00001
H6 0.00006 -0.00002 0.00002
H7 0.00005 -0.00245 -0.00006
H8 0.00001 -0.05761 0.00191
H9 0.00000 0.00129 -0.00005
H10 0.00001 0.00010 -0.00007
H11 0.00001 0.00011 -0.00007
H12 -0.00002 -0.00002 -0.00009
H13 -0.00001 0.01112 -0.00006
H14 0.00011 0.00275 -0.00008
H15 -0.00002 0.00900 0.00015
H16 -0.00003 0.00129 -0.00005
H17 -0.00004 0.00001 -0.00004
H18 0.00002 -0.00002 0.00000
H19 -0.00015 0.00009 0.00002
H20 0.00013 -0.00008 -0.00001
H21 -0.00001 0.00000 -0.00012
H22 0.00012 0.00015 -0.00031
H23 -0.00006 0.00002 0.00006
H24 0.00005 -0.00001 -0.00009
H25 0.00001 0.00004 -0.00011
H26 -0.00002 -0.00012 -0.00003
H27 0.00007 0.00006 0.00009
H28 -0.00008 -0.00009 0.00034
H29 -0.00003 0.00002 0.00005
H30 -0.00002 -0.00004 0.00001
Ti1 -0.00013 0.00021 0.00002
Ti2 -0.00008 0.02526 -0.00157
Ti3 0.00013 0.00932 -0.00019
Y1 -0.00002 -0.00022 0.00026
Y2 -0.00001 -0.00018 0.00001
Pb1 -0.00004 -0.00004 0.00005
Pb2 0.00004 0.00004 -0.00003
Pb3 -0.00006 0.00004 0.00005

H8 moved by -0.00001 -0.01500 0.00005; energy -51465.068311
H1 0.00001 0.00002 -0.00005
H2 0.00005 -0.00002 -0.00005
H3 0.00005 0.00006 0.00002
H4 -0.00002 -0.00005 0.00003
H5 -0.00005 0.00000 -0.00001
H6 0.00006 -0.00002 0.00002
H7 0.00004 0.00242 -0.00008
H8 0.00003 0.05762 0.00144
H9 -0.00001 -0.00131 -0.00004
H10 0.00001 -0.00008 -0.00007
H11 0.00000 -0.00013 -0.00007
H12 -0.00002 -0.00011 -0.00009
H13 0.00000 -0.01113 0.00002
H14 0.00010 -0.00279 -0.00007
H15 -0.00004 -0.00899 0.00019
H16 -0.00004 -0.00127 -0.00004
H17 -0.00004 0.00001 -0.00004
H18 0.00002 -0.00002 0.00000
H19 -0.00015 0.00009 0.00002
H20 0.00013 -0.00008 -0.00001
H21 -0.00001 -0.00005 -0.00012
H22 0.00012 0.00014 -0.00031
H23 -0.00006 0.00002 0.00006
H24 0.00005 -0.00001 -0.00009
H25 0.00001 0.00002 -0.00012
H26 -0.00003 -0.00005 -0.00003
H27 0.00007 0.00001 0.00010
H28 -0.00008 -0.00009 0.00034
H29 -0.00003 0.00002 0.00005
H30 -0.00002 -0.00004 0.00001
Ti1 -0.00013 -0.00022 0.00003
Ti2 -0.00002 -0.02544 -0.00129
Ti3 0.00009 -0.00891 -0.00015
Y1 -0.00003 0.00020 0.00026
Y2 0.00000 0.00022 0.00002
Pb1 -0.00003 -0.00001 0.00006
Pb2 0.00004 0.00003 -0.00003
Pb3 -0.00006 -0.00005 0.00005

H8 moved by 0.00017 0.00050 0.01499; energy -51465.068099
H1 0.00001 0.00002 -0.00005
H2 0.00005 -0.00002 -0.00005
H3 0.00005 0.00006 0.00002
H4 -0.00002 -0.00005 0.00003
H5 -0.00005 0.00000 -0.00001
H6 0.00006 -0.00002 0.00002
H7 0.00051 -0.00006 0.00889
H8 0.00084 -0.00185 -0.08622
H9 0.00002 0.00002 0.00076
H10 -0.00001 0.00001 0.00085
H11 0.00002 -0.00001 0.00056
H12 -0.00007 -0.00008 0.00012
H13 0.00039 0.00032 -0.00143
H14 0.00061 0.00007 -0.00082
H15 0.00020 0.00029 0.01220
H16 0.00013 0.00004 -0.00046
H17 -0.00004 0.00001 -0.00004
H18 0.00002 -0.00002 0.00000
H19 -0.00015 0.00009 0.00002
H20 0.00013 -0.00008 -0.00001
H21 -0.00004 -0.00003 -0.00009
H22 0.00012 0.00015 -0.00031
H23 -0.00006 0.00002 0.00006
H24 0.00005 -0.00001 -0.00008
H25 0.00000 0.00003 -0.00002
H26 0.00042 -0.00009 -0.00099
H27 0.00010 0.00003 0.00012
H28 -0.00008 -0.00009 0.00034
H29 -0.00003 0.00002 0.00005
H30 -0.00002 -0.00004 0.00001
Ti1 -0.00125 0.00002 0.00610
Ti2 -0.00027 0.00067 0.02650
Ti3 -0.00144 0.00055 0.03284
Y1 0.00003 0.00001 -0.00054
Y2 -0.00020 0.00003 0.00144
Pb1 -0.00007 -0.00003 0.00011
Pb2 0.00001 0.00004 0.00017
Pb3 0.00003 -0.00001 -0.00010

H8 moved by -0.00017 -0.00050 -0.01499; energy -51465.068088
H1 0.00001 0.00002 -0.00005
H2 0.00005 -0.00002 -0.00005
H3 0.00005 0.00006 0.00002
H4 -0.00002 -0.00005 0.00003
H5 -0.00005 0.00000 -0.00001
H6 0.00006 -0.00002 0.00002
H7 -0.00040 0.00003 -0.00870
H8 -0.00079 0.00204 0.08661
H9 -0.00003 -0.00005 -0.00090
H10 0.00003 0.00001 -0.00100
H11 -0.00001 -0.00001 -0.00069
H12 0.00003 -0.00005 -0.00028
H13 -0.00041 -0.00034 0.00149
H14 -0.00038 -0.00011 0.00071
H15 -0.00027 -0.00030 -0.01233
H16 -0.00020 -0.00003 0.00044
H17 -0.00004 0.00001 -0.00004
H18 0.00002 -0.00002 0.00000
H19 -0.00015 0.00009 0.00002
H20 0.00013 -0.00008 -0.00001
H21 0.00003 -0.00002 -0.00014
H22 0.00012 0.00014 -0.00031
H23 -0.00006 0.00002 0.00006
H24 0.00005 -0.00001 -0.00010
H25 0.00002 0.00004 -0.00022
H26 -0.00045 -0.00008 0.00090
H27 0.00003 0.00004 0.00007
H28 -0.00008 -0.00009 0.00035
H29 -0.00004 0.00002 0.00004
H30 -0.00002 -0.00005 0.00001
Ti1 0.00095 -0.00003 -0.00597
Ti2 0.00022 -0.00100 -0.02743
Ti3 0.00163 -0.00015 -0.03216
Y1 -0.00009 -0.00002 0.00107
Y2 0.00017 0.00001 -0.00146
Pb1 -0.00001 -0.00003 0.00000
Pb2 0.00006 0.00003 -0.00022
Pb3 -0.00016 -0.00001 0.00019

H9 moved by 0.01500 0.00000 0.00002; energy -51465.068384
H1 0.00001 0.00002 -0.00005
H2 0.00005 -0.00002 -0.00005
H3 0.00005 0.00006 0.00002
H4 -0.00002 -0.00005 0.00003
H5 -0.00005 0.00000 -0.00001
H6 0.00006 -0.00002 0.00002
H7 0.00019 -0.00001 0.00002
H8 -0.00002 0.00000 0.00004
H9 -0.04720 0.00013 0.00028
H10 0.00762 0.00001 -0.00023
H11 0.00168 0.00000 0.00000
H12 0.00152 -0.00006 -0.00011
H13 0.00118 0.00000 0.00011
H14 0.00010 -0.00002 -0.00013
H15 0.00132 0.00002 -0.00019
H16 0.02288 0.00002 0.00012
H17 -0.00004 0.00001 -0.00004
H18 0.00002 -0.00002 0.00000
H19 -0.00015 0.00009 0.00002
H20 0.00013 -0.00008 -0.00001
H21 -0.00004 -0.00002 -0.00014
H22 0.00011 0.00015 -0.00031
H23 -0.00006 0.00002 0.00006
H24 0.00005 -0.00001 -0.00009
H25 0.00078 0.00003 -0.00012
H26 0.00028 -0.00008 -0.00005
H27 0.00003 0.00003 0.00013
H28 -0.00008 -0.00009 0.00035
H29 -0.00003 0.00002 0.00005
H30 -0.00002 -0.00004 0.00001
Ti1 -0.00110 0.00000 0.00047
Ti2 0.00304 -0.00013 -0.00020
Ti3 0.00069 0.00021 -0.00013
Y1 -0.00163 -0.00001 0.00028
Y2 0.00871 -0.00013 -0.00018
Pb1 -0.00004 -0.00003 0.00001
Pb2 0.00004 0.00003 -0.00002
Pb3 -0.00006 -0.00001 0.00003

H9 moved by -0.01500 0.00000 -0.00002; energy -51465.068394
H1 0.00001 0.00002 -0.00005
H2 0.00005 -0.00002 -0.00005
H3 0.00005 0.00006 0.00002
H4 -0.00002 -0.00005 0.00003
H5 -0.00005 0.00000 -0.00001
H6 0.00006 -0.00002 0.00002
H7 -0.00009 -0.00001 -0.00001
H8 0.00006 -0.00001 -0.00001
H9 0.04717 -0.00016 -0.00030
H10 -0.00760 0.00000 -0.00009
H11 -0.00167 -0.00002 -0.00002
H12 -0.00157 -0.00007 -0.00007
H13 -0.00119 -0.00001 -0.00003
H14 0.00012 -0.00002 0.00005
H15 -0.00139 -0.00001 -0.00006
H16 -0.02295 0.00000 0.00004
H17 -0.00004 0.00001 -0.00004
H18 0.00002 -0.00002 0.00000
H19 -0.00015 0.00009 0.00002
H20 0.00013 -0.00008 -0.00001
H21 0.00002 -0.00003 -0.00009
H22 0.00012 0.00014 -0.00031
H23 -0.00006 0.00002 0.00006
H24 0.00005 -0.00001 -0.00009
H25 -0.00077 0.00003 -0.00011
H26 -0.00032 -0.00008 0.00001
H27 0.00010 0.00004 0.00007
H28 -0.00009 -0.00009 0.00034
H29 -0.00003 0.00002 0.00005
H30 -0.00002 -0.00004 0.00001
Ti1 0.00079 -0.00001 -0.00048
Ti2 -0.00306 -0.00005 0.00042
Ti3 -0.00050 0.00021 0.00027
Y1 0.00158 0.00000 0.00024
Y2 -0.00871 0.00018 0.00002
Pb1 -0.00004 -0.00003 0.00010
Pb2 0.00004 0.00003 -0.00003
Pb3 -0.00007 -0.00001 0.00007

H9 moved by 0.00001 0.01500 -0.00005; energy -51465.068428
H1 0.00001 0.00002 -0.00005
H2 0.00005 -0.00002 -0.00005
H3 0.00005 0.00006 0.00002
H4 -0.00002 -0.00005 0.00003
H5 -0.00005 0.00000 -0.00001
H6 0.00006 -0.00002 0.00002
H7 0.00005 0.00007 0.00001
H8 0.00003 0.00130 0.00003
H9 0.00010 -0.04208 0.00005
H10 0.00003 0.00214 -0.00003
H11 0.00001 0.00684 -0.00017
H12 -0.00002 0.00100 -0.00010
H13 0.00000 0.00052 -0.00001
H14 0.00012 -0.00019 -0.00004
H15 -0.00002 0.02332 0.00006
H16 -0.00001 0.00096 -0.00021
H17 -0.00004 0.00001 -0.00004
H18 0.00002 -0.00002 0.00000
H19 -0.00015 0.00009 0.00002
H20 0.00013 -0.00008 -0.00001
H21 -0.00001 0.00027 -0.00012
H22 0.00012 0.00016 -0.00031
H23 -0.00006 0.00002 0.00006
H24 0.00005 -0.00001 -0.00009
H25 0.00001 0.00024 -0.00011
H26 -0.00001 -0.00008 -0.00003
H27 0.00008 0.00033 0.00010
H28 -0.00008 -0.00010 0.00035
H29 -0.00003 0.00002 0.00005
H30 -0.00002 -0.00004 0.00001
Ti1 -0.00016 -0.00022 -0.00001
Ti2 -0.00008 0.00070 0.00025
Ti3 0.00011 0.00114 0.00010
Y1 -0.00003 -0.00152 0.00027
Y2 -0.00013 0.00510 -0.00015
Pb1 -0.00004 0.00009 0.00006
Pb2 0.00004 0.00009 -0.00002
Pb3 -0.00006 -0.00006 0.00005

H9 moved by -0.00001 -0.01500 0.00005; energy -51465.068428
H1 0.00001 0.00002 -0.00005
H2 0.00005 -0.00002 -0.00005
H3 0.00005 0.00006 0.00002
H4 -0.00002 -0.00005 0.00003
H5 -0.00005 0.00000 -0.00001
H6 0.00006 -0.00002 0.00002
H7 0.00004 -0.00009 0.00000
H8 0.00001 -0.00130 0.00005
H9 -0.00016 0.04206 -0.00011
H10 0.00000 -0.00213 0.00000
H11 0.00000 -0.00686 -0.00013
H12 -0.00002 -0.00113 -0.00012
H13 -0.00001 -0.00053 0.00001
H14 0.00011 0.00015 -0.00004
H15 -0.00004 -0.02331 0.00020
H16 -0.00006 -0.00095 -0.00014
H17 -0.00004 0.00001 -0.00004
H18 0.00002 -0.00002 0.00000
H19 -0.00015 0.00009 0.00002
H20 0.00013 -0.00008 -0.00001
H21 0.00000 -0.00032 -0.00012
H22 0.00012 0.00013 -0.00031
H23 -0.00006 0.00002 0.00006
H24 0.00005 -0.00001 -0.00009
H25 0.00001 -0.00018 -0.00012
H26 -0.00002 -0.00009 -0.00002
H27 0.00006 -0.00027 0.00009
H28 -0.00008 -0.00009 0.00033
H29 -0.00003 0.00002 0.00005
H30 -0.00002 -0.00004 0.00001
Ti1 -0.00012 0.00021 -0.00001
Ti2 0.00002 -0.00088 0.00008
Ti3 0.00011 -0.00073 0.00010
Y1 -0.00002 0.00151 0.00027
Y2 0.00014 -0.00506 -0.00010
Pb1 -0.00004 -0.00015 0.00006
Pb2 0.00004 -0.00002 -0.00002
Pb3 -0.00006 0.00005 0.00005

H9 moved by 0.00017 0.00050 0.01499; energy -51465.068382
H1 0.00001 0.00002 -0.00005
H2 0.00005 -0.00002 -0.00005
H3 0.00005 0.00006 0.00002
H4 -0.00002 -0.00005 0.00003
H5 -0.00005 0.00000 -0.00001
H6 0.00005 -0.00001 0.00002
H7 -0.00004 -0.00001 -0.00069
H8 0.00001 0.00004 0.00086
H9 -0.00019 -0.00145 -0.04204
H10 0.00002 0.00008 0.00776
H11 -0.00002 0.00021 0.00629
H12 -0.00015 -0.00002 0.00318
H13 0.00016 0.00002 0.00100
H14 0.00025 -0.00002 -0.00088
H15 0.00009 0.00073 0.00618
H16 0.00039 0.00005 0.00734
H17 -0.00004 0.00001 -0.00003
H18 0.00002 -0.00002 0.00000
H19 -0.00015 0.00009 0.00002
H20 0.00013 -0.00008 -0.00001
H21 0.00006 -0.00001 -0.00013
H22 0.00011 0.00017 -0.00031
H23 -0.00005 0.00002 0.00006
H24 0.00005 -0.00001 -0.00009
H25 -0.00002 0.00005 0.00030
H26 0.00009 -0.00008 0.00014
H27 0.00001 0.00004 0.00008
H28 -0.00008 -0.00010 0.00035
H29 -0.00003 0.00002 0.00006
H30 -0.00002 -0.00004 0.00001
Ti1 0.00005 -0.00001 0.00135
Ti2 -0.00053 -0.00006 -0.01129
Ti3 0.00023 0.00022 0.00537
Y1 0.00013 -0.00006 -0.00816
Y2 -0.00038 0.00024 0.02326
Pb1 -0.00017 -0.00003 0.00006
Pb2 0.00003 0.00004 -0.00003
Pb3 -0.00004 -0.00001 0.00000

H9 moved by -0.00017 -0.00050 -0.01499; energy -51465.068482
H1 0.00001 0.00002 -0.00005
H2 0.00005 -0.00002 -0.00005
H3 0.00005 0.00006 0.00003
H4 -0.00002 -0.00005 0.00003
H5 -0.00005 0.00000 -0.00001
H6 0.00006 -0.00002 0.00002
H7 0.00013 -0.00001 0.00068
H8 0.00003 -0.00004 -0.00080
H9 0.00019 0.00143 0.04049
H10 0.00000 -0.00007 -0.00793
H11 0.00003 -0.00024 -0.00646
H12 0.00011 -0.00011 -0.00334
H13 -0.00017 -0.00002 -0.00095
H14 -0.00003 -0.00002 0.00078
H15 -0.00016 -0.00071 -0.00623
H16 -0.00045 -0.00004 -0.00748
H17 -0.00004 0.00001 -0.00004
H18 0.00002 -0.00002 0.00000
H19 -0.00015 0.00009 0.00002
H20 0.00013 -0.00008 -0.00001
H21 -0.00008 -0.00004 -0.00011
H22 0.00012 0.00012 -0.00031
H23 -0.00006 0.00002 0.00006
H24 0.00005 -0.00001 -0.00009
H25 0.00004 0.00002 -0.00054
H26 -0.00013 -0.00008 -0.00019
H27 0.00013 0.00002 0.00011
H28 -0.00009 -0.00008 0.00034
H29 -0.00003 0.00002 0.00003
H30 -0.00002 -0.00005 0.00001
Ti1 -0.00033 0.00000 -0.00134
Ti2 0.00049 -0.00011 0.01281
Ti3 -0.00004 0.00019 -0.00511
Y1 -0.00018 0.00006 0.00875
Y2 0.00034 -0.00022 -0.02329
Pb1 0.00009 -0.00003 0.00006
Pb2 0.00005 0.00003 -0.00001
Pb3 -0.00008 -0.00001 0.00010

H10 moved by 0.01500 0.00000 0.00002; energy -51465.068346
H1 0.00001 0.00002 -0.00005
H2 0.00005 -0.00002 -0.00005
H3 0.00005 0.00006 0.00002
H4 -0.00002 -0.00005 0.00003
H5 -0.00005 0.00000 -0.00001
H6 0.00006 -0.00002 0.00002
H7 0.00004 -0.00001 0.00000
H8 0.00006 0.00000 0.00002
H9 0.00760 0.00000 -0.00004
H10 -0.05356 0.00001 0.00083
H11 0.00617 -0.00005 -0.00020
H12 0.00339 -0.00005 0.00000
H13 0.00015 0.00000 0.00004
H14 0.00016 -0.00002 -0.00004
H15 0.00047 0.00001 -0.00001
H16 0.00013 0.00001 -0.00004
H17 -0.00004 0.00001 -0.00004
H18 0.00002 -0.00002 0.00000
H19 -0.00015 0.00009 0.00002
H20 0.00013 -0.00008 -0.00001
H21 -0.00004 -0.00001 -0.00027
H22 0.00009 0.00015 -0.00031
H23 -0.00006 0.00002 0.00006
H24 0.00005 -0.00001 -0.00009
H25 0.00821 0.00004 -0.00012
H26 0.00000 -0.00008 -0.00003
H27 0.00005 0.00002 0.00026
H28 -0.00006 -0.00009 0.00035
H29 -0.00003 0.00002 0.00005
H30 -0.00002 -0.00004 0.00001
Ti1 0.00007 -0.00001 -0.00002
Ti2 -0.00079 -0.00009 0.00002
Ti3 -0.00042 0.00021 0.00006
Y1 0.01403 -0.00002 -0.00054
Y2 0.01432 0.00003 -0.00004
Pb1 -0.00004 -0.00003 0.00008
Pb2 0.00004 0.00003 -0.00002
Pb3 -0.00006 -0.00001 0.00005

H10 moved by -0.01500 0.00000 -0.00002; energy -51465.068336
H1 0.00001 0.00002 -0.00005
H2 0.00005 -0.00002 -0.00005
H3 0.00005 0.00006 0.00002
H4 -0.00002 -0.00005 0.00003
H5 -0.00005 0.00000 -0.00001
H6 0.00006 -0.00002 0.00002
H7 0.00005 -0.00001 0.00000
H8 -0.00002 0.00000 0.00005
H9 -0.00762 -0.00002 0.00010
H10 0.05359 0.00001 0.00063
H11 -0.00616 0.00003 -0.00001
H12 -0.00344 -0.00007 -0.00004
H13 -0.00016 0.00000 0.00001
H14 0.00006 -0.00002 -0.00005
H15 -0.00053 0.00000 0.00004
H16 -0.00021 0.00000 -0.00002
H17 -0.00004 0.00001 -0.00004
H18 0.00002 -0.00002 0.00000
H19 -0.00015 0.00009 0.00002
H20 0.00013 -0.00008 -0.00001
H21 0.00002 -0.00004 0.00004
H22 0.00014 0.00015 -0.00031
H23 -0.00006 0.00002 0.00006
H24 0.00005 -0.00001 -0.00009
H25 -0.00820 0.00003 -0.00013
H26 -0.00004 -0.00008 -0.00002
H27 0.00009 0.00005 -0.00005
H28 -0.00010 -0.00009 0.00034
H29 -0.00003 0.00002 0.00005
H30 -0.00002 -0.00004 0.00001
Ti1 -0.00035 0.00000 0.00003
Ti2 0.00076 -0.00009 -0.00019
Ti3 0.00062 0.00021 0.00015
Y1 -0.01407 -0.00001 -0.00042
Y2 -0.01435 0.00001 -0.00020
Pb1 -0.00005 -0.00003 0.00004
Pb2 0.00004 0.00003 -0.00002
Pb3 -0.00006 -0.00001 0.00005

H10 moved by 0.00001 0.01500 -0.00005; energy -51465.068166
H1 0.00001 0.00002 -0.00005
H2 0.00005 -0.00002 -0.00005
H3 0.00005 0.00006 0.00002
H4 -0.00002 -0.00005 0.00003
H5 -0.00005 0.00000 -0.00001
H6 0.00006 -0.00002 0.00002
H7 0.00005 -0.00003 0.00000
H8 0.00002 0.00009 0.00002
H9 0.00000 0.00213 -0.00016
H10 0.00001 -0.07683 -0.00110
H11 -0.00001 0.00829 -0.00004
H12 -0.00001 0.00967 -0.00017
H13 0.00000 0.00024 0.00003
H14 0.00011 -0.00008 -0.00005
H15 -0.00003 0.00105 0.00000
H16 -0.00003 0.00461 0.00002
H17 -0.00004 0.00001 -0.00004
H18 0.00002 -0.00002 0.00000
H19 -0.00015 0.00009 0.00002
H20 0.00013 -0.00008 -0.00001
H21 -0.00002 0.00028 -0.00012
H22 0.00011 0.00016 -0.00030
H23 -0.00006 0.00002 0.00006
H24 0.00005 -0.00001 -0.00009
H25 0.00002 0.00035 -0.00009
H26 -0.00002 -0.00009 -0.00002
H27 0.00008 0.00034 0.00009
H28 -0.00008 -0.00010 0.00036
H29 -0.00003 0.00002 0.00005
H30 -0.00002 -0.00004 0.00001
Ti1 -0.00014 0.00002 0.00001
Ti2 -0.00003 -0.00076 -0.00004
Ti3 0.00009 0.00064 0.00011
Y1 -0.00004 0.01020 0.00035
Y2 0.00001 0.03982 0.00104
Pb1 -0.00004 0.00001 0.00006
Pb2 0.00004 0.00005 -0.00002
Pb3 -0.00006 -0.00002 0.00005

H10 moved by -0.00001 -0.01500 0.00005; energy -51465.068166
H1 0.00001 0.00002 -0.00005
H2 0.00005 -0.00002 -0.00005
H3 0.00005 0.00006 0.00002
H4 -0.00002 -0.00005 0.00003
H5 -0.00005 0.00000 -0.00001
H6 0.00006 -0.00002 0.00002
H7 0.00005 0.00001 0.00000
H8 0.00002 -0.00009 0.00003
H9 -0.00001 -0.00215 -0.00013
H10 0.00003 0.07683 -0.00138
H11 0.00002 -0.00831 -0.00006
H12 -0.00003 -0.00980 -0.00014
H13 0.00000 -0.00025 0.00003
H14 0.00011 0.00005 -0.00004
H15 -0.00003 -0.00104 0.00001
H16 -0.00004 -0.00459 0.00005
H17 -0.00004 0.00001 -0.00004
H18 0.00002 -0.00002 0.00000
H19 -0.00015 0.00009 0.00002
H20 0.00013 -0.00008 -0.00001
H21 0.00001 -0.00033 -0.00012
H22 0.00012 0.00013 -0.00032
H23 -0.00006 0.00002 0.00006
H24 0.00005 -0.00001 -0.00009
H25 0.00000 -0.00029 -0.00010
H26 -0.00002 -0.00008 -0.00002
H27 0.00005 -0.00027 0.00009
H28 -0.00008 -0.00008 0.00033
H29 -0.00003 0.00002 0.00005
H30 -0.00002 -0.00004 0.00001
Ti1 -0.00013 -0.00003 0.00000
Ti2 0.00000 0.00058 -0.00005
Ti3 0.00010 -0.00023 0.00011
Y1 -0.00001 -0.01022 0.00039
Y2 -0.00004 -0.03978 0.00125
Pb1 -0.00004 -0.00006 0.00006
Pb2 0.00004 0.00002 -0.00002
Pb3 -0.00006 0.00001 0.00005

H10 moved by 0.00017 0.00050 0.01499; energy -51465.068114
H1 0.00002 0.00002 -0.00005
H2 0.00006 -0.00002 -0.00004
H3 0.00004 0.00007 0.00002
H4 -0.00001 -0.00006 0.00002
H5 -0.00005 0.00001 0.00000
H6 0.00005 -0.00001 0.00001
H7 0.00015 -0.00001 -0.00004
H8 0.00010 0.00000 0.00097
H9 0.00000 0.00007 0.00783
H10 -0.00038 -0.00270 -0.07447
H11 0.00015 0.00019 -0.00366
H12 -0.00024 0.00025 0.00522
H13 0.00016 0.00000 0.00051
H14 0.00019 -0.00002 -0.00007
H15 -0.00004 0.00005 0.00378
H16 -0.00004 0.00016 0.00537
H17 -0.00004 0.00001 -0.00003
H18 0.00002 -0.00002 0.00000
H19 -0.00015 0.00008 0.00002
H20 0.00014 -0.00008 0.00000
H21 0.00009 -0.00002 -0.00012
H22 0.00012 0.00017 -0.00025
H23 -0.00005 0.00001 0.00006
H24 0.00006 -0.00002 -0.00010
H25 0.00005 0.00003 0.00306
H26 0.00006 -0.00008 -0.00001
H27 -0.00002 0.00004 0.00008
H28 -0.00008 -0.00009 0.00025
H29 -0.00003 0.00002 0.00008
H30 -0.00003 -0.00004 0.00001
Ti1 -0.00014 -0.00001 0.00012
Ti2 -0.00046 -0.00011 -0.00806
Ti3 -0.00036 0.00021 0.00231
Y1 0.00025 0.00045 0.02488
Y2 0.00055 0.00144 0.03224
Pb1 -0.00011 -0.00003 0.00001
Pb2 0.00003 0.00004 -0.00007
Pb3 -0.00005 -0.00001 0.00010

H10 moved by -0.00017 -0.00050 -0.01499; energy -51465.068247
H1 0.00001 0.00002 -0.00005
H2 0.00005 -0.00002 -0.00005
H3 0.00006 0.00005 0.00003
H4 -0.00003 -0.00004 0.00003
H5 -0.00005 0.00000 -0.00001
H6 0.00006 -0.00002 0.00002
H7 -0.00006 -0.00001 0.00004
H8 -0.00005 -0.00001 -0.00088
H9 -0.00001 -0.00009 -0.00786
H10 0.00044 0.00257 0.07471
H11 -0.00015 -0.00021 0.00372
H12 0.00021 -0.00040 -0.00528
H13 -0.00016 -0.00001 -0.00045
H14 0.00004 -0.00002 -0.00003
H15 -0.00003 -0.00004 -0.00367
H16 -0.00003 -0.00014 -0.00532
H17 -0.00004 0.00001 -0.00004
H18 0.00002 -0.00002 -0.00001
H19 -0.00016 0.00010 0.00003
H20 0.00013 -0.00007 -0.00002
H21 -0.00009 -0.00003 -0.00011
H22 0.00011 0.00013 -0.00037
H23 -0.00006 0.00003 0.00007
H24 0.00004 0.00000 -0.00008
H25 -0.00004 0.00003 -0.00332
H26 -0.00010 -0.00008 -0.00004
H27 0.00014 0.00003 0.00011
H28 -0.00009 -0.00009 0.00044
H29 -0.00003 0.00002 0.00001
H30 -0.00001 -0.00005 0.00002
Ti1 -0.00015 0.00000 -0.00012
Ti2 0.00042 -0.00007 0.00779
Ti3 0.00053 0.00021 -0.00204
Y1 -0.00034 -0.00046 -0.02592
Y2 -0.00056 -0.00126 -0.03147
Pb1 0.00002 -0.00003 0.00011
Pb2 0.00005 0.00003 0.00003
Pb3 -0.00008 -0.00001 -0.00001

H11 moved by 0.01500 0.00000 0.00002; energy -51465.068168
H1 0.00001 0.00002 -0.00005
H2 0.00005 -0.00002 -0.00005
H3 0.00005 0.00006 0.00002
H4 -0.00002 -0.00005 0.00003
H5 -0.00005 0.00000 -0.00001
H6 0.00006 -0.00002 0.00002
H7 0.00016 -0.00001 0.00000
H8 0.00010 0.00000 0.00006
H9 0.00167 0.00000 -0.00017
H10 0.00618 -0.00001 0.00002
H11 -0.07576 0.00000 -0.00126
H12 0.01252 -0.00005 -0.00012
H13 0.00000 0.00000 0.00005
H14 0.00007 -0.00002 -0.00005
H15 0.00427 0.00001 0.00008
H16 0.00073 0.00001 -0.00002
H17 -0.00004 0.00001 -0.00004
H18 0.00002 -0.00002 0.00000
H19 -0.00015 0.00009 0.00002
H20 0.00013 -0.00008 -0.00001
H21 -0.00029 -0.00003 -0.00013
H22 0.00011 0.00015 -0.00031
H23 -0.00006 0.00002 0.00006
H24 0.00005 -0.00001 -0.00009
H25 -0.00005 0.00004 -0.00010
H26 0.00005 -0.00008 -0.00001
H27 -0.00020 0.00004 0.00011
H28 -0.00008 -0.00009 0.00034
H29 -0.00003 0.00002 0.00005
H30 -0.00002 -0.00004 0.00001
Ti1 -0.00058 0.00000 0.00010
Ti2 0.00042 -0.00010 -0.00004
Ti3 0.00023 0.00021 -0.00002
Y1 0.01367 -0.00004 0.00032
Y2 0.03686 0.00002 0.00111
Pb1 -0.00005 -0.00003 0.00004
Pb2 0.00004 0.00003 -0.00002
Pb3 -0.00006 -0.00001 0.00004

H11 moved by -0.01500 0.00000 -0.00002; energy -51465.068181
H1 0.00001 0.00002 -0.00005
H2 0.00005 -0.00002 -0.00005
H3 0.00005 0.00006 0.00002
H4 -0.00002 -0.00005 0.00003
H5 -0.00005 0.00000 -0.00001
H6 0.00006 -0.00002 0.00002
H7 -0.00006 -0.00001 0.00000
H8 -0.00005 0.00000 0.00002
H9 -0.00169 -0.00002 -0.00010
H10 -0.00615 0.00002 -0.00013
H11 0.07577 -0.00003 -0.00098
H12 -0.01256 -0.00008 -0.00022
H13 -0.00001 0.00000 0.00000
H14 0.00016 -0.00002 -0.00005
H15 -0.00433 0.00000 0.00006
H16 -0.00080 0.00001 -0.00003
H17 -0.00004 0.00001 -0.00004
H18 0.00002 -0.00002 0.00000
H19 -0.00015 0.00009 0.00002
H20 0.00013 -0.00008 -0.00001
H21 0.00026 -0.00002 -0.00011
H22 0.00012 0.00014 -0.00031
H23 -0.00006 0.00002 0.00006
H24 0.00005 -0.00001 -0.00009
H25 0.00006 0.00003 -0.00012
H26 -0.00009 -0.00008 -0.00004
H27 0.00034 0.00002 0.00008
H28 -0.00008 -0.00009 0.00034
H29 -0.00003 0.00002 0.00005
H30 -0.00002 -0.00004 0.00001
Ti1 0.00030 -0.00001 -0.00010
Ti2 -0.00046 -0.00008 -0.00004
Ti3 -0.00004 0.00021 0.00023
Y1 -0.01372 0.00002 0.00039
Y2 -0.03688 0.00002 0.00100
Pb1 -0.00004 -0.00003 0.00007
Pb2 0.00004 0.00003 -0.00003
Pb3 -0.00006 -0.00001 0.00005

H11 moved by 0.00001 0.01500 -0.00005; energy -51465.068364
H1 0.00001 0.00002 -0.00005
H2 0.00005 -0.00002 -0.00005
H3 0.00005 0.00006 0.00002
H4 -0.00002 -0.00005 0.00003
H5 -0.00005 0.00000 -0.00001
H6 0.00006 -0.00002 0.00002
H7 0.00005 0.00004 0.00000
H8 0.00002 0.00012 0.00002
H9 0.00000 0.00684 -0.00002
H10 -0.00002 0.00831 -0.00013
H11 -0.00001 -0.05063 0.00105
H12 -0.00001 0.00156 0.00003
H13 0.00000 -0.00003 0.00003
H14 0.00011 -0.00004 -0.00005
H15 -0.00002 0.00040 -0.00001
H16 -0.00003 0.00077 -0.00003
H17 -0.00004 0.00001 -0.00004
H18 0.00002 -0.00002 0.00000
H19 -0.00015 0.00009 0.00002
H20 0.00013 -0.00008 -0.00001
H21 -0.00002 0.00157 -0.00011
H22 0.00011 0.00017 -0.00030
H23 -0.00006 0.00002 0.00006
H24 0.00005 -0.00001 -0.00009
H25 0.00000 0.00064 -0.00006
H26 -0.00002 -0.00008 -0.00002
H27 0.00009 0.00163 0.00010
H28 -0.00008 -0.00010 0.00037
H29 -0.00003 0.00002 0.00005
H30 -0.00002 -0.00004 0.00001
Ti1 -0.00013 -0.00013 0.00000
Ti2 -0.00003 -0.00085 -0.00004
Ti3 0.00011 0.00019 0.00011
Y1 -0.00001 0.01575 -0.00083
Y2 -0.00002 0.01388 -0.00016
Pb1 -0.00004 -0.00002 0.00006
Pb2 0.00004 0.00004 -0.00002
Pb3 -0.00006 -0.00001 0.00005

H11 moved by -0.00001 -0.01500 0.00005; energy -51465.068363
H1 0.00001 0.00002 -0.00005
H2 0.00005 -0.00002 -0.00005
H3 0.00005 0.00006 0.00002
H4 -0.00002 -0.00005 0.00003
H5 -0.00005 0.00000 -0.00001
H6 0.00006 -0.00002 0.00002
H7 0.00005 -0.00007 0.00000
H8 0.00002 -0.00012 0.00004
H9 -0.00002 -0.00686 0.00002
H10 0.00005 -0.00829 0.00000
H11 0.00002 0.05061 0.00046
H12 -0.00003 -0.00169 -0.00004
H13 0.00000 0.00002 0.00003
H14 0.00011 0.00000 -0.00005
H15 -0.00004 -0.00040 0.00000
H16 -0.00004 -0.00075 -0.00002
H17 -0.00004 0.00001 -0.00004
H18 0.00002 -0.00002 0.00000
H19 -0.00015 0.00009 0.00002
H20 0.00013 -0.00008 -0.00001
H21 0.00005 -0.00162 -0.00015
H22 0.00012 0.00012 -0.00032
H23 -0.00006 0.00002 0.00006
H24 0.00005 -0.00001 -0.00009
H25 0.00001 -0.00057 -0.00013
H26 -0.00002 -0.00009 -0.00002
H27 0.00001 -0.00157 0.00006
H28 -0.00008 -0.00008 0.00032
H29 -0.00003 0.00002 0.00005
H30 -0.00002 -0.00004 0.00001
Ti1 -0.00014 0.00012 0.00000
Ti2 0.00000 0.00067 -0.00010
Ti3 0.00009 0.00023 0.00010
Y1 -0.00004 -0.01576 -0.00017
Y2 -0.00002 -0.01385 -0.00010
Pb1 -0.00004 -0.00004 0.00006
Pb2 0.00004 0.00003 -0.00002
Pb3 -0.00006 0.00000 0.00005

H11 moved by 0.00017 0.00050 0.01499; energy -51465.068144
H1 0.00002 0.00002 -0.00005
H2 0.00005 -0.00002 -0.00004
H3 0.00004 0.00006 0.00002
H4 -0.00002 -0.00006 0.00003
H5 -0.00005 0.00001 -0.00001
H6 0.00005 -0.00001 0.00002
H7 0.00015 -0.00001 0.00004
H8 0.00010 0.00000 0.00066
H9 0.00001 0.00022 0.00636
H10 0.00000 0.00028 -0.00374
H11 -0.00093 -0.00158 -0.07206
H12 0.00000 -0.00013 0.00722
H13 0.00010 0.00000 0.00071
H14 0.00014 -0.00002 -0.00015
H15 -0.00006 0.00003 0.00533
H16 -0.00002 0.00004 0.00336
H17 -0.00004 0.00001 -0.00003
H18 0.00002 -0.00002 0.00000
H19 -0.00015 0.00008 0.00002
H20 0.00013 -0.00008 0.00000
H21 -0.00134 0.00005 0.00033
H22 0.00011 0.00022 -0.00036
H23 -0.00005 0.00002 0.00006
H24 0.00006 -0.00001 -0.00009
H25 -0.00004 0.00008 0.00080
H26 0.00006 -0.00008 0.00000
H27 0.00140 0.00010 0.00054
H28 -0.00007 -0.00011 0.00038
H29 -0.00003 0.00002 0.00007
H30 -0.00003 -0.00004 0.00001
Ti1 -0.00026 -0.00001 0.00057
Ti2 -0.00019 -0.00014 -0.00706
Ti3 -0.00039 0.00019 0.00153
Y1 0.00037 0.00039 0.02539
Y2 0.00101 0.00049 0.03013
Pb1 -0.00011 -0.00003 0.00001
Pb2 0.00003 0.00003 -0.00006
Pb3 -0.00005 -0.00001 0.00006

H11 moved by -0.00017 -0.00050 -0.01499; energy -51465.068259
H1 0.00001 0.00002 -0.00005
H2 0.00005 -0.00002 -0.00005
H3 0.00005 0.00005 0.00003
H4 -0.00003 -0.00005 0.00003
H5 -0.00005 0.00000 -0.00001
H6 0.00006 -0.00002 0.00002
H7 -0.00006 -0.00001 -0.00005
H8 -0.00006 -0.00001 -0.00059
H9 -0.00003 -0.00024 -0.00639
H10 0.00003 -0.00027 0.00365
H11 0.00088 0.00164 0.07184
H12 -0.00005 0.00000 -0.00730
H13 -0.00010 -0.00001 -0.00063
H14 0.00009 -0.00002 0.00006
H15 0.00001 -0.00002 -0.00521
H16 -0.00005 -0.00002 -0.00329
H17 -0.00004 0.00001 -0.00004
H18 0.00002 -0.00002 0.00000
H19 -0.00016 0.00010 0.00002
H20 0.00013 -0.00008 -0.00002
H21 0.00134 -0.00011 -0.00058
H22 0.00012 0.00008 -0.00026
H23 -0.00006 0.00003 0.00006
H24 0.00005 0.00000 -0.00008
H25 0.00005 -0.00001 -0.00105
H26 -0.00010 -0.00008 -0.00005
H27 -0.00128 -0.00004 -0.00037
H28 -0.00009 -0.00008 0.00031
H29 -0.00003 0.00002 0.00002
H30 -0.00001 -0.00005 0.00001
Ti1 0.00000 -0.00001 -0.00060
Ti2 0.00012 -0.00004 0.00681
Ti3 0.00058 0.00023 -0.00122
Y1 -0.00042 -0.00050 -0.02611
Y2 -0.00098 -0.00046 -0.02907
Pb1 0.00003 -0.00003 0.00011
Pb2 0.00004 0.00003 0.00001
Pb3 -0.00007 -0.00001 0.00003

H12 moved by 0.01500 0.00000 0.00002; energy -51465.068582
H1 0.00001 0.00002 -0.00005
H2 0.00005 -0.00002 -0.00005
H3 0.00005 0.00006 0.00002
H4 -0.00002 -0.00005 0.00003
H5 -0.00005 0.00000 -0.00001
H6 0.00006 -0.00002 0.00002
H7 -0.00002 -0.00001 0.00001
H8 0.00041 -0.00001 -0.00002
H9 0.00154 -0.00001 -0.00022
H10 0.00342 0.00002 -0.00053
H11 0.01255 -0.00001 -0.00007
H12 -0.02362 0.00007 -0.00035
H13 0.00012 0.00000 0.00006
H14 0.00002 -0.00002 -0.00002
H15 0.00046 0.00000 -0.00005
H16 0.00011 0.00000 -0.00006
H17 -0.00004 0.00001 -0.00004
H18 0.00002 -0.00002 0.00000
H19 -0.00015 0.00009 0.00002
H20 0.00013 -0.00008 -0.00001
H21 0.00153 -0.00004 0.00187
H22 0.00004 0.00015 -0.00030
H23 -0.00006 0.00002 0.00006
H24 0.00005 -0.00001 -0.00009
H25 0.00286 0.00007 0.00006
H26 -0.00006 -0.00008 -0.00005
H27 0.00165 0.00006 -0.00204
H28 -0.00007 -0.00010 0.00035
H29 -0.00003 0.00002 0.00005
H30 -0.00002 -0.00004 0.00001
Ti1 0.00110 -0.00001 -0.00013
Ti2 -0.00144 -0.00008 0.00032
Ti3 -0.00117 0.00020 -0.00002
Y1 0.00274 -0.00019 0.00055
Y2 -0.00210 0.00001 0.00053
Pb1 -0.00003 -0.00003 0.00011
Pb2 0.00004 0.00003 -0.00001
Pb3 -0.00007 -0.00001 0.00004

H12 moved by -0.01500 0.00000 -0.00002; energy -51465.068550
H1 0.00001 0.00002 -0.00005
H2 0.00005 -0.00002 -0.00005
H3 0.00005 0.00006 0.00002
H4 -0.00002 -0.00005 0.00003
H5 -0.00005 0.00000 -0.00001
H6 0.00006 -0.00002 0.00002
H7 0.00012 -0.00001 -0.00001
H8 -0.00039 0.00000 0.00009
H9 -0.00154 -0.00001 0.00006
H10 -0.00340 0.00000 -0.00002
H11 -0.01253 -0.00001 0.00015
H12 0.02353 -0.00023 -0.00009
H13 -0.00012 0.00000 -0.00001
H14 0.00021 -0.00002 -0.00007
H15 -0.00051 0.00001 0.00010
H16 -0.00018 0.00001 0.00005
H17 -0.00004 0.00001 -0.00004
H18 0.00002 -0.00002 0.00000
H19 -0.00015 0.00009 0.00002
H20 0.00013 -0.00008 -0.00001
H21 -0.00154 -0.00001 -0.00220
H22 0.00019 0.00014 -0.00031
H23 -0.00006 0.00002 0.00006
H24 0.00005 -0.00001 -0.00009
H25 -0.00286 -0.00001 -0.00002
H26 0.00002 -0.00008 0.00000
H27 -0.00151 0.00001 0.00214
H28 -0.00010 -0.00009 0.00033
H29 -0.00003 0.00002 0.00005
H30 -0.00002 -0.00004 0.00001
Ti1 -0.00142 0.00000 0.00010
Ti2 0.00141 -0.00010 -0.00036
Ti3 0.00141 0.00021 0.00024
Y1 -0.00275 0.00021 0.00001
Y2 0.00206 0.00003 -0.00020
Pb1 -0.00005 -0.00003 0.00001
Pb2 0.00003 0.00003 -0.00003
Pb3 -0.00006 -0.00001 0.00006

H12 moved by 0.00001 0.01500 -0.00005; energy -51465.068393
H1 0.00001 0.00002 -0.00005
H2 0.00005 -0.00002 -0.00005
H3 0.00005 0.00006 0.00002
H4 -0.00002 -0.00005 0.00003
H5 -0.00005 0.00000 -0.00001
H6 0.00006 -0.00002 0.00002
H7 0.00005 -0.00003 0.00000
H8 0.00002 0.00005 0.00001
H9 -0.00001 0.00105 -0.00006
H10 0.00002 0.00974 -0.00006
H11 0.00002 0.00162 -0.00035
H12 0.00012 -0.04666 0.00005
H13 0.00000 0.00016 0.00004
H14 0.00011 -0.00010 -0.00005
H15 -0.00003 0.00021 0.00004
H16 -0.00004 0.00038 -0.00001
H17 -0.00004 0.00001 -0.00004
H18 0.00002 -0.00002 0.00000
H19 -0.00015 0.00009 0.00002
H20 0.00013 -0.00008 -0.00001
H21 -0.00007 0.00198 -0.00007
H22 0.00011 0.00020 -0.00031
H23 -0.00006 0.00002 0.00006
H24 0.00005 -0.00001 -0.00009
H25 0.00001 0.01460 -0.00032
H26 -0.00002 -0.00010 -0.00002
H27 0.00014 0.00206 0.00016
H28 -0.00008 -0.00009 0.00042
H29 -0.00003 0.00002 0.00005
H30 -0.00002 -0.00004 0.00001
Ti1 -0.00011 0.00014 0.00000
Ti2 -0.00008 -0.00117 -0.00003
Ti3 0.00011 0.00049 0.00015
Y1 -0.00018 0.01529 0.00023
Y2 -0.00002 0.00017 0.00012
Pb1 -0.00004 -0.00001 0.00006
Pb2 0.00004 0.00005 -0.00002
Pb3 -0.00006 -0.00002 0.00005

H12 moved by -0.00001 -0.01500 0.00005; energy -51465.068394
H1 0.00001 0.00002 -0.00005
H2 0.00005 -0.00002 -0.00005
H3 0.00005 0.00006 0.00002
H4 -0.00002 -0.00005 0.00003
H5 -0.00005 0.00000 -0.00001
H6 0.00006 -0.00002 0.00002
H7 0.00005 0.00000 0.00000
H8 0.00002 -0.00005 0.00004
H9 -0.00001 -0.00108 -0.00005
H10 0.00000 -0.00972 -0.00003
H11 -0.00001 -0.00164 -0.00006
H12 -0.00018 0.04652 -0.00018
H13 -0.00001 -0.00017 0.00003
H14 0.00011 0.00006 -0.00005
H15 -0.00004 -0.00020 0.00000
H16 -0.00004 -0.00036 -0.00002
H17 -0.00004 0.00001 -0.00004
H18 0.00002 -0.00002 0.00000
H19 -0.00015 0.00009 0.00002
H20 0.00013 -0.00008 -0.00001
H21 -0.00005 -0.00203 -0.00003
H22 0.00012 0.00009 -0.00032
H23 -0.00006 0.00002 0.00006
H24 0.00005 -0.00001 -0.00009
H25 0.00001 -0.01453 -0.00023
H26 -0.00002 -0.00006 -0.00002
H27 0.00010 -0.00200 0.00016
H28 -0.00008 -0.00010 0.00027
H29 -0.00003 0.00002 0.00005
H30 -0.00002 -0.00004 0.00001
Ti1 -0.00016 -0.00016 0.00000
Ti2 0.00002 0.00099 -0.00010
Ti3 0.00010 -0.00007 0.00008
Y1 0.00016 -0.01530 0.00035
Y2 -0.00001 -0.00013 0.00009
Pb1 -0.00004 -0.00005 0.00006
Pb2 0.00004 0.00002 -0.00002
Pb3 -0.00006 0.00000 0.00005

H12 moved by 0.00017 0.00050 0.01499; energy -51465.068447
H1 0.00002 0.00002 -0.00005
H2 0.00005 -0.00002 -0.00005
H3 0.00004 0.00006 0.00002
H4 -0.00002 -0.00006 0.00003
H5 -0.00005 0.00001 -0.00001
H6 0.00005 -0.00001 0.00002
H7 0.00004 -0.00001 -0.00015
H8 0.00011 0.00000 0.00023
H9 -0.00001 0.00005 0.00323
H10 0.00007 0.00033 0.00519
H11 0.00020 0.00010 0.00724
H12 -0.00037 -0.00160 -0.03773
H13 -0.00003 0.00000 0.00024
H14 0.00017 -0.00003 -0.00011
H15 -0.00012 0.00002 0.00080
H16 -0.00002 0.00003 0.00099
H17 -0.00004 0.00001 -0.00003
H18 0.00002 -0.00002 0.00000
H19 -0.00015 0.00009 0.00002
H20 0.00014 -0.00008 -0.00001
H21 -0.00130 -0.00002 0.00214
H22 0.00011 0.00021 -0.00027
H23 -0.00005 0.00002 0.00006
H24 0.00006 -0.00001 -0.00010
H25 -0.00001 0.00051 0.00118
H26 0.00003 -0.00008 0.00001
H27 0.00137 0.00002 0.00233
H28 -0.00009 -0.00010 0.00049
H29 -0.00003 0.00002 0.00007
H30 -0.00003 -0.00004 0.00001
Ti1 -0.00015 0.00000 0.00019
Ti2 -0.00004 -0.00016 -0.00387
Ti3 -0.00019 0.00023 0.00088
Y1 0.00005 0.00055 0.02720
Y2 0.00028 -0.00003 -0.01026
Pb1 -0.00006 -0.00003 0.00004
Pb2 0.00003 0.00004 -0.00007
Pb3 -0.00006 -0.00001 0.00007

H12 moved by -0.00017 -0.00050 -0.01499; energy -51465.068471
H1 0.00001 0.00002 -0.00005
H2 0.00005 -0.00002 -0.00005
H3 0.00005 0.00005 0.00003
H4 -0.00003 -0.00005 0.00003
H5 -0.00005 0.00000 -0.00001
H6 0.00006 -0.00002 0.00002
H7 0.00005 -0.00001 0.00015
H8 -0.00006 0.00000 -0.00016
H9 0.00000 -0.00006 -0.00329
H10 -0.00004 -0.00031 -0.00530
H11 -0.00018 -0.00012 -0.00726
H12 0.00032 0.00148 0.03768
H13 0.00002 -0.00001 -0.00018
H14 0.00005 -0.00001 0.00002
H15 0.00005 -0.00001 -0.00073
H16 -0.00005 -0.00001 -0.00098
H17 -0.00004 0.00001 -0.00004
H18 0.00002 -0.00002 0.00000
H19 -0.00015 0.00009 0.00002
H20 0.00013 -0.00007 0.00000
H21 0.00133 -0.00003 -0.00247
H22 0.00012 0.00008 -0.00035
H23 -0.00006 0.00003 0.00006
H24 0.00005 0.00000 -0.00008
H25 0.00002 -0.00046 -0.00141
H26 -0.00006 -0.00008 -0.00006
H27 -0.00128 0.00004 -0.00224
H28 -0.00008 -0.00009 0.00020
H29 -0.00003 0.00002 0.00002
H30 -0.00001 -0.00005 0.00001
Ti1 -0.00012 -0.00001 -0.00019
Ti2 -0.00001 -0.00003 0.00365
Ti3 0.00038 0.00019 -0.00061
Y1 -0.00011 -0.00057 -0.02663
Y2 -0.00030 0.00006 0.01007
Pb1 -0.00002 -0.00003 0.00007
Pb2 0.00004 0.00003 0.00003
Pb3 -0.00007 -0.00001 0.00002

H13 moved by 0.01500 0.00000 0.00002; energy -51465.068200
H1 0.00001 0.00002 -0.00005
H2 0.00005 -0.00002 -0.00005
H3 0.00005 0.00006 0.00002
H4 -0.00002 -0.00005 0.00003
H5 -0.00005 0.00000 -0.00001
H6 0.00006 -0.00002 0.00002
H7 0.00161 -0.00001 0.00016
H8 0.01084 -0.00001 0.00025
H9 0.00118 0.00000 0.00010
H10 0.00017 0.00001 0.00008
H11 0.00001 -0.00001 0.00004
H12 0.00010 -0.00006 -0.00011
H13 -0.07053 0.00002 0.00318
H14 -0.00302 -0.00001 0.00033
H15 0.00105 0.00001 0.00045
H16 0.01100 0.00001 0.00040
H17 -0.00004 0.00001 -0.00004
H18 0.00002 -0.00002 0.00000
H19 -0.00015 0.00009 0.00002
H20 0.00013 -0.00008 -0.00001
H21 -0.00003 -0.00002 -0.00011
H22 0.00011 0.00015 -0.00031
H23 -0.00006 0.00002 0.00006
H24 0.00005 -0.00001 -0.00009
H25 0.00003 0.00003 -0.00010
H26 0.00043 -0.00008 0.00011
H27 0.00008 0.00003 0.00010
H28 -0.00008 -0.00009 0.00034
H29 -0.00004 0.00002 0.00005
H30 -0.00002 -0.00004 0.00001
Ti1 -0.00133 0.00001 -0.00016
Ti2 0.03467 -0.00014 -0.00407
Ti3 0.01349 0.00021 -0.00045
Y1 -0.00024 -0.00001 0.00012
Y2 0.00048 0.00001 -0.00055
Pb1 0.00002 -0.00003 0.00025
Pb2 0.00003 0.00003 -0.00006
Pb3 -0.00005 -0.00001 0.00004

H13 moved by -0.01500 0.00000 -0.00002; energy -51465.068230
H1 0.00001 0.00002 -0.00005
H2 0.00005 -0.00002 -0.00005
H3 0.00005 0.00006 0.00002
H4 -0.00002 -0.00005 0.00003
H5 -0.00005 0.00000 -0.00001
H6 0.00006 -0.00002 0.00002
H7 -0.00152 -0.00001 -0.00021
H8 -0.01079 0.00001 -0.00030
H9 -0.00119 -0.00002 -0.00020
H10 -0.00014 0.00001 -0.00024
H11 0.00000 -0.00001 -0.00016
H12 -0.00014 -0.00007 -0.00006
H13 0.07046 -0.00002 0.00055
H14 0.00325 -0.00003 -0.00057
H15 -0.00111 0.00000 -0.00052
H16 -0.01106 0.00000 -0.00012
H17 -0.00004 0.00001 -0.00004
H18 0.00002 -0.00002 0.00000
H19 -0.00015 0.00009 0.00002
H20 0.00013 -0.00008 -0.00001
H21 0.00002 -0.00003 -0.00012
H22 0.00012 0.00014 -0.00031
H23 -0.00006 0.00002 0.00006
H24 0.00005 -0.00001 -0.00008
H25 -0.00002 0.00003 -0.00013
H26 -0.00047 -0.00008 -0.00018
H27 0.00005 0.00003 0.00009
H28 -0.00008 -0.00009 0.00034
H29 -0.00003 0.00002 0.00005
H30 -0.00002 -0.00004 0.00001
Ti1 0.00104 -0.00002 0.00017
Ti2 -0.03463 -0.00006 0.00077
Ti3 -0.01335 0.00021 0.00022
Y1 0.00019 0.00000 0.00039
Y2 -0.00049 0.00003 0.00065
Pb1 -0.00010 -0.00003 -0.00014
Pb2 0.00005 0.00003 0.00002
Pb3 -0.00007 -0.00001 0.00005

H13 moved by 0.00001 0.01500 -0.00005; energy -51465.068301
H1 0.00001 0.00002 -0.00005
H2 0.00005 -0.00002 -0.00005
H3 0.00005 0.00006 0.00002
H4 -0.00002 -0.00005 0.00003
H5 -0.00005 0.00000 -0.00001
H6 0.00006 -0.00002 0.00002
H7 0.00005 0.00224 0.00003
H8 0.00002 0.01112 0.00006
H9 -0.00001 0.00052 -0.00006
H10 0.00001 0.00025 -0.00006
H11 0.00001 -0.00004 -0.00004
H12 -0.00002 0.00010 -0.00008
H13 -0.00001 -0.05903 -0.00151
H14 0.00013 0.00611 -0.00016
H15 -0.00002 0.00346 0.00002
H16 -0.00003 -0.00519 0.00011
H17 -0.00004 0.00001 -0.00004
H18 0.00002 -0.00002 0.00000
H19 -0.00015 0.00009 0.00002
H20 0.00013 -0.00008 -0.00001
H21 -0.00001 0.00003 -0.00012
H22 0.00012 0.00015 -0.00031
H23 -0.00006 0.00002 0.00006
H24 0.00005 -0.00001 -0.00009
H25 0.00001 0.00008 -0.00011
H26 -0.00001 -0.00068 -0.00003
H27 0.00007 0.00009 0.00009
H28 -0.00008 -0.00009 0.00035
H29 -0.00003 0.00002 0.00005
H30 -0.00002 -0.00004 0.00001
Ti1 -0.00020 -0.00032 0.00001
Ti2 -0.00001 0.00470 0.00028
Ti3 0.00012 0.03622 0.00127
Y1 -0.00003 -0.00016 0.00024
Y2 -0.00002 0.00037 -0.00004
Pb1 -0.00004 0.00004 0.00006
Pb2 0.00004 0.00006 -0.00002
Pb3 -0.00006 0.00001 0.00005

H13 moved by -0.00001 -0.01500 0.00005; energy -51465.068301
H1 0.00001 0.00002 -0.00005
H2 0.00005 -0.00002 -0.00005
H3 0.00005 0.00006 0.00002
H4 -0.00002 -0.00005 0.00003
H5 -0.00005 0.00000 -0.00001
H6 0.00006 -0.00002 0.00002
H7 0.00004 -0.00226 0.00004
H8 0.00004 -0.01113 0.00013
H9 -0.00001 -0.00054 -0.00006
H10 0.00001 -0.00024 -0.00006
H11 0.00000 0.00002 -0.00005
H12 -0.00002 -0.00023 -0.00008
H13 0.00001 0.05901 -0.00191
H14 0.00012 -0.00615 -0.00012
H15 -0.00004 -0.00346 0.00003
H16 -0.00004 0.00521 0.00007
H17 -0.00004 0.00001 -0.00004
H18 0.00002 -0.00002 0.00000
H19 -0.00015 0.00009 0.00002
H20 0.00013 -0.00008 -0.00001
H21 0.00000 -0.00008 -0.00012
H22 0.00012 0.00014 -0.00031
H23 -0.00006 0.00002 0.00006
H24 0.00005 -0.00001 -0.00009
H25 0.00001 -0.00002 -0.00011
H26 -0.00002 0.00051 -0.00004
H27 0.00006 -0.00002 0.00010
H28 -0.00008 -0.00009 0.00034
H29 -0.00003 0.00002 0.00005
H30 -0.00002 -0.00004 0.00001
Ti1 -0.00013 0.00031 0.00001
Ti2 -0.00003 -0.00487 0.00029
Ti3 0.00009 -0.03580 0.00157
Y1 -0.00003 0.00015 0.00024
Y2 -0.00001 -0.00033 0.00000
Pb1 -0.00004 -0.00009 0.00006
Pb2 0.00004 0.00001 -0.00002
Pb3 -0.00006 -0.00003 0.00005

H13 moved by 0.00017 0.00050 0.01499; energy -51465.068024
H1 0.00001 0.00002 -0.00005
H2 0.00005 -0.00002 -0.00005
H3 0.00005 0.00006 0.00002
H4 -0.00002 -0.00005 0.00003
H5 -0.00005 0.00000 -0.00001
H6 0.00006 -0.00002 0.00002
H7 0.00019 0.00005 -0.00075
H8 0.00059 0.00032 -0.00144
H9 0.00008 0.00000 0.00091
H10 0.00003 0.00002 0.00040
H11 0.00003 -0.00001 0.00060
H12 0.00001 -0.00006 0.00011
H13 0.00061 -0.00215 -0.09159
H14 0.00047 0.00020 0.01050
H15 0.00004 0.00011 -0.00052
H16 0.00019 -0.00011 0.01175
H17 -0.00004 0.00001 -0.00004
H18 0.00002 -0.00002 0.00000
H19 -0.00015 0.00009 0.00002
H20 0.00013 -0.00008 -0.00001
H21 -0.00006 -0.00002 -0.00011
H22 0.00012 0.00015 -0.00031
H23 -0.00006 0.00002 0.00006
H24 0.00005 -0.00001 -0.00010
H25 0.00001 0.00003 -0.00002
H26 0.00017 -0.00010 0.00067
H27 0.00012 0.00004 0.00010
H28 -0.00008 -0.00009 0.00034
H29 -0.00004 0.00002 0.00004
H30 -0.00002 -0.00004 0.00001
Ti1 -0.00091 0.00000 0.00590
Ti2 -0.00189 0.00016 0.03301
Ti3 0.00044 0.00145 0.02953
Y1 -0.00006 -0.00002 -0.00045
Y2 -0.00001 0.00004 0.00166
Pb1 -0.00004 -0.00003 -0.00019
Pb2 0.00004 0.00003 -0.00027
Pb3 -0.00007 -0.00001 0.00021

H13 moved by -0.00017 -0.00050 -0.01499; energy -51465.068082
H1 0.00001 0.00002 -0.00005
H2 0.00005 -0.00002 -0.00005
H3 0.00005 0.00006 0.00002
H4 -0.00002 -0.00005 0.00003
H5 -0.00005 0.00000 -0.00001
H6 0.00006 -0.00002 0.00002
H7 -0.00010 -0.00008 0.00075
H8 -0.00055 -0.00033 0.00148
H9 -0.00009 -0.00002 -0.00104
H10 0.00000 0.00000 -0.00056
H11 -0.00001 -0.00001 -0.00074
H12 -0.00006 -0.00007 -0.00030
H13 -0.00066 0.00193 0.09191
H14 -0.00024 -0.00023 -0.01042
H15 -0.00010 -0.00010 0.00058
H16 -0.00028 0.00013 -0.01196
H17 -0.00004 0.00001 -0.00004
H18 0.00002 -0.00002 0.00000
H19 -0.00015 0.00009 0.00002
H20 0.00013 -0.00008 -0.00001
H21 0.00004 -0.00003 -0.00012
H22 0.00012 0.00014 -0.00031
H23 -0.00006 0.00002 0.00006
H24 0.00005 -0.00001 -0.00007
H25 0.00000 0.00003 -0.00023
H26 -0.00021 -0.00007 -0.00071
H27 0.00002 0.00003 0.00009
H28 -0.00008 -0.00009 0.00034
H29 -0.00003 0.00002 0.00006
H30 -0.00002 -0.00005 0.00001
Ti1 0.00062 -0.00001 -0.00580
Ti2 0.00185 -0.00033 -0.03387
Ti3 -0.00017 -0.00086 -0.02884
Y1 0.00001 0.00000 0.00101
Y2 -0.00003 -0.00001 -0.00168
Pb1 -0.00004 -0.00003 0.00031
Pb2 0.00004 0.00003 0.00023
Pb3 -0.00005 -0.00001 -0.00011

H14 moved by 0.01500 0.00000 0.00002; energy -51465.068173
H1 0.00001 0.00002 -0.00005
H2 0.00005 -0.00002 -0.00005
H3 0.00005 0.00006 0.00002
H4 -0.00002 -0.00005 0.00003
H5 -0.00005 0.00000 -0.00001
H6 0.00006 -0.00002 0.00002
H7 0.00796 -0.00002 0.00040
H8 0.00197 0.00000 0.00051
H9 -0.00002 0.00000 0.00009
H10 0.00006 0.00001 0.00001
H11 -0.00004 -0.00001 -0.00003
H12 -0.00012 -0.00007 -0.00003
H13 -0.00313 0.00001 0.00053
H14 -0.06926 0.00000 0.00233
H15 0.00007 0.00001 0.00013
H16 0.00003 0.00001 0.00006
H17 -0.00004 0.00001 -0.00004
H18 0.00002 -0.00002 0.00000
H19 -0.00015 0.00009 0.00002
H20 0.00013 -0.00008 -0.00001
H21 -0.00003 -0.00003 -0.00009
H22 0.00012 0.00015 -0.00031
H23 -0.00006 0.00002 0.00006
H24 0.00005 -0.00001 -0.00010
H25 -0.00002 0.00003 -0.00013
H26 0.01320 -0.00008 0.00067
H27 0.00009 0.00003 0.00012
H28 -0.00008 -0.00009 0.00035
H29 -0.00004 0.00002 0.00003
H30 -0.00002 -0.00004 0.00001
Ti1 0.03261 -0.00003 -0.00346
Ti2 0.00201 -0.00009 -0.00134
Ti3 0.01394 0.00020 -0.00049
Y1 0.00011 0.00000 0.00014
Y2 0.00052 0.00001 0.00053
Pb1 0.00010 -0.00003 -0.00001
Pb2 0.00007 0.00003 0.00004
Pb3 -0.00016 -0.00001 0.00007

H14 moved by -0.01500 0.00000 -0.00002; energy -51465.068270
H1 0.00001 0.00002 -0.00005
H2 0.00005 -0.00002 -0.00005
H3 0.00005 0.00006 0.00002
H4 -0.00002 -0.00005 0.00003
H5 -0.00005 0.00000 -0.00001
H6 0.00006 -0.00002 0.00002
H7 -0.00787 0.00000 -0.00028
H8 -0.00193 -0.00001 -0.00044
H9 0.00000 -0.00002 -0.00019
H10 -0.00003 0.00000 -0.00014
H11 0.00005 -0.00001 -0.00008
H12 0.00008 -0.00006 -0.00015
H13 0.00315 -0.00001 -0.00029
H14 0.06971 -0.00005 -0.00618
H15 -0.00014 0.00000 -0.00008
H16 -0.00009 0.00001 -0.00006
H17 -0.00004 0.00001 -0.00004
H18 0.00002 -0.00002 0.00000
H19 -0.00015 0.00009 0.00002
H20 0.00013 -0.00008 -0.00001
H21 0.00001 -0.00002 -0.00015
H22 0.00012 0.00015 -0.00031
H23 -0.00005 0.00002 0.00006
H24 0.00005 0.00000 -0.00007
H25 0.00003 0.00003 -0.00010
H26 -0.01319 -0.00009 -0.00107
H27 0.00004 0.00003 0.00007
H28 -0.00008 -0.00009 0.00034
H29 -0.00003 0.00001 0.00007
H30 -0.00002 -0.00004 0.00001
Ti1 -0.03318 0.00003 0.00655
Ti2 -0.00204 -0.00009 0.00127
Ti3 -0.01372 0.00022 0.00130
Y1 -0.00017 -0.00001 0.00037
Y2 -0.00053 0.00003 -0.00051
Pb1 -0.00024 -0.00003 0.00020
Pb2 0.00000 0.00003 -0.00009
Pb3 0.00004 -0.00001 0.00000

H14 moved by 0.00001 0.01500 -0.00005; energy -51465.068254
H1 0.00001 0.00002 -0.00005
H2 0.00005 -0.00002 -0.00005
H3 0.00005 0.00006 0.00002
H4 -0.00002 -0.00005 0.00003
H5 -0.00005 0.00000 -0.00001
H6 0.00006 -0.00002 0.00002
H7 0.00002 0.01026 -0.00010
H8 0.00003 0.00277 -0.00001
H9 -0.00001 -0.00018 -0.00006
H10 0.00001 -0.00006 -0.00007
H11 0.00000 -0.00003 -0.00006
H12 -0.00002 -0.00014 -0.00009
H13 0.00000 0.00613 0.00010
H14 0.00006 -0.06509 0.00188
H15 -0.00003 0.00098 0.00001
H16 -0.00004 -0.00032 0.00002
H17 -0.00004 0.00001 -0.00004
H18 0.00002 -0.00002 0.00000
H19 -0.00015 0.00009 0.00002
H20 0.00013 -0.00008 -0.00001
H21 -0.00001 -0.00005 -0.00012
H22 0.00012 0.00015 -0.00031
H23 -0.00006 0.00002 0.00006
H24 0.00005 -0.00001 -0.00008
H25 0.00001 0.00000 -0.00012
H26 -0.00001 -0.00417 -0.00011
H27 0.00007 0.00000 0.00009
H28 -0.00008 -0.00009 0.00034
H29 -0.00003 0.00001 0.00005
H30 -0.00002 -0.00004 0.00001
Ti1 -0.00010 0.01216 -0.00035
Ti2 -0.00001 -0.00283 -0.00007
Ti3 0.00008 0.03962 -0.00130
Y1 -0.00003 0.00012 0.00027
Y2 -0.00001 0.00073 -0.00005
Pb1 -0.00002 0.00003 0.00009
Pb2 0.00004 -0.00012 -0.00003
Pb3 -0.00006 0.00016 0.00005

H14 moved by -0.00001 -0.01500 0.00005; energy -51465.068257
H1 0.00001 0.00002 -0.00005
H2 0.00005 -0.00002 -0.00005
H3 0.00005 0.00006 0.00002
H4 -0.00002 -0.00005 0.00003
H5 -0.00005 0.00000 -0.00001
H6 0.00006 -0.00002 0.00002
H7 0.00005 -0.01028 -0.00004
H8 0.00002 -0.00277 -0.00002
H9 -0.00001 0.00016 -0.00007
H10 0.00001 0.00007 -0.00008
H11 0.00001 0.00001 -0.00007
H12 -0.00002 0.00001 -0.00008
H13 -0.00001 -0.00613 0.00014
H14 0.00008 0.06506 0.00147
H15 -0.00003 -0.00097 0.00001
H16 -0.00004 0.00033 -0.00001
H17 -0.00004 0.00001 -0.00004
H18 0.00002 -0.00002 0.00000
H19 -0.00015 0.00009 0.00002
H20 0.00013 -0.00008 -0.00001
H21 -0.00001 0.00000 -0.00012
H22 0.00012 0.00015 -0.00031
H23 -0.00006 0.00002 0.00006
H24 0.00005 -0.00001 -0.00009
H25 0.00001 0.00006 -0.00011
H26 -0.00002 0.00400 -0.00016
H27 0.00007 0.00006 0.00009
H28 -0.00008 -0.00009 0.00034
H29 -0.00003 0.00002 0.00005
H30 -0.00002 -0.00004 0.00001
Ti1 -0.00011 -0.01217 -0.00028
Ti2 0.00003 0.00265 -0.00002
Ti3 0.00006 -0.03921 -0.00106
Y1 -0.00003 -0.00014 0.00026
Y2 -0.00001 -0.00069 0.00001
Pb1 -0.00002 -0.00008 0.00009
Pb2 0.00004 0.00019 -0.00003
Pb3 -0.00006 -0.00018 0.00004

H14 moved by 0.00017 0.00050 0.01499; energy -51465.068164
H1 0.00001 0.00002 -0.00005
H2 0.00005 -0.00002 -0.00005
H3 0.00005 0.00006 0.00002
H4 -0.00002 -0.00005 0.00003
H5 -0.00005 0.00000 -0.00001
H6 0.00006 -0.00002 0.00002
H7 0.00038 0.00029 -0.00115
H8 0.00035 0.00008 -0.00073
H9 -0.00009 -0.00002 -0.00088
H10 0.00002 0.00000 -0.00009
H11 0.00001 -0.00001 -0.00017
H12 0.00000 -0.00007 -0.00015
H13 0.00039 0.00021 0.01041
H14 0.00377 -0.00212 -0.08128
H15 -0.00002 0.00003 -0.00078
H16 -0.00007 0.00000 0.00055
H17 -0.00004 0.00001 -0.00004
H18 0.00002 -0.00002 0.00000
H19 -0.00015 0.00009 0.00002
H20 0.00013 -0.00008 -0.00001
H21 -0.00002 -0.00003 -0.00011
H22 0.00012 0.00015 -0.00031
H23 -0.00006 0.00002 0.00006
H24 0.00005 -0.00001 -0.00011
H25 0.00001 0.00003 -0.00011
H26 0.00020 -0.00016 0.01334
H27 0.00008 0.00003 0.00011
H28 -0.00008 -0.00009 0.00034
H29 -0.00003 0.00002 0.00001
H30 -0.00002 -0.00005 0.00001
Ti1 -0.00385 0.00044 0.02769
Ti2 0.00003 -0.00015 0.00621
Ti3 0.00014 0.00139 0.02766
Y1 -0.00006 0.00000 0.00043
Y2 -0.00005 0.00004 -0.00027
Pb1 -0.00123 -0.00003 -0.00089
Pb2 0.00007 0.00003 0.00013
Pb3 -0.00006 0.00000 0.00011

H14 moved by -0.00017 -0.00050 -0.01499; energy -51465.068102
H1 0.00001 0.00002 -0.00005
H2 0.00005 -0.00002 -0.00005
H3 0.00005 0.00006 0.00002
H4 -0.00002 -0.00005 0.00003
H5 -0.00005 0.00000 -0.00001
H6 0.00006 -0.00001 0.00002
H7 -0.00029 -0.00031 0.00109
H8 -0.00031 -0.00008 0.00080
H9 0.00008 0.00000 0.00077
H10 0.00001 0.00001 -0.00005
H11 0.00000 -0.00001 0.00004
H12 -0.00004 -0.00006 -0.00002
H13 -0.00040 -0.00023 -0.01051
H14 -0.00338 0.00229 0.08138
H15 -0.00004 -0.00002 0.00085
H16 0.00000 0.00002 -0.00059
H17 -0.00004 0.00001 -0.00003
H18 0.00002 -0.00002 0.00000
H19 -0.00015 0.00009 0.00002
H20 0.00013 -0.00008 -0.00001
H21 0.00001 -0.00002 -0.00013
H22 0.00012 0.00015 -0.00031
H23 -0.00005 0.00002 0.00006
H24 0.00005 -0.00001 -0.00007
H25 0.00000 0.00003 -0.00012
H26 -0.00020 -0.00001 -0.01319
H27 0.00005 0.00004 0.00008
H28 -0.00008 -0.00009 0.00034
H29 -0.00003 0.00002 0.00008
H30 -0.00002 -0.00004 0.00001
Ti1 0.00338 -0.00046 -0.02732
Ti2 -0.00007 -0.00003 -0.00650
Ti3 0.00007 -0.00114 -0.02790
Y1 0.00001 -0.00002 0.00009
Y2 0.00001 0.00000 0.00032
Pb1 0.00115 -0.00003 0.00102
Pb2 0.00001 0.00004 -0.00018
Pb3 -0.00007 -0.00001 -0.00001

H15 moved by 0.01500 0.00000 0.00002; energy -51465.068398
H1 0.00001 0.00002 -0.00005
H2 0.00005 -0.00002 -0.00005
H3 0.00005 0.00006 0.00002
H4 -0.00002 -0.00005 0.00003
H5 -0.00005 0.00000 -0.00001
H6 0.00006 -0.00002 0.00002
H7 -0.00014 -0.00001 0.00001
H8 -0.00524 0.00001 0.00028
H9 0.00134 0.00000 0.00013
H10 0.00051 0.00001 -0.00009
H11 0.00431 0.00000 -0.00021
H12 0.00046 -0.00006 -0.00019
H13 0.00108 0.00001 0.00009
H14 0.00022 -0.00002 -0.00003
H15 -0.04739 0.00000 0.00142
H16 0.00390 -0.00002 0.00013
H17 -0.00004 0.00001 -0.00004
H18 0.00002 -0.00002 0.00000
H19 -0.00015 0.00009 0.00002
H20 0.00013 -0.00008 -0.00001
H21 0.00000 -0.00002 -0.00015
H22 0.00012 0.00015 -0.00031
H23 -0.00006 0.00002 0.00006
H24 0.00005 -0.00001 -0.00009
H25 0.00014 0.00003 -0.00010
H26 -0.00013 -0.00008 0.00002
H27 0.00007 0.00003 0.00010
H28 -0.00008 -0.00009 0.00034
H29 -0.00003 0.00002 0.00005
H30 -0.00002 -0.00004 0.00001
Ti1 -0.00037 0.00000 0.00030
Ti2 0.01605 -0.00011 -0.00043
Ti3 0.00297 0.00021 -0.00015
Y1 0.00008 -0.00002 0.00032
Y2 0.02215 0.00002 -0.00143
Pb1 -0.00002 -0.00003 -0.00004
Pb2 0.00003 0.00003 -0.00006
Pb3 -0.00005 -0.00001 0.00007

H15 moved by -0.01500 0.00000 -0.00002; energy -51465.068378
H1 0.00001 0.00002 -0.00005
H2 0.00005 -0.00002 -0.00005
H3 0.00005 0.00006 0.00002
H4 -0.00002 -0.00005 0.00003
H5 -0.00005 0.00000 -0.00001
H6 0.00006 -0.00002 0.00002
H7 0.00023 -0.00001 -0.00001
H8 0.00527 -0.00001 -0.00035
H9 -0.00136 -0.00002 -0.00011
H10 -0.00048 0.00001 -0.00009
H11 -0.00430 -0.00002 -0.00006
H12 -0.00050 -0.00007 -0.00001
H13 -0.00109 -0.00001 -0.00002
H14 0.00001 -0.00002 -0.00005
H15 0.04731 0.00002 0.00126
H16 -0.00398 0.00003 -0.00020
H17 -0.00004 0.00001 -0.00004
H18 0.00002 -0.00002 0.00000
H19 -0.00015 0.00009 0.00002
H20 0.00013 -0.00008 -0.00001
H21 -0.00001 -0.00003 -0.00009
H22 0.00011 0.00015 -0.00031
H23 -0.00006 0.00002 0.00006
H24 0.00005 -0.00001 -0.00009
H25 -0.00013 0.00003 -0.00014
H26 0.00009 -0.00008 -0.00006
H27 0.00007 0.00003 0.00009
H28 -0.00008 -0.00009 0.00034
H29 -0.00003 0.00002 0.00005
H30 -0.00002 -0.00004 0.00001
Ti1 0.00005 -0.00001 -0.00033
Ti2 -0.01604 -0.00007 -0.00033
Ti3 -0.00280 0.00021 0.00033
Y1 -0.00013 0.00000 0.00026
Y2 -0.02215 0.00001 -0.00029
Pb1 -0.00007 -0.00003 0.00016
Pb2 0.00004 0.00003 0.00001
Pb3 -0.00007 -0.00001 0.00002

H15 moved by 0.00001 0.01500 -0.00005; energy -51465.068032
H1 0.00001 0.00002 -0.00005
H2 0.00005 -0.00002 -0.00005
H3 0.00005 0.00006 0.00002
H4 -0.00002 -0.00005 0.00003
H5 -0.00005 0.00000 -0.00001
H6 0.00006 -0.00002 0.00002
H7 0.00005 0.00032 0.00000
H8 0.00002 0.00899 -0.00011
H9 0.00000 0.02330 -0.00011
H10 0.00002 0.00105 -0.00004
H11 0.00001 0.00039 -0.00001
H12 -0.00003 0.00014 -0.00008
H13 0.00000 0.00346 0.00006
H14 0.00011 0.00095 -0.00004
H15 -0.00003 -0.09475 -0.00137
H16 -0.00004 0.00457 -0.00003
H17 -0.00004 0.00001 -0.00004
H18 0.00002 -0.00002 0.00000
H19 -0.00015 0.00009 0.00002
H20 0.00013 -0.00008 -0.00001
H21 -0.00001 0.00004 -0.00012
H22 0.00012 0.00015 -0.00031
H23 -0.00006 0.00002 0.00006
H24 0.00005 -0.00001 -0.00009
H25 0.00000 0.00016 -0.00011
H26 -0.00002 -0.00011 -0.00003
H27 0.00007 0.00010 0.00009
H28 -0.00008 -0.00009 0.00034
H29 -0.00003 0.00002 0.00005
H30 -0.00002 -0.00004 0.00001
Ti1 -0.00015 -0.00142 0.00003
Ti2 -0.00001 0.04943 0.00133
Ti3 0.00010 -0.00280 0.00007
Y1 -0.00002 -0.00090 0.00021
Y2 -0.00004 0.00685 0.00016
Pb1 -0.00004 0.00016 0.00006
Pb2 0.00004 0.00004 -0.00002
Pb3 -0.00006 -0.00003 0.00005

H15 moved by -0.00001 -0.01500 0.00005; energy -51465.068030
H1 0.00001 0.00002 -0.00005
H2 0.00005 -0.00002 -0.00005
H3 0.00005 0.00006 0.00002
H4 -0.00002 -0.00005 0.00003
H5 -0.00005 0.00000 -0.00001
H6 0.00006 -0.00002 0.00002
H7 0.00005 -0.00035 0.00000
H8 0.00003 -0.00900 -0.00004
H9 -0.00002 -0.02333 0.00003
H10 0.00001 -0.00104 -0.00003
H11 0.00000 -0.00041 0.00000
H12 -0.00002 -0.00027 -0.00008
H13 0.00000 -0.00346 0.00007
H14 0.00011 -0.00099 -0.00003
H15 -0.00001 0.09474 -0.00183
H16 -0.00003 -0.00456 0.00000
H17 -0.00004 0.00001 -0.00004
H18 0.00002 -0.00002 0.00000
H19 -0.00015 0.00009 0.00002
H20 0.00013 -0.00008 -0.00001
H21 -0.00001 -0.00010 -0.00012
H22 0.00012 0.00015 -0.00031
H23 -0.00006 0.00002 0.00006
H24 0.00005 -0.00001 -0.00009
H25 0.00001 -0.00010 -0.00012
H26 -0.00002 -0.00006 -0.00003
H27 0.00007 -0.00004 0.00009
H28 -0.00008 -0.00009 0.00034
H29 -0.00003 0.00002 0.00005
H30 -0.00002 -0.00004 0.00001
Ti1 -0.00011 0.00141 0.00002
Ti2 -0.00003 -0.04960 0.00153
Ti3 0.00006 0.00321 0.00009
Y1 -0.00003 0.00088 0.00022
Y2 0.00001 -0.00681 0.00013
Pb1 -0.00004 -0.00022 0.00006
Pb2 0.00004 0.00003 -0.00002
Pb3 -0.00006 0.00001 0.00004

H15 moved by 0.00017 0.00050 0.01499; energy -51465.068052
H1 0.00001 0.00002 -0.00005
H2 0.00005 -0.00002 -0.00005
H3 0.00005 0.00006 0.00002
H4 -0.00002 -0.00005 0.00003
H5 -0.00005 0.00000 -0.00001
H6 0.00005 -0.00001 0.00002
H7 0.00017 0.00000 0.00059
H8 0.00031 0.00032 0.01236
H9 -0.00006 0.00070 0.00618
H10 -0.00001 0.00005 0.00362
H11 0.00006 0.00002 0.00514
H12 -0.00009 -0.00004 0.00066
H13 0.00050 0.00011 -0.00052
H14 0.00022 0.00001 -0.00087
H15 -0.00036 -0.00326 -0.08513
H16 0.00008 0.00013 -0.00159
H17 -0.00004 0.00001 -0.00004
H18 0.00002 -0.00002 0.00000
H19 -0.00015 0.00009 0.00002
H20 0.00013 -0.00008 -0.00001
H21 -0.00006 -0.00001 -0.00017
H22 0.00012 0.00017 -0.00032
H23 -0.00005 0.00002 0.00006
H24 0.00005 -0.00001 -0.00008
H25 -0.00001 0.00004 0.00029
H26 0.00006 -0.00008 -0.00013
H27 0.00012 0.00005 0.00004
H28 -0.00008 -0.00010 0.00034
H29 -0.00003 0.00002 0.00005
H30 -0.00002 -0.00004 0.00001
Ti1 -0.00012 -0.00004 0.00081
Ti2 -0.00044 0.00162 0.03022
Ti3 -0.00002 0.00011 0.00519
Y1 0.00008 -0.00007 -0.00438
Y2 -0.00030 0.00032 0.02752
Pb1 -0.00014 -0.00002 0.00003
Pb2 0.00004 0.00003 0.00003
Pb3 -0.00005 -0.00001 0.00007

H15 moved by -0.00017 -0.00050 -0.01499; energy -51465.068152
H1 0.00001 0.00002 -0.00005
H2 0.00005 -0.00002 -0.00005
H3 0.00005 0.00006 0.00002
H4 -0.00002 -0.00005 0.00003
H5 -0.00005 0.00000 -0.00001
H6 0.00006 -0.00002 0.00002
H7 -0.00007 -0.00002 -0.00059
H8 -0.00026 -0.00031 -0.01216
H9 0.00005 -0.00074 -0.00623
H10 0.00004 -0.00004 -0.00383
H11 -0.00005 -0.00004 -0.00541
H12 0.00005 -0.00009 -0.00086
H13 -0.00050 -0.00011 0.00059
H14 0.00001 -0.00005 0.00075
H15 0.00031 0.00308 0.08564
H16 -0.00016 -0.00011 0.00163
H17 -0.00004 0.00001 -0.00004
H18 0.00002 -0.00002 0.00000
H19 -0.00015 0.00009 0.00002
H20 0.00013 -0.00008 -0.00001
H21 0.00005 -0.00004 -0.00007
H22 0.00012 0.00013 -0.00030
H23 -0.00006 0.00002 0.00006
H24 0.00005 -0.00001 -0.00010
H25 0.00002 0.00003 -0.00053
H26 -0.00010 -0.00008 0.00007
H27 0.00000 0.00002 0.00014
H28 -0.00009 -0.00008 0.00034
H29 -0.00004 0.00002 0.00004
H30 -0.00002 -0.00005 0.00001
Ti1 -0.00016 0.00003 -0.00080
Ti2 0.00041 -0.00161 -0.02988
Ti3 0.00022 0.00031 -0.00490
Y1 -0.00014 0.00006 0.00503
Y2 0.00025 -0.00028 -0.02862
Pb1 0.00005 -0.00003 0.00008
Pb2 0.00004 0.00003 -0.00008
Pb3 -0.00008 -0.00001 0.00002

H16 moved by 0.01500 0.00000 0.00002; energy -51465.067948
H1 0.00001 0.00002 -0.00005
H2 0.00005 -0.00002 -0.00005
H3 0.00005 0.00006 0.00002
H4 -0.00002 -0.00005 0.00003
H5 -0.00005 0.00000 -0.00001
H6 0.00006 -0.00002 0.00002
H7 0.00097 -0.00001 0.00007
H8 0.00271 0.00000 0.00021
H9 0.02291 0.00000 0.00013
H10 0.00018 0.00001 -0.00002
H11 0.00077 -0.00001 -0.00003
H12 0.00013 -0.00006 -0.00006
H13 0.01103 -0.00001 0.00003
H14 0.00018 -0.00002 -0.00009
H15 0.00391 0.00000 0.00009
H16 -0.10527 0.00003 -0.00093
H17 -0.00004 0.00001 -0.00004
H18 0.00002 -0.00002 0.00000
H19 -0.00015 0.00009 0.00002
H20 0.00013 -0.00008 -0.00001
H21 0.00002 -0.00003 -0.00013
H22 0.00012 0.00015 -0.00031
H23 -0.00006 0.00002 0.00006
H24 0.00005 -0.00001 -0.00009
H25 0.00014 0.00003 -0.00014
H26 0.00077 -0.00008 -0.00007
H27 0.00005 0.00003 0.00009
H28 -0.00008 -0.00009 0.00035
H29 -0.00003 0.00002 0.00005
H30 -0.00002 -0.00004 0.00001
Ti1 -0.00184 -0.00001 0.00038
Ti2 0.05662 -0.00010 0.00069
Ti3 -0.00201 0.00021 -0.00038
Y1 -0.00040 -0.00001 0.00030
Y2 0.00918 -0.00001 -0.00017
Pb1 -0.00002 -0.00003 0.00002
Pb2 0.00004 0.00003 -0.00003
Pb3 -0.00006 -0.00001 0.00001

H16 moved by -0.01500 0.00000 -0.00002; energy -51465.067960
H1 0.00001 0.00002 -0.00005
H2 0.00005 -0.00002 -0.00005
H3 0.00005 0.00006 0.00002
H4 -0.00002 -0.00005 0.00003
H5 -0.00005 0.00000 -0.00001
H6 0.00006 -0.00002 0.00002
H7 -0.00088 -0.00001 -0.00005
H8 -0.00268 -0.00001 -0.00005
H9 -0.02292 -0.00002 -0.00021
H10 -0.00016 0.00000 -0.00002
H11 -0.00076 -0.00001 -0.00004
H12 -0.00017 -0.00007 -0.00009
H13 -0.01103 0.00000 -0.00022
H14 0.00005 -0.00002 -0.00001
H15 -0.00397 0.00001 -0.00006
H16 0.10523 -0.00002 -0.00270
H17 -0.00004 0.00001 -0.00004
H18 0.00002 -0.00002 0.00000
H19 -0.00015 0.00009 0.00002
H20 0.00013 -0.00008 -0.00001
H21 -0.00003 -0.00003 -0.00010
H22 0.00011 0.00015 -0.00031
H23 -0.00006 0.00002 0.00006
H24 0.00005 -0.00001 -0.00009
H25 -0.00012 0.00003 -0.00008
H26 -0.00080 -0.00008 0.00002
H27 0.00008 0.00003 0.00010
H28 -0.00008 -0.00009 0.00034
H29 -0.00003 0.00002 0.00005
H30 -0.00002 -0.00004 0.00001
Ti1 0.00155 0.00000 -0.00036
Ti2 -0.05666 -0.00007 0.00261
Ti3 0.00218 0.00021 0.00050
Y1 0.00035 -0.00001 0.00013
Y2 -0.00920 0.00005 0.00047
Pb1 -0.00006 -0.00003 0.00009
Pb2 0.00004 0.00003 -0.00002
Pb3 -0.00006 -0.00001 0.00009

H16 moved by 0.00001 0.01500 -0.00005; energy -51465.068423
H1 0.00001 0.00002 -0.00005
H2 0.00005 -0.00002 -0.00005
H3 0.00005 0.00006 0.00002
H4 -0.00002 -0.00005 0.00003
H5 -0.00005 0.00000 -0.00001
H6 0.00006 -0.00002 0.00002
H7 0.00005 0.00009 0.00000
H8 0.00003 0.00128 0.00003
H9 0.00001 0.00095 0.00000
H10 0.00002 0.00461 -0.00016
H11 0.00001 0.00075 -0.00008
H12 -0.00002 0.00030 -0.00009
H13 0.00001 -0.00520 -0.00003
H14 0.00012 -0.00034 -0.00005
H15 -0.00006 0.00457 -0.00002
H16 -0.00007 -0.04270 0.00138
H17 -0.00004 0.00001 -0.00004
H18 0.00002 -0.00002 0.00000
H19 -0.00015 0.00009 0.00002
H20 0.00013 -0.00008 -0.00001
H21 -0.00001 0.00004 -0.00012
H22 0.00012 0.00015 -0.00031
H23 -0.00006 0.00002 0.00006
H24 0.00005 -0.00001 -0.00009
H25 0.00001 0.00024 -0.00012
H26 -0.00002 -0.00004 -0.00002
H27 0.00007 0.00010 0.00010
H28 -0.00008 -0.00009 0.00034
H29 -0.00003 0.00002 0.00005
H30 -0.00002 -0.00004 0.00001
Ti1 -0.00015 -0.00015 -0.00001
Ti2 0.00000 0.01437 -0.00042
Ti3 0.00009 0.00283 0.00008
Y1 -0.00002 -0.00044 0.00030
Y2 0.00000 0.01868 -0.00086
Pb1 -0.00004 0.00000 0.00006
Pb2 0.00004 0.00007 -0.00002
Pb3 -0.00006 -0.00004 0.00005

H16 moved by -0.00001 -0.01500 0.00005; energy -51465.068423
H1 0.00001 0.00002 -0.00005
H2 0.00005 -0.00002 -0.00005
H3 0.00005 0.00006 0.00002
H4 -0.00002 -0.00005 0.00003
H5 -0.00005 0.00000 -0.00001
H6 0.00006 -0.00002 0.00002
H7 0.00004 -0.00012 0.00000
H8 0.00001 -0.00128 0.00004
H9 -0.00003 -0.00097 0.00002
H10 0.00001 -0.00459 -0.00013
H11 0.00000 -0.00077 -0.00007
H12 -0.00002 -0.00043 -0.00010
H13 -0.00001 0.00520 -0.00006
H14 0.00011 0.00030 -0.00005
H15 -0.00001 -0.00456 0.00003
H16 -0.00003 0.04272 0.00111
H17 -0.00004 0.00001 -0.00004
H18 0.00002 -0.00002 0.00000
H19 -0.00015 0.00009 0.00002
H20 0.00013 -0.00008 -0.00001
H21 -0.00001 -0.00009 -0.00012
H22 0.00012 0.00015 -0.00031
H23 -0.00006 0.00002 0.00006
H24 0.00005 -0.00001 -0.00009
H25 0.00001 -0.00018 -0.00012
H26 -0.00002 -0.00013 -0.00002
H27 0.00007 -0.00003 0.00010
H28 -0.00008 -0.00009 0.00034
H29 -0.00003 0.00002 0.00005
H30 -0.00002 -0.00004 0.00001
Ti1 -0.00014 0.00014 -0.00002
Ti2 0.00001 -0.01456 -0.00039
Ti3 0.00010 -0.00242 0.00010
Y1 -0.00003 0.00042 0.00029
Y2 -0.00002 -0.01864 -0.00072
Pb1 -0.00004 -0.00006 0.00006
Pb2 0.00004 0.00000 -0.00002
Pb3 -0.00006 0.00003 0.00005

H16 moved by 0.00017 0.00050 0.01499; energy -51465.068040
H1 0.00001 0.00002 -0.00005
H2 0.00005 -0.00002 -0.00005
H3 0.00005 0.00006 0.00002
H4 -0.00002 -0.00005 0.00003
H5 -0.00005 0.00000 -0.00001
H6 0.00006 -0.00001 0.00002
H7 0.00014 -0.00001 -0.00054
H8 0.00021 0.00004 -0.00042
H9 0.00028 0.00001 0.00740
H10 0.00000 0.00016 0.00524
H11 0.00002 0.00002 0.00324
H12 -0.00008 -0.00005 0.00089
H13 0.00038 -0.00012 0.01196
H14 0.00017 -0.00002 0.00052
H15 0.00018 0.00013 -0.00156
H16 -0.00026 -0.00147 -0.08646
H17 -0.00004 0.00001 -0.00004
H18 0.00002 -0.00002 0.00000
H19 -0.00015 0.00009 0.00002
H20 0.00013 -0.00008 -0.00001
H21 0.00002 -0.00002 -0.00020
H22 0.00012 0.00017 -0.00031
H23 -0.00005 0.00002 0.00006
H24 0.00005 -0.00001 -0.00009
H25 0.00000 0.00004 0.00049
H26 0.00010 -0.00008 0.00004
H27 0.00005 0.00004 0.00001
H28 -0.00008 -0.00010 0.00034
H29 -0.00003 0.00002 0.00005
H30 -0.00002 -0.00004 0.00001
Ti1 -0.00016 -0.00001 0.00063
Ti2 -0.00059 0.00046 0.03399
Ti3 -0.00025 0.00027 0.00502
Y1 0.00003 -0.00003 -0.00510
Y2 -0.00012 0.00061 0.02490
Pb1 -0.00011 -0.00003 -0.00004
Pb2 0.00003 0.00003 -0.00006
Pb3 -0.00005 -0.00001 0.00005

H16 moved by -0.00017 -0.00050 -0.01499; energy -51465.068146
H1 0.00001 0.00002 -0.00005
H2 0.00005 -0.00002 -0.00005
H3 0.00005 0.00006 0.00002
H4 -0.00002 -0.00005 0.00003
H5 -0.00005 0.00000 -0.00001
H6 0.00006 -0.00002 0.00002
H7 -0.00005 -0.00001 0.00052
H8 -0.00017 -0.00004 0.00049
H9 -0.00031 -0.00003 -0.00743
H10 0.00003 -0.00015 -0.00545
H11 0.00000 -0.00004 -0.00341
H12 0.00004 -0.00008 -0.00107
H13 -0.00036 0.00011 -0.01176
H14 0.00006 -0.00002 -0.00062
H15 -0.00025 -0.00013 0.00166
H16 0.00013 0.00163 0.08678
H17 -0.00004 0.00001 -0.00004
H18 0.00002 -0.00002 0.00000
H19 -0.00015 0.00009 0.00002
H20 0.00013 -0.00008 -0.00001
H21 -0.00003 -0.00004 -0.00004
H22 0.00012 0.00013 -0.00031
H23 -0.00006 0.00002 0.00006
H24 0.00005 -0.00001 -0.00009
H25 0.00002 0.00002 -0.00073
H26 -0.00013 -0.00009 -0.00009
H27 0.00008 0.00003 0.00018
H28 -0.00009 -0.00008 0.00034
H29 -0.00003 0.00002 0.00004
H30 -0.00002 -0.00005 0.00001
Ti1 -0.00012 0.00000 -0.00057
Ti2 0.00059 -0.00066 -0.03366
Ti3 0.00046 0.00015 -0.00474
Y1 -0.00009 0.00002 0.00569
Y2 0.00010 -0.00068 -0.02599
Pb1 0.00002 -0.00003 0.00016
Pb2 0.00004 0.00003 0.00002
Pb3 -0.00008 -0.00001 0.00004

H17 moved by 0.01500 0.00000 0.00002; energy -51465.067881
H1 -0.00018 0.00009 0.00019
H2 0.00005 -0.00002 -0.00004
H3 0.00004 0.00006 -0.00003
H4 0.00071 -0.00006 -0.00013
H5 -0.00005 0.00000 -0.00001
H6 0.00005 -0.00001 0.00002
H7 0.00005 -0.00001 0.00000
H8 0.00002 0.00000 0.00004
H9 -0.00001 -0.00001 -0.00005
H10 0.00001 0.00001 -0.00007
H11 0.00000 -0.00001 -0.00006
H12 -0.00002 -0.00006 -0.00009
H13 0.00000 0.00000 0.00003
H14 0.00011 -0.00002 -0.00005
H15 -0.00003 0.00000 0.00002
H16 -0.00004 0.00001 -0.00001
H17 -0.11571 0.09831 -0.19166
H18 0.00003 -0.00003 0.00002
H19 -0.00015 0.00009 0.00002
H20 0.00013 -0.00008 -0.00001
H21 -0.00001 -0.00003 -0.00012
H22 0.00012 0.00015 -0.00031
H23 -0.00005 0.00002 0.00005
H24 0.00052 -0.00006 -0.00036
H25 0.00001 0.00003 -0.00013
H26 -0.00002 -0.00008 -0.00002
H27 0.00007 0.00003 0.00009
H28 -0.00008 -0.00009 0.00035
H29 -0.00020 0.00004 0.00020
H30 0.11480 -0.09838 0.19165
Ti1 -0.00014 -0.00001 0.00000
Ti2 -0.00001 -0.00009 -0.00008
Ti3 0.00009 0.00021 0.00011
Y1 -0.00003 -0.00001 0.00027
Y2 -0.00001 0.00002 0.00002
Pb1 -0.00004 -0.00003 0.00006
Pb2 0.00004 0.00003 0.00004
Pb3 -0.00006 -0.00001 0.00005

H17 moved by -0.01500 0.00000 -0.00002; energy -51465.067917
H1 0.00020 -0.00005 -0.00029
H2 0.00006 -0.00002 -0.00005
H3 0.00006 0.00005 0.00008
H4 -0.00074 -0.00005 0.00020
H5 -0.00005 0.00000 -0.00001
H6 0.00006 -0.00002 0.00002
H7 0.00005 -0.00001 0.00000
H8 0.00002 0.00000 0.00004
H9 -0.00001 -0.00001 -0.00005
H10 0.00001 0.00001 -0.00007
H11 0.00000 -0.00001 -0.00006
H12 -0.00002 -0.00006 -0.00008
H13 0.00000 0.00000 0.00003
H14 0.00011 -0.00002 -0.00005
H15 -0.00003 0.00000 0.00002
H16 -0.00004 0.00001 -0.00001
H17 0.10865 -0.10095 0.19675
H18 0.00000 -0.00001 -0.00002
H19 -0.00015 0.00009 0.00002
H20 0.00013 -0.00008 -0.00001
H21 -0.00001 -0.00003 -0.00012
H22 0.00012 0.00015 -0.00031
H23 -0.00006 0.00003 0.00007
H24 -0.00041 0.00004 0.00018
H25 0.00001 0.00003 -0.00011
H26 -0.00002 -0.00008 -0.00002
H27 0.00007 0.00003 0.00009
H28 -0.00008 -0.00009 0.00034
H29 0.00013 -0.00001 -0.00011
H30 -0.10787 0.10095 -0.19680
Ti1 -0.00014 -0.00001 0.00000
Ti2 -0.00001 -0.00009 -0.00008
Ti3 0.00009 0.00021 0.00011
Y1 -0.00003 -0.00001 0.00024
Y2 -0.00001 0.00002 0.00002
Pb1 -0.00004 -0.00003 0.00006
Pb2 0.00003 0.00003 -0.00008
Pb3 -0.00006 -0.00001 0.00005

H17 moved by 0.00001 0.01500 -0.00005; energy -51465.068077
H1 0.00007 -0.00016 -0.00028
H2 0.00006 -0.00002 -0.00005
H3 0.00005 0.00005 0.00008
H4 -0.00001 0.00064 0.00019
H5 -0.00005 0.00000 -0.00001
H6 0.00006 -0.00002 0.00002
H7 0.00005 -0.00001 0.00000
H8 0.00002 0.00000 0.00004
H9 -0.00001 -0.00001 -0.00005
H10 0.00001 0.00001 -0.00007
H11 0.00000 -0.00001 -0.00006
H12 -0.00002 -0.00006 -0.00008
H13 0.00000 0.00000 0.00003
H14 0.00011 -0.00002 -0.00005
H15 -0.00003 0.00000 0.00002
H16 -0.00004 0.00001 -0.00001
H17 0.10064 -0.08691 0.17599
H18 0.00001 0.00000 -0.00002
H19 -0.00015 0.00009 0.00002
H20 0.00013 -0.00008 -0.00001
H21 -0.00001 -0.00003 -0.00012
H22 0.00012 0.00015 -0.00031
H23 -0.00006 0.00002 0.00007
H24 -0.00001 0.00045 0.00015
H25 0.00001 0.00003 -0.00011
H26 -0.00002 -0.00008 -0.00002
H27 0.00007 0.00003 0.00010
H28 -0.00008 -0.00009 0.00034
H29 0.00000 -0.00012 -0.00008
H30 -0.10073 0.08603 -0.17604
Ti1 -0.00014 0.00000 0.00000
Ti2 -0.00001 -0.00009 -0.00009
Ti3 0.00009 0.00021 0.00011
Y1 -0.00003 -0.00001 0.00024
Y2 -0.00001 0.00002 0.00001
Pb1 -0.00004 -0.00003 0.00006
Pb2 0.00004 0.00004 -0.00008
Pb3 -0.00006 -0.00001 0.00005

H17 moved by -0.00001 -0.01500 0.00005; energy -51465.068039
H1 -0.00005 0.00020 0.00018
H2 0.00005 -0.00002 -0.00004
H3 0.00004 0.00006 -0.00003
H4 -0.00002 -0.00075 -0.00013
H5 -0.00005 0.00000 -0.00001
H6 0.00005 -0.00001 0.00002
H7 0.00005 -0.00001 0.00000
H8 0.00002 0.00000 0.00004
H9 -0.00001 -0.00001 -0.00005
H10 0.00001 0.00001 -0.00007
H11 0.00000 -0.00001 -0.00006
H12 -0.00002 -0.00006 -0.00009
H13 0.00000 0.00000 0.00003
H14 0.00011 -0.00002 -0.00005
H15 -0.00003 0.00000 0.00002
H16 -0.00004 0.00001 -0.00001
H17 -0.09925 0.09457 -0.17354
H18 0.00003 -0.00003 0.00002
H19 -0.00015 0.00009 0.00002
H20 0.00013 -0.00008 -0.00001
H21 -0.00001 -0.00003 -0.00012
H22 0.00012 0.00015 -0.00031
H23 -0.00005 0.00002 0.00006
H24 0.00011 -0.00047 -0.00034
H25 0.00001 0.00003 -0.00013
H26 -0.00002 -0.00008 -0.00002
H27 0.00007 0.00003 0.00009
H28 -0.00008 -0.00009 0.00035
H29 -0.00007 0.00016 0.00017
H30 0.09922 -0.09374 0.17354
Ti1 -0.00014 -0.00001 0.00000
Ti2 -0.00001 -0.00009 -0.00008
Ti3 0.00009 0.00021 0.00011
Y1 -0.00003 -0.00001 0.00027
Y2 -0.00001 0.00002 0.00002
Pb1 -0.00004 -0.00003 0.00006
Pb2 0.00004 0.00003 0.00003
Pb3 -0.00006 -0.00001 0.00004

H17 moved by 0.00017 0.00050 0.01499; energy -51465.066275
H1 -0.00016 0.00017 0.00114
H2 0.00004 -0.00001 -0.00004
H3 -0.00001 0.00012 -0.00010
H4 0.00018 -0.00021 -0.00048
H5 -0.00005 0.00000 0.00000
H6 0.00005 -0.00001 0.00001
H7 0.00005 -0.00001 0.00000
H8 0.00002 0.00000 0.00004
H9 -0.00001 -0.00001 -0.00005
H10 0.00001 0.00001 -0.00007
H11 0.00000 -0.00001 -0.00006
H12 -0.00002 -0.00006 -0.00008
H13 0.00000 0.00000 0.00003
H14 0.00011 -0.00002 -0.00005
H15 -0.00003 0.00000 0.00002
H16 -0.00004 0.00001 -0.00001
H17 -0.18281 0.16358 -0.33001
H18 0.00007 -0.00007 0.00002
H19 -0.00015 0.00009 0.00002
H20 0.00013 -0.00008 -0.00001
H21 -0.00001 -0.00003 -0.00012
H22 0.00012 0.00015 -0.00031
H23 -0.00005 0.00001 0.00004
H24 0.00026 -0.00018 -0.00090
H25 0.00001 0.00003 -0.00010
H26 -0.00002 -0.00008 -0.00002
H27 0.00007 0.00003 0.00009
H28 -0.00008 -0.00009 0.00034
H29 -0.00027 0.00023 0.00143
H30 0.18275 -0.16366 0.32880
Ti1 -0.00014 -0.00001 0.00000
Ti2 -0.00001 -0.00009 -0.00008
Ti3 0.00009 0.00021 0.00011
Y1 -0.00003 -0.00001 0.00023
Y2 -0.00001 0.00002 0.00001
Pb1 -0.00004 -0.00003 0.00006
Pb2 0.00004 0.00003 0.00002
Pb3 -0.00006 -0.00001 0.00005

H17 moved by -0.00017 -0.00050 -0.01499; energy -51465.066201
H1 0.00018 -0.00013 -0.00120
H2 0.00006 -0.00003 -0.00006
H3 0.00011 0.00000 0.00014
H4 -0.00022 0.00010 0.00053
H5 -0.00005 0.00001 -0.00001
H6 0.00006 -0.00002 0.00003
H7 0.00005 -0.00001 0.00000
H8 0.00002 0.00000 0.00004
H9 -0.00001 -0.00001 -0.00006
H10 0.00001 0.00001 -0.00008
H11 0.00000 -0.00001 -0.00006
H12 -0.00002 -0.00006 -0.00009
H13 0.00000 0.00000 0.00003
H14 0.00011 -0.00002 -0.00005
H15 -0.00003 0.00000 0.00002
H16 -0.00004 0.00001 -0.00001
H17 0.20113 -0.18080 0.34532
H18 -0.00003 0.00003 -0.00002
H19 -0.00015 0.00009 0.00002
H20 0.00013 -0.00008 -0.00001
H21 0.00000 -0.00003 -0.00012
H22 0.00012 0.00015 -0.00031
H23 -0.00006 0.00003 0.00008
H24 -0.00016 0.00016 0.00072
H25 0.00001 0.00003 -0.00013
H26 -0.00002 -0.00008 -0.00002
H27 0.00007 0.00003 0.00010
H28 -0.00008 -0.00009 0.00035
H29 0.00020 -0.00020 -0.00133
H30 -0.20120 0.18082 -0.34418
Ti1 -0.00014 -0.00001 0.00000
Ti2 -0.00001 -0.00009 -0.00008
Ti3 0.00009 0.00021 0.00011
Y1 -0.00003 -0.00001 0.00028
Y2 -0.00001 0.00002 0.00002
Pb1 -0.00004 -0.00003 0.00006
Pb2 0.00004 0.00003 -0.00006
Pb3 -0.00006 -0.00001 0.00004

H18 moved by 0.01500 0.00000 0.00002; energy -51465.067762
H1 -0.00018 0.00010 0.00012
H2 -0.00013 0.00008 0.00019
H3 0.13076 -0.12343 0.18859
H4 0.00042 -0.00014 -0.00020
H5 -0.00004 -0.00001 0.00001
H6 0.00005 -0.00001 -0.00004
H7 0.00005 -0.00001 0.00000
H8 0.00002 0.00000 0.00004
H9 -0.00001 -0.00001 -0.00006
H10 0.00001 0.00001 -0.00007
H11 0.00000 -0.00001 -0.00006
H12 -0.00002 -0.00006 -0.00009
H13 0.00000 0.00000 0.00003
H14 0.00011 -0.00002 -0.00005
H15 -0.00003 0.00000 0.00002
H16 -0.00004 0.00001 -0.00001
H17 -0.00003 0.00000 0.00002
H18 -0.13143 0.12340 -0.18858
H19 -0.00015 0.00009 0.00001
H20 0.00013 -0.00007 0.00000
H21 -0.00001 -0.00003 -0.00012
H22 0.00012 0.00015 -0.00032
H23 0.00060 0.00000 -0.00010
H24 0.00005 -0.00001 -0.00009
H25 0.00001 0.00003 -0.00013
H26 -0.00002 -0.00008 -0.00002
H27 0.00007 0.00003 0.00009
H28 -0.00008 -0.00010 0.00035
H29 -0.00004 0.00002 0.00006
H30 -0.00003 -0.00003 -0.00001
Ti1 -0.00014 -0.00001 0.00000
Ti2 -0.00001 -0.00009 -0.00008
Ti3 0.00009 0.00021 0.00011
Y1 -0.00003 -0.00001 0.00027
Y2 -0.00001 0.00002 0.00002
Pb1 -0.00004 -0.00003 0.00006
Pb2 0.00004 0.00003 -0.00002
Pb3 -0.00006 -0.00001 0.00004

H18 moved by -0.01500 0.00000 -0.00002; energy -51465.067793
H1 0.00021 -0.00006 -0.00022
H2 0.00024 -0.00011 -0.00028
H3 -0.12443 0.12789 -0.19515
H4 -0.00046 0.00003 0.00025
H5 -0.00007 0.00001 -0.00003
H6 0.00006 -0.00002 0.00007
H7 0.00005 -0.00001 0.00000
H8 0.00002 0.00000 0.00004
H9 -0.00001 -0.00001 -0.00005
H10 0.00001 0.00001 -0.00007
H11 0.00000 -0.00001 -0.00006
H12 -0.00002 -0.00006 -0.00008
H13 0.00000 0.00000 0.00003
H14 0.00011 -0.00002 -0.00005
H15 -0.00003 0.00000 0.00002
H16 -0.00004 0.00001 -0.00001
H17 -0.00006 0.00002 -0.00009
H18 0.12522 -0.12778 0.19518
H19 -0.00015 0.00009 0.00003
H20 0.00014 -0.00008 -0.00001
H21 -0.00001 -0.00003 -0.00012
H22 0.00012 0.00014 -0.00030
H23 -0.00070 0.00004 0.00023
H24 0.00005 -0.00001 -0.00008
H25 0.00001 0.00003 -0.00010
H26 -0.00002 -0.00008 -0.00002
H27 0.00007 0.00003 0.00010
H28 -0.00008 -0.00009 0.00034
H29 -0.00003 0.00002 0.00004
H30 -0.00001 -0.00006 0.00003
Ti1 -0.00014 -0.00001 0.00000
Ti2 -0.00001 -0.00009 -0.00009
Ti3 0.00009 0.00021 0.00011
Y1 -0.00003 -0.00001 0.00024
Y2 -0.00001 0.00002 0.00002
Pb1 -0.00004 -0.00003 0.00006
Pb2 0.00004 0.00003 -0.00003
Pb3 -0.00006 -0.00001 0.00005

H18 moved by 0.00001 0.01500 -0.00005; energy -51465.067814
H1 0.00010 -0.00017 -0.00021
H2 0.00013 -0.00023 -0.00027
H3 -0.12800 0.12145 -0.19294
H4 -0.00011 0.00039 0.00024
H5 -0.00006 0.00002 -0.00003
H6 0.00006 -0.00002 0.00007
H7 0.00005 -0.00001 0.00000
H8 0.00002 0.00000 0.00004
H9 -0.00001 -0.00001 -0.00005
H10 0.00001 0.00001 -0.00007
H11 0.00000 -0.00001 -0.00006
H12 -0.00002 -0.00006 -0.00008
H13 0.00000 0.00000 0.00003
H14 0.00011 -0.00002 -0.00005
H15 -0.00003 0.00000 0.00002
H16 -0.00004 0.00001 -0.00001
H17 -0.00005 0.00003 -0.00009
H18 0.12800 -0.12215 0.19296
H19 -0.00015 0.00009 0.00003
H20 0.00014 -0.00008 -0.00001
H21 -0.00001 -0.00003 -0.00012
H22 0.00012 0.00014 -0.00030
H23 -0.00006 0.00070 0.00024
H24 0.00005 -0.00001 -0.00008
H25 0.00001 0.00003 -0.00010
H26 -0.00002 -0.00008 -0.00002
H27 0.00007 0.00003 0.00010
H28 -0.00008 -0.00009 0.00034
H29 -0.00003 0.00002 0.00004
H30 -0.00001 -0.00005 0.00003
Ti1 -0.00014 -0.00001 0.00000
Ti2 -0.00001 -0.00009 -0.00008
Ti3 0.00009 0.00021 0.00011
Y1 -0.00003 -0.00001 0.00024
Y2 -0.00001 0.00002 0.00002
Pb1 -0.00004 -0.00003 0.00006
Pb2 0.00004 0.00003 -0.00003
Pb3 -0.00006 -0.00001 0.00005

H18 moved by -0.00001 -0.01500 0.00005; energy -51465.067782
H1 -0.00007 0.00022 0.00011
H2 -0.00003 0.00019 0.00018
H3 0.12391 -0.12772 0.18671
H4 0.00007 -0.00050 -0.00020
H5 -0.00004 -0.00001 0.00001
H6 0.00005 -0.00001 -0.00004
H7 0.00005 -0.00001 0.00000
H8 0.00002 0.00000 0.00004
H9 -0.00001 -0.00001 -0.00006
H10 0.00001 0.00001 -0.00007
H11 0.00000 -0.00001 -0.00006
H12 -0.00002 -0.00006 -0.00009
H13 0.00000 0.00000 0.00003
H14 0.00011 -0.00002 -0.00005
H15 -0.00003 0.00000 0.00002
H16 -0.00004 0.00001 -0.00001
H17 -0.00003 0.00000 0.00002
H18 -0.12377 0.12851 -0.18669
H19 -0.00015 0.00009 0.00001
H20 0.00013 -0.00007 0.00000
H21 -0.00001 -0.00003 -0.00012
H22 0.00012 0.00015 -0.00032
H23 -0.00005 -0.00067 -0.00010
H24 0.00005 -0.00001 -0.00009
H25 0.00001 0.00003 -0.00013
H26 -0.00002 -0.00008 -0.00002
H27 0.00007 0.00003 0.00009
H28 -0.00008 -0.00010 0.00035
H29 -0.00004 0.00002 0.00006
H30 -0.00003 -0.00003 -0.00001
Ti1 -0.00014 -0.00001 0.00000
Ti2 -0.00001 -0.00009 -0.00008
Ti3 0.00009 0.00021 0.00011
Y1 -0.00003 -0.00001 0.00027
Y2 -0.00001 0.00002 0.00002
Pb1 -0.00004 -0.00003 0.00006
Pb2 0.00004 0.00003 -0.00002
Pb3 -0.00006 -0.00001 0.00004

H18 moved by 0.00017 0.00050 0.01499; energy -51465.066644
H1 -0.00023 0.00025 0.00104
H2 -0.00012 0.00015 0.00103
H3 0.18107 -0.17826 0.28146
H4 0.00021 -0.00026 -0.00054
H5 -0.00001 -0.00005 0.00001
H6 0.00001 0.00004 -0.00009
H7 0.00005 -0.00001 0.00000
H8 0.00002 0.00000 0.00004
H9 -0.00001 -0.00001 -0.00005
H10 0.00001 0.00001 -0.00007
H11 0.00000 -0.00001 -0.00006
H12 -0.00002 -0.00006 -0.00008
H13 0.00000 0.00000 0.00003
H14 0.00011 -0.00002 -0.00005
H15 -0.00003 0.00000 0.00002
H16 -0.00004 0.00001 -0.00001
H17 -0.00002 -0.00001 -0.00002
H18 -0.18102 0.17827 -0.28243
H19 -0.00015 0.00008 0.00000
H20 0.00013 -0.00007 0.00000
H21 -0.00001 -0.00003 -0.00012
H22 0.00011 0.00015 -0.00032
H23 0.00014 -0.00015 -0.00045
H24 0.00006 -0.00001 -0.00009
H25 0.00001 0.00003 -0.00010
H26 -0.00002 -0.00008 -0.00002
H27 0.00007 0.00003 0.00009
H28 -0.00008 -0.00010 0.00035
H29 -0.00004 0.00002 0.00006
H30 -0.00004 -0.00003 0.00000
Ti1 -0.00014 -0.00001 0.00000
Ti2 -0.00001 -0.00009 -0.00008
Ti3 0.00009 0.00021 0.00011
Y1 -0.00003 -0.00001 0.00024
Y2 -0.00001 0.00002 0.00002
Pb1 -0.00004 -0.00003 0.00006
Pb2 0.00004 0.00003 -0.00002
Pb3 -0.00006 -0.00001 0.00005

H18 moved by -0.00017 -0.00050 -0.01499; energy -51465.066604
H1 0.00025 -0.00021 -0.00114
H2 0.00022 -0.00019 -0.00109
H3 -0.19680 0.19469 -0.28978
H4 -0.00025 0.00015 0.00060
H5 -0.00009 0.00005 -0.00003
H6 0.00010 -0.00007 0.00013
H7 0.00005 -0.00001 0.00000
H8 0.00002 0.00000 0.00004
H9 -0.00001 -0.00001 -0.00006
H10 0.00001 0.00001 -0.00007
H11 0.00000 -0.00001 -0.00006
H12 -0.00002 -0.00006 -0.00009
H13 0.00000 0.00000 0.00003
H14 0.00011 -0.00002 -0.00005
H15 -0.00003 0.00000 0.00002
H16 -0.00004 0.00001 -0.00001
H17 -0.00006 0.00003 -0.00005
H18 0.19688 -0.19462 0.29078
H19 -0.00016 0.00010 0.00004
H20 0.00014 -0.00009 -0.00002
H21 0.00000 -0.00003 -0.00012
H22 0.00012 0.00014 -0.00030
H23 -0.00025 0.00019 0.00057
H24 0.00005 -0.00001 -0.00008
H25 0.00001 0.00003 -0.00013
H26 -0.00002 -0.00008 -0.00002
H27 0.00006 0.00003 0.00010
H28 -0.00008 -0.00009 0.00034
H29 -0.00003 0.00002 0.00003
H30 0.00000 -0.00006 0.00002
Ti1 -0.00014 -0.00001 0.00000
Ti2 -0.00001 -0.00009 -0.00008
Ti3 0.00009 0.00021 0.00011
Y1 -0.00003 -0.00001 0.00028
Y2 -0.00001 0.00002 0.00002
Pb1 -0.00004 -0.00003 0.00006
Pb2 0.00004 0.00003 -0.00002
Pb3 -0.00006 -0.00001 0.00004

H19 moved by 0.01500 0.00000 0.00002; energy -51465.068223
H1 0.00001 0.00002 -0.00005
H2 0.00005 -0.00002 0.00000
H3 0.00005 0.00006 0.00002
H4 -0.00002 -0.00005 0.00003
H5 0.00055 0.00002 0.00015
H6 -0.00008 0.00004 -0.00021
H7 0.00005 -0.00001 0.00000
H8 0.00002 0.00000 0.00004
H9 -0.00001 -0.00001 -0.00005
H10 0.00001 0.00001 -0.00007
H11 0.00000 -0.00001 -0.00006
H12 -0.00002 -0.00007 -0.00008
H13 0.00000 0.00000 0.00003
H14 0.00011 -0.00002 -0.00005
H15 -0.00003 0.00000 0.00003
H16 -0.00004 0.00001 -0.00001
H17 -0.00004 0.00001 -0.00003
H18 0.00002 -0.00002 0.00000
H19 -0.07071 0.09853 0.14619
H20 0.06990 -0.09857 -0.14625
H21 -0.00002 -0.00003 -0.00012
H22 0.00007 0.00020 -0.00037
H23 -0.00004 0.00001 0.00004
H24 0.00005 -0.00001 -0.00009
H25 0.00001 0.00003 -0.00011
H26 -0.00002 -0.00008 -0.00002
H27 0.00008 0.00004 0.00008
H28 0.00028 -0.00017 0.00056
H29 -0.00003 0.00002 0.00005
H30 -0.00002 -0.00004 0.00001
Ti1 -0.00014 -0.00001 0.00000
Ti2 -0.00001 -0.00009 -0.00009
Ti3 0.00009 0.00021 0.00011
Y1 -0.00003 -0.00001 0.00022
Y2 -0.00001 0.00002 0.00001
Pb1 -0.00004 -0.00003 0.00006
Pb2 0.00004 0.00003 -0.00003
Pb3 -0.00006 -0.00001 0.00005

H19 moved by -0.01500 0.00000 -0.00002; energy -51465.068266
H1 0.00001 0.00002 -0.00005
H2 0.00006 -0.00003 -0.00009
H3 0.00005 0.00005 0.00003
H4 -0.00002 -0.00005 0.00003
H5 -0.00064 -0.00002 -0.00017
H6 0.00019 -0.00006 0.00024
H7 0.00005 -0.00001 0.00000
H8 0.00002 0.00000 0.00004
H9 -0.00001 -0.00001 -0.00006
H10 0.00001 0.00001 -0.00007
H11 0.00000 -0.00001 -0.00007
H12 -0.00002 -0.00006 -0.00009
H13 0.00000 0.00000 0.00003
H14 0.00011 -0.00002 -0.00005
H15 -0.00003 0.00000 0.00002
H16 -0.00004 0.00001 -0.00001
H17 -0.00004 0.00001 -0.00004
H18 0.00002 -0.00002 -0.00001
H19 0.06255 -0.09803 -0.14565
H20 -0.06179 0.09808 0.14574
H21 0.00001 -0.00003 -0.00011
H22 0.00016 0.00010 -0.00025
H23 -0.00007 0.00003 0.00008
H24 0.00005 -0.00001 -0.00009
H25 0.00001 0.00003 -0.00012
H26 -0.00002 -0.00008 -0.00002
H27 0.00005 0.00003 0.00011
H28 -0.00044 -0.00002 0.00014
H29 -0.00003 0.00002 0.00004
H30 -0.00002 -0.00005 0.00001
Ti1 -0.00014 -0.00001 0.00000
Ti2 -0.00001 -0.00009 -0.00008
Ti3 0.00009 0.00021 0.00011
Y1 -0.00003 -0.00001 0.00029
Y2 -0.00001 0.00002 0.00003
Pb1 -0.00004 -0.00003 0.00006
Pb2 0.00004 0.00003 -0.00002
Pb3 -0.00006 -0.00001 0.00004

H19 moved by 0.00001 0.01500 -0.00005; energy -51465.067651
H1 0.00002 0.00002 -0.00005
H2 0.00006 -0.00003 -0.00011
H3 0.00005 0.00005 0.00003
H4 -0.00002 -0.00005 0.00003
H5 -0.00007 0.00080 -0.00021
H6 0.00014 -0.00027 0.00028
H7 0.00005 -0.00001 0.00000
H8 0.00002 0.00000 0.00004
H9 -0.00001 -0.00001 -0.00006
H10 0.00001 0.00001 -0.00008
H11 0.00000 -0.00001 -0.00007
H12 -0.00002 -0.00006 -0.00009
H13 0.00000 0.00000 0.00003
H14 0.00011 -0.00002 -0.00005
H15 -0.00003 0.00000 0.00002
H16 -0.00004 0.00001 -0.00001
H17 -0.00004 0.00001 -0.00004
H18 0.00001 -0.00001 -0.00001
H19 0.10015 -0.14543 -0.22272
H20 -0.10019 0.14462 0.22276
H21 0.00002 -0.00003 -0.00010
H22 0.00009 -0.00011 -0.00011
H23 -0.00007 0.00004 0.00009
H24 0.00005 -0.00001 -0.00008
H25 0.00001 0.00003 -0.00013
H26 -0.00002 -0.00008 -0.00002
H27 0.00004 0.00003 0.00011
H28 -0.00010 0.00044 0.00003
H29 -0.00003 0.00002 0.00004
H30 -0.00002 -0.00005 0.00001
Ti1 -0.00014 -0.00001 0.00000
Ti2 -0.00001 -0.00009 -0.00008
Ti3 0.00009 0.00021 0.00011
Y1 -0.00003 -0.00001 0.00031
Y2 -0.00001 0.00002 0.00003
Pb1 -0.00004 -0.00003 0.00006
Pb2 0.00004 0.00003 -0.00002
Pb3 -0.00006 -0.00001 0.00004

H19 moved by -0.00001 -0.01500 0.00005; energy -51465.067623
H1 0.00001 0.00002 -0.00005
H2 0.00004 -0.00001 0.00002
H3 0.00004 0.00006 0.00002
H4 -0.00002 -0.00005 0.00003
H5 -0.00003 -0.00080 0.00019
H6 -0.00003 0.00024 -0.00025
H7 0.00005 -0.00001 0.00000
H8 0.00002 0.00000 0.00004
H9 -0.00001 -0.00001 -0.00005
H10 0.00001 0.00001 -0.00006
H11 0.00000 -0.00001 -0.00006
H12 -0.00002 -0.00007 -0.00008
H13 0.00000 0.00000 0.00003
H14 0.00011 -0.00002 -0.00005
H15 -0.00003 0.00000 0.00003
H16 -0.00004 0.00001 -0.00001
H17 -0.00004 0.00001 -0.00003
H18 0.00002 -0.00002 0.00001
H19 -0.09625 0.15073 0.21343
H20 0.09626 -0.14988 -0.21344
H21 -0.00003 -0.00002 -0.00014
H22 0.00014 0.00040 -0.00051
H23 -0.00004 0.00000 0.00004
H24 0.00005 -0.00001 -0.00009
H25 0.00001 0.00003 -0.00010
H26 -0.00002 -0.00008 -0.00002
H27 0.00009 0.00004 0.00008
H28 -0.00007 -0.00064 0.00067
H29 -0.00003 0.00002 0.00005
H30 -0.00002 -0.00004 0.00001
Ti1 -0.00014 -0.00001 0.00000
Ti2 -0.00001 -0.00009 -0.00009
Ti3 0.00009 0.00021 0.00011
Y1 -0.00003 0.00000 0.00020
Y2 -0.00001 0.00002 0.00001
Pb1 -0.00004 -0.00003 0.00006
Pb2 0.00004 0.00003 -0.00003
Pb3 -0.00006 -0.00001 0.00005

H19 moved by 0.00017 0.00050 0.01499; energy -51465.066164
H1 0.00002 0.00002 -0.00006
H2 0.00011 -0.00008 -0.00016
H3 0.00006 0.00005 0.00003
H4 -0.00003 -0.00005 0.00003
H5 -0.00018 0.00021 -0.00052
H6 0.00016 -0.00020 0.00116
H7 0.00005 -0.00001 0.00000
H8 0.00002 0.00000 0.00004
H9 -0.00001 -0.00001 -0.00006
H10 0.00001 0.00001 -0.00008
H11 0.00000 -0.00001 -0.00007
H12 -0.00002 -0.00007 -0.00008
H13 0.00000 0.00000 0.00003
H14 0.00011 -0.00002 -0.00005
H15 -0.00003 0.00000 0.00002
H16 -0.00004 0.00001 -0.00001
H17 -0.00004 0.00001 -0.00004
H18 0.00001 -0.00001 -0.00002
H19 0.15643 -0.23373 -0.34076
H20 -0.15650 0.23373 0.33965
H21 0.00003 -0.00003 -0.00011
H22 0.00026 -0.00010 0.00102
H23 -0.00010 0.00008 0.00008
H24 0.00005 -0.00001 -0.00008
H25 0.00001 0.00003 -0.00013
H26 -0.00002 -0.00008 -0.00002
H27 0.00003 0.00003 0.00011
H28 -0.00016 0.00016 -0.00042
H29 -0.00003 0.00002 0.00004
H30 -0.00002 -0.00005 0.00001
Ti1 -0.00014 -0.00001 0.00000
Ti2 -0.00001 -0.00009 -0.00008
Ti3 0.00009 0.00021 0.00011
Y1 -0.00003 0.00000 0.00028
Y2 -0.00001 0.00002 0.00003
Pb1 -0.00004 -0.00003 0.00006
Pb2 0.00004 0.00003 -0.00002
Pb3 -0.00006 -0.00001 0.00004

H19 moved by -0.00017 -0.00050 -0.01499; energy -51465.066242
H1 0.00001 0.00002 -0.00004
H2 -0.00001 0.00005 0.00007
H3 0.00004 0.00007 0.00001
H4 -0.00002 -0.00006 0.00002
H5 0.00008 -0.00021 0.00051
H6 -0.00005 0.00017 -0.00116
H7 0.00005 -0.00001 0.00000
H8 0.00002 0.00000 0.00004
H9 -0.00001 -0.00001 -0.00005
H10 0.00001 0.00001 -0.00007
H11 0.00000 -0.00001 -0.00006
H12 -0.00002 -0.00006 -0.00009
H13 0.00000 0.00000 0.00003
H14 0.00011 -0.00002 -0.00005
H15 -0.00003 0.00000 0.00002
H16 -0.00004 0.00001 -0.00001
H17 -0.00004 0.00001 -0.00003
H18 0.00003 -0.00003 0.00002
H19 -0.14193 0.21263 0.32563
H20 0.14196 -0.21260 -0.32447
H21 -0.00004 -0.00003 -0.00013
H22 -0.00002 0.00040 -0.00164
H23 0.00000 -0.00003 0.00004
H24 0.00005 -0.00001 -0.00009
H25 0.00001 0.00003 -0.00010
H26 -0.00002 -0.00008 -0.00002
H27 0.00010 0.00003 0.00008
H28 0.00000 -0.00034 0.00111
H29 -0.00003 0.00002 0.00005
H30 -0.00002 -0.00004 0.00001
Ti1 -0.00014 -0.00001 0.00000
Ti2 -0.00001 -0.00009 -0.00009
Ti3 0.00009 0.00021 0.00011
Y1 -0.00003 -0.00001 0.00023
Y2 -0.00001 0.00002 0.00001
Pb1 -0.00004 -0.00003 0.00006
Pb2 0.00004 0.00003 -0.00002
Pb3 -0.00006 -0.00001 0.00005

H20 moved by 0.01500 0.00000 0.00002; energy -51465.068266
H1 0.00002 0.00002 -0.00005
H2 0.00007 -0.00003 -0.00008
H3 0.00005 0.00006 0.00003
H4 -0.00002 -0.00005 0.00003
H5 -0.00016 0.00006 -0.00014
H6 0.00045 -0.00008 0.00019
H7 0.00005 -0.00001 0.00000
H8 0.00002 0.00000 0.00004
H9 -0.00001 -0.00001 -0.00005
H10 0.00001 0.00001 -0.00007
H11 0.00000 -0.00001 -0.00006
H12 -0.00002 -0.00006 -0.00008
H13 0.00000 0.00000 0.00003
H14 0.00011 -0.00002 -0.00005
H15 -0.00003 0.00000 0.00002
H16 -0.00004 0.00001 -0.00001
H17 -0.00004 0.00001 -0.00004
H18 0.00002 -0.00002 -0.00001
H19 0.06177 -0.09805 -0.14569
H20 -0.06258 0.09800 0.14574
H21 0.00000 -0.00003 -0.00011
H22 0.00065 0.00011 -0.00020
H23 -0.00006 0.00003 0.00007
H24 0.00005 -0.00001 -0.00009
H25 0.00001 0.00003 -0.00009
H26 -0.00002 -0.00008 -0.00002
H27 0.00006 0.00003 0.00011
H28 -0.00012 0.00001 0.00013
H29 -0.00003 0.00002 0.00005
H30 -0.00002 -0.00004 0.00001
Ti1 -0.00014 -0.00001 0.00000
Ti2 -0.00001 -0.00009 -0.00008
Ti3 0.00009 0.00021 0.00011
Y1 -0.00003 -0.00001 0.00026
Y2 -0.00001 0.00002 0.00002
Pb1 -0.00004 -0.00003 0.00006
Pb2 0.00004 0.00003 -0.00003
Pb3 -0.00006 -0.00001 0.00005

H20 moved by -0.01500 0.00000 -0.00002; energy -51465.068223
H1 0.00001 0.00002 -0.00005
H2 0.00004 -0.00001 -0.00001
H3 0.00005 0.00006 0.00002
H4 -0.00002 -0.00005 0.00003
H5 0.00007 -0.00006 0.00012
H6 -0.00035 0.00005 -0.00016
H7 0.00005 -0.00001 0.00000
H8 0.00002 0.00000 0.00004
H9 -0.00001 -0.00001 -0.00006
H10 0.00001 0.00001 -0.00008
H11 0.00001 -0.00001 -0.00006
H12 -0.00002 -0.00007 -0.00009
H13 0.00000 0.00000 0.00003
H14 0.00011 -0.00002 -0.00005
H15 -0.00003 0.00000 0.00002
H16 -0.00004 0.00001 -0.00001
H17 -0.00004 0.00001 -0.00004
H18 0.00002 -0.00002 0.00000
H19 -0.06991 0.09856 0.14622
H20 0.07069 -0.09849 -0.14625
H21 -0.00002 -0.00003 -0.00012
H22 -0.00042 0.00019 -0.00041
H23 -0.00005 0.00001 0.00005
H24 0.00005 -0.00001 -0.00009
H25 0.00001 0.00003 -0.00015
H26 -0.00002 -0.00008 -0.00002
H27 0.00008 0.00004 0.00008
H28 -0.00005 -0.00020 0.00057
H29 -0.00003 0.00002 0.00005
H30 -0.00002 -0.00004 0.00001
Ti1 -0.00014 -0.00001 0.00000
Ti2 -0.00001 -0.00009 -0.00008
Ti3 0.00009 0.00021 0.00011
Y1 -0.00003 -0.00001 0.00025
Y2 -0.00001 0.00002 0.00002
Pb1 -0.00004 -0.00003 0.00006
Pb2 0.00004 0.00003 -0.00002
Pb3 -0.00006 -0.00001 0.00004

H20 moved by 0.00001 0.01500 -0.00005; energy -51465.067622
H1 0.00001 0.00002 -0.00005
H2 0.00004 0.00000 0.00001
H3 0.00005 0.00006 0.00002
H4 -0.00002 -0.00005 0.00003
H5 0.00005 -0.00024 0.00019
H6 -0.00004 0.00050 -0.00024
H7 0.00005 -0.00001 0.00000
H8 0.00002 0.00000 0.00004
H9 -0.00001 -0.00001 -0.00005
H10 0.00001 0.00001 -0.00008
H11 0.00001 -0.00001 -0.00006
H12 -0.00002 -0.00007 -0.00009
H13 0.00000 0.00000 0.00003
H14 0.00011 -0.00002 -0.00005
H15 -0.00003 0.00000 0.00003
H16 -0.00004 0.00001 -0.00001
H17 -0.00004 0.00001 -0.00004
H18 0.00002 -0.00002 0.00001
H19 -0.09630 0.14989 0.21345
H20 0.09620 -0.15081 -0.21343
H21 -0.00003 -0.00002 -0.00013
H22 0.00016 0.00105 -0.00052
H23 -0.00004 0.00001 0.00004
H24 0.00005 -0.00001 -0.00009
H25 0.00001 0.00004 -0.00017
H26 -0.00002 -0.00008 -0.00002
H27 0.00009 0.00004 0.00008
H28 -0.00005 -0.00035 0.00066
H29 -0.00003 0.00002 0.00004
H30 -0.00002 -0.00004 0.00001
Ti1 -0.00014 -0.00001 0.00000
Ti2 -0.00002 -0.00009 -0.00008
Ti3 0.00009 0.00021 0.00011
Y1 -0.00003 0.00000 0.00025
Y2 -0.00001 0.00002 0.00001
Pb1 -0.00004 -0.00003 0.00006
Pb2 0.00004 0.00003 -0.00002
Pb3 -0.00006 -0.00001 0.00004

H20 moved by -0.00001 -0.01500 0.00005; energy -51465.067651
H1 0.00002 0.00002 -0.00005
H2 0.00006 -0.00004 -0.00010
H3 0.00005 0.00005 0.00003
H4 -0.00002 -0.00005 0.00003
H5 -0.00015 0.00024 -0.00021
H6 0.00015 -0.00052 0.00026
H7 0.00005 -0.00001 0.00000
H8 0.00002 0.00000 0.00004
H9 -0.00001 -0.00001 -0.00005
H10 0.00001 0.00001 -0.00007
H11 0.00000 -0.00001 -0.00006
H12 -0.00002 -0.00006 -0.00008
H13 0.00000 0.00000 0.00003
H14 0.00011 -0.00002 -0.00005
H15 -0.00003 0.00000 0.00002
H16 -0.00004 0.00001 -0.00001
H17 -0.00004 0.00001 -0.00004
H18 0.00001 -0.00001 -0.00001
H19 0.10019 -0.14461 -0.22274
H20 -0.10013 0.14554 0.22274
H21 0.00001 -0.00003 -0.00010
H22 0.00007 -0.00075 -0.00009
H23 -0.00007 0.00003 0.00008
H24 0.00005 -0.00001 -0.00009
H25 0.00001 0.00003 -0.00006
H26 -0.00002 -0.00008 -0.00002
H27 0.00005 0.00003 0.00011
H28 -0.00011 0.00016 0.00004
H29 -0.00003 0.00002 0.00005
H30 -0.00002 -0.00004 0.00001
Ti1 -0.00014 -0.00001 0.00000
Ti2 -0.00001 -0.00009 -0.00008
Ti3 0.00009 0.00021 0.00011
Y1 -0.00003 -0.00001 0.00026
Y2 -0.00001 0.00002 0.00003
Pb1 -0.00004 -0.00003 0.00006
Pb2 0.00004 0.00003 -0.00003
Pb3 -0.00006 -0.00001 0.00005

H20 moved by 0.00017 0.00050 0.01499; energy -51465.066243
H1 0.00001 0.00002 -0.00005
H2 0.00003 0.00000 -0.00002
H3 0.00004 0.00006 0.00002
H4 -0.00002 -0.00005 0.00003
H5 0.00018 -0.00025 0.00111
H6 -0.00016 0.00025 -0.00061
H7 0.00005 -0.00001 0.00000
H8 0.00002 0.00000 0.00004
H9 -0.00001 -0.00001 -0.00005
H10 0.00001 0.00001 -0.00006
H11 0.00001 -0.00001 -0.00005
H12 -0.00002 -0.00006 -0.00009
H13 0.00000 0.00000 0.00003
H14 0.00011 -0.00002 -0.00005
H15 -0.00003 0.00000 0.00003
H16 -0.00004 0.00001 -0.00001
H17 -0.00004 0.00001 -0.00003
H18 0.00002 -0.00002 0.00001
H19 -0.14201 0.21263 0.32449
H20 0.14199 -0.21263 -0.32554
H21 -0.00009 -0.00003 -0.00016
H22 0.00000 0.00038 -0.00087
H23 -0.00004 0.00000 0.00005
H24 0.00005 -0.00001 -0.00009
H25 0.00001 0.00002 -0.00009
H26 -0.00002 -0.00008 -0.00002
H27 0.00015 0.00003 0.00004
H28 0.00002 -0.00032 0.00157
H29 -0.00003 0.00002 0.00005
H30 -0.00002 -0.00004 0.00001
Ti1 -0.00014 0.00000 0.00000
Ti2 -0.00001 -0.00009 -0.00009
Ti3 0.00009 0.00021 0.00011
Y1 -0.00003 -0.00001 0.00022
Y2 -0.00001 0.00002 0.00000
Pb1 -0.00004 -0.00003 0.00006
Pb2 0.00004 0.00003 -0.00003
Pb3 -0.00006 -0.00001 0.00005

H20 moved by -0.00017 -0.00050 -0.01499; energy -51465.066164
H1 0.00002 0.00002 -0.00006
H2 0.00008 -0.00005 -0.00007
H3 0.00005 0.00005 0.00003
H4 -0.00002 -0.00005 0.00003
H5 -0.00029 0.00025 -0.00113
H6 0.00027 -0.00028 0.00065
H7 0.00005 -0.00001 0.00000
H8 0.00002 0.00000 0.00004
H9 -0.00001 -0.00001 -0.00006
H10 0.00001 0.00001 -0.00008
H11 0.00000 -0.00001 -0.00007
H12 -0.00002 -0.00007 -0.00008
H13 0.00000 0.00000 0.00003
H14 0.00011 -0.00002 -0.00005
H15 -0.00003 0.00000 0.00002
H16 -0.00004 0.00001 -0.00001
H17 -0.00004 0.00001 -0.00004
H18 0.00001 -0.00001 -0.00001
H19 0.15652 -0.23373 -0.33964
H20 -0.15653 0.23375 0.34070
H21 0.00008 -0.00003 -0.00008
H22 0.00023 -0.00008 0.00024
H23 -0.00007 0.00004 0.00007
H24 0.00005 -0.00001 -0.00009
H25 0.00000 0.00004 -0.00014
H26 -0.00002 -0.00008 -0.00002
H27 -0.00002 0.00003 0.00015
H28 -0.00019 0.00013 -0.00084
H29 -0.00003 0.00002 0.00004
H30 -0.00002 -0.00005 0.00001
Ti1 -0.00014 -0.00001 0.00000
Ti2 -0.00001 -0.00009 -0.00008
Ti3 0.00009 0.00021 0.00011
Y1 -0.00003 0.00000 0.00029
Y2 -0.00001 0.00002 0.00004
Pb1 -0.00004 -0.00003 0.00006
Pb2 0.00004 0.00003 -0.00002
Pb3 -0.00006 -0.00001 0.00004

H21 moved by 0.01500 0.00000 0.00002; energy -51465.065182
H1 0.00001 0.00002 -0.00005
H2 0.00005 -0.00002 -0.00005
H3 0.00005 0.00006 0.00003
H4 -0.00002 -0.00005 0.00003
H5 -0.00006 0.00001 -0.00002
H6 0.00006 -0.00002 0.00003
H7 0.00003 -0.00001 -0.00002
H8 0.00001 0.00000 0.00000
H9 -0.00004 -0.00002 0.00001
H10 -0.00001 -0.00001 0.00001
H11 -0.00026 -0.00005 -0.00140
H12 0.00152 -0.00008 -0.00139
H13 -0.00003 -0.00001 -0.00002
H14 0.00009 -0.00002 -0.00006
H15 -0.00003 0.00000 -0.00003
H16 -0.00001 0.00001 0.00001
H17 -0.00004 0.00001 -0.00004
H18 0.00002 -0.00002 0.00000
H19 -0.00017 0.00012 0.00005
H20 0.00014 -0.00010 -0.00009
H21 -0.48319 0.00085 -0.00912
H22 0.00013 0.00010 -0.00018
H23 -0.00006 0.00003 0.00007
H24 0.00005 -0.00001 -0.00008
H25 0.00522 0.00033 0.00450
H26 -0.00004 -0.00008 -0.00003
H27 0.47128 -0.00149 -0.00162
H28 0.00009 0.00012 0.00071
H29 -0.00003 0.00002 0.00004
H30 -0.00002 -0.00005 0.00001
Ti1 -0.00010 -0.00001 0.00004
Ti2 0.00003 -0.00008 0.00001
Ti3 0.00018 0.00021 0.00021
Y1 0.00524 0.00022 0.00836
Y2 -0.00003 0.00003 0.00003
Pb1 -0.00005 -0.00003 0.00005
Pb2 0.00004 0.00003 -0.00002
Pb3 -0.00006 -0.00001 0.00004

H21 moved by -0.01500 0.00000 -0.00002; energy -51465.065398
H1 0.00001 0.00002 -0.00005
H2 0.00005 -0.00002 -0.00004
H3 0.00005 0.00006 0.00002
H4 -0.00002 -0.00005 0.00003
H5 -0.00005 0.00000 0.00001
H6 0.00005 -0.00001 0.00001
H7 0.00007 -0.00001 0.00002
H8 0.00003 0.00000 0.00007
H9 0.00002 0.00000 -0.00012
H10 0.00004 0.00002 -0.00017
H11 0.00028 0.00003 0.00127
H12 -0.00156 -0.00005 0.00127
H13 0.00002 0.00000 0.00008
H14 0.00013 -0.00002 -0.00003
H15 -0.00004 0.00000 0.00008
H16 -0.00006 0.00001 -0.00003
H17 -0.00004 0.00001 -0.00003
H18 0.00002 -0.00002 0.00000
H19 -0.00014 0.00006 -0.00001
H20 0.00012 -0.00006 0.00007
H21 0.43818 -0.00067 0.00912
H22 0.00010 0.00019 -0.00043
H23 -0.00005 0.00002 0.00006
H24 0.00005 -0.00001 -0.00009
H25 -0.00513 -0.00028 -0.00484
H26 0.00000 -0.00008 -0.00001
H27 -0.42611 0.00136 0.00184
H28 -0.00026 -0.00031 -0.00005
H29 -0.00003 0.00002 0.00005
H30 -0.00002 -0.00004 0.00001
Ti1 -0.00018 0.00000 -0.00004
Ti2 -0.00006 -0.00010 -0.00017
Ti3 0.00001 0.00021 0.00001
Y1 -0.00542 -0.00025 -0.00803
Y2 0.00000 0.00000 0.00003
Pb1 -0.00004 -0.00003 0.00006
Pb2 0.00004 0.00003 -0.00003
Pb3 -0.00006 -0.00001 0.00005

H21 moved by 0.00001 0.01500 -0.00005; energy -51465.068656
H1 0.00001 0.00002 -0.00005
H2 0.00005 -0.00002 -0.00005
H3 0.00005 0.00006 0.00002
H4 -0.00002 -0.00005 0.00003
H5 -0.00005 0.00000 -0.00001
H6 0.00006 -0.00002 0.00002
H7 0.00005 -0.00002 0.00000
H8 0.00002 0.00003 0.00003
H9 0.00000 0.00029 -0.00004
H10 0.00004 0.00031 -0.00007
H11 0.00000 0.00159 0.00000
H12 -0.00005 0.00194 -0.00015
H13 0.00000 0.00005 0.00003
H14 0.00011 -0.00005 -0.00005
H15 -0.00003 0.00007 0.00005
H16 -0.00004 0.00007 0.00000
H17 -0.00004 0.00001 -0.00004
H18 0.00002 -0.00002 0.00000
H19 -0.00015 0.00009 0.00002
H20 0.00013 -0.00007 -0.00001
H21 0.00461 -0.01161 -0.00098
H22 0.00004 0.00011 -0.00036
H23 -0.00006 0.00002 0.00006
H24 0.00005 -0.00001 -0.00009
H25 0.00045 0.00285 -0.00001
H26 -0.00002 -0.00009 -0.00002
H27 -0.00520 0.00560 0.00029
H28 -0.00001 0.00022 0.00062
H29 -0.00003 0.00002 0.00005
H30 -0.00002 -0.00004 0.00001
Ti1 -0.00013 0.00005 0.00000
Ti2 -0.00004 -0.00051 -0.00009
Ti3 0.00009 0.00030 0.00013
Y1 0.00018 -0.00078 0.00062
Y2 -0.00001 -0.00040 -0.00007
Pb1 -0.00004 -0.00002 0.00006
Pb2 0.00004 0.00004 -0.00002
Pb3 -0.00006 -0.00001 0.00005

H21 moved by -0.00001 -0.01500 0.00005; energy -51465.068656
H1 0.00001 0.00002 -0.00005
H2 0.00005 -0.00002 -0.00005
H3 0.00005 0.00006 0.00002
H4 -0.00002 -0.00005 0.00003
H5 -0.00005 0.00000 -0.00001
H6 0.00006 -0.00002 0.00002
H7 0.00005 0.00000 0.00000
H8 0.00002 -0.00003 0.00004
H9 -0.00001 -0.00031 -0.00005
H10 0.00001 -0.00030 -0.00006
H11 0.00001 -0.00161 -0.00005
H12 -0.00001 -0.00207 -0.00001
H13 0.00000 -0.00006 0.00003
H14 0.00011 0.00001 -0.00005
H15 -0.00003 -0.00007 0.00002
H16 -0.00004 -0.00006 -0.00001
H17 -0.00004 0.00001 -0.00004
H18 0.00002 -0.00002 0.00000
H19 -0.00015 0.00009 0.00002
H20 0.00013 -0.00008 -0.00001
H21 0.00351 0.01149 0.00025
H22 0.00019 0.00018 -0.00025
H23 -0.00006 0.00002 0.00006
H24 0.00005 -0.00001 -0.00009
H25 -0.00012 -0.00279 -0.00038
H26 -0.00002 -0.00008 -0.00002
H27 -0.00325 -0.00547 0.00009
H28 -0.00016 -0.00041 0.00005
H29 -0.00003 0.00002 0.00005
H30 -0.00002 -0.00004 0.00001
Ti1 -0.00015 -0.00006 0.00000
Ti2 0.00000 0.00033 -0.00010
Ti3 0.00009 0.00011 0.00010
Y1 -0.00010 0.00077 0.00034
Y2 -0.00001 0.00044 0.00001
Pb1 -0.00004 -0.00003 0.00006
Pb2 0.00004 0.00003 -0.00002
Pb3 -0.00006 -0.00001 0.00005

H21 moved by 0.00017 0.00050 0.01499; energy -51465.068591
H1 0.00001 0.00002 -0.00005
H2 0.00005 -0.00002 -0.00005
H3 0.00005 0.00006 0.00002
H4 -0.00002 -0.00005 0.00003
H5 -0.00005 0.00000 -0.00001
H6 0.00006 -0.00002 0.00002
H7 0.00006 -0.00001 0.00000
H8 0.00001 0.00000 0.00006
H9 -0.00003 0.00000 -0.00006
H10 -0.00015 0.00002 -0.00005
H11 -0.00001 0.00007 0.00040
H12 0.00208 -0.00001 0.00218
H13 0.00000 0.00000 0.00003
H14 0.00014 -0.00002 -0.00004
H15 -0.00006 0.00001 -0.00002
H16 -0.00005 0.00001 -0.00009
H17 -0.00004 0.00001 -0.00004
H18 0.00002 -0.00002 0.00000
H19 -0.00016 0.00011 0.00003
H20 0.00014 -0.00009 -0.00005
H21 -0.01006 -0.00111 -0.01991
H22 -0.00008 0.00029 -0.00023
H23 -0.00006 0.00002 0.00006
H24 0.00005 -0.00001 -0.00009
H25 0.00044 -0.00005 -0.00214
H26 0.00000 -0.00008 -0.00001
H27 0.00236 0.00032 0.01004
H28 0.00024 0.00020 0.00059
H29 -0.00003 0.00002 0.00005
H30 -0.00002 -0.00005 0.00001
Ti1 -0.00026 0.00000 -0.00003
Ti2 0.00004 -0.00010 -0.00013
Ti3 0.00011 0.00021 0.00000
Y1 0.00523 0.00029 0.00926
Y2 0.00008 0.00001 0.00011
Pb1 -0.00004 -0.00003 0.00006
Pb2 0.00004 0.00003 -0.00002
Pb3 -0.00006 -0.00001 0.00005

H21 moved by -0.00017 -0.00050 -0.01499; energy -51465.068595
H1 0.00001 0.00002 -0.00005
H2 0.00005 -0.00002 -0.00005
H3 0.00005 0.00006 0.00002
H4 -0.00002 -0.00005 0.00003
H5 -0.00005 0.00000 0.00000
H6 0.00005 -0.00001 0.00001
H7 0.00004 -0.00001 0.00000
H8 0.00003 0.00000 0.00002
H9 0.00001 -0.00002 -0.00004
H10 0.00016 0.00000 -0.00005
H11 0.00002 -0.00008 -0.00047
H12 -0.00202 -0.00012 -0.00235
H13 0.00000 0.00000 0.00003
H14 0.00008 -0.00002 -0.00006
H15 0.00000 0.00000 0.00008
H16 -0.00002 0.00000 0.00008
H17 -0.00004 0.00001 -0.00004
H18 0.00002 -0.00002 0.00000
H19 -0.00015 0.00007 0.00001
H20 0.00013 -0.00006 0.00003
H21 0.01864 0.00098 0.01972
H22 0.00031 0.00001 -0.00042
H23 -0.00005 0.00002 0.00006
H24 0.00005 -0.00001 -0.00009
H25 -0.00053 0.00011 0.00191
H26 -0.00004 -0.00008 -0.00004
H27 -0.01091 -0.00022 -0.01016
H28 -0.00041 -0.00040 0.00011
H29 -0.00003 0.00002 0.00005
H30 -0.00002 -0.00004 0.00001
Ti1 -0.00002 -0.00001 0.00003
Ti2 -0.00007 -0.00008 -0.00004
Ti3 0.00008 0.00020 0.00022
Y1 -0.00515 -0.00025 -0.00852
Y2 -0.00011 0.00003 -0.00013
Pb1 -0.00005 -0.00003 0.00006
Pb2 0.00004 0.00003 -0.00002
Pb3 -0.00006 -0.00001 0.00005

H22 moved by 0.01500 0.00000 0.00002; energy -51465.068688
H1 0.00001 0.00002 -0.00005
H2 0.00005 -0.00002 -0.00005
H3 0.00005 0.00006 0.00002
H4 -0.00002 -0.00005 0.00003
H5 -0.00006 0.00000 -0.00003
H6 0.00007 -0.00002 0.00002
H7 0.00005 -0.00001 0.00000
H8 0.00002 0.00000 0.00004
H9 -0.00001 -0.00001 -0.00005
H10 -0.00001 0.00001 -0.00007
H11 0.00000 -0.00001 -0.00007
H12 -0.00009 -0.00007 -0.00009
H13 0.00000 0.00000 0.00003
H14 0.00011 -0.00002 -0.00005
H15 -0.00003 0.00000 0.00002
H16 -0.00004 0.00001 -0.00001
H17 -0.00004 0.00001 -0.00004
H18 0.00002 -0.00002 0.00000
H19 -0.00019 0.00007 0.00016
H20 0.00066 -0.00004 -0.00014
H21 0.00001 -0.00010 -0.00031
H22 -0.00678 0.02586 -0.05319
H23 -0.00006 0.00002 0.00006
H24 0.00005 -0.00001 -0.00009
H25 -0.00026 0.00002 -0.00004
H26 -0.00002 -0.00008 -0.00002
H27 0.00008 0.00007 0.00021
H28 0.00657 -0.02578 0.05319
H29 -0.00003 0.00002 0.00005
H30 -0.00002 -0.00004 0.00001
Ti1 -0.00015 -0.00001 0.00000
Ti2 0.00000 -0.00009 -0.00008
Ti3 0.00011 0.00021 0.00011
Y1 0.00005 0.00001 0.00030
Y2 -0.00001 0.00002 0.00003
Pb1 -0.00004 -0.00003 0.00006
Pb2 0.00004 0.00003 -0.00002
Pb3 -0.00006 -0.00001 0.00005

H22 moved by -0.01500 0.00000 -0.00002; energy -51465.068666
H1 0.00001 0.00002 -0.00005
H2 0.00005 -0.00002 -0.00005
H3 0.00005 0.00006 0.00002
H4 -0.00002 -0.00005 0.00003
H5 -0.00005 0.00000 0.00002
H6 0.00004 -0.00001 0.00001
H7 0.00005 -0.00001 0.00000
H8 0.00002 0.00000 0.00004
H9 0.00000 -0.00001 -0.00005
H10 0.00004 0.00001 -0.00007
H11 0.00001 -0.00001 -0.00006
H12 0.00005 -0.00006 -0.00008
H13 0.00000 0.00000 0.00003
H14 0.00011 -0.00002 -0.00005
H15 -0.00003 0.00000 0.00002
H16 -0.00004 0.00001 -0.00001
H17 -0.00004 0.00001 -0.00004
H18 0.00002 -0.00002 0.00000
H19 -0.00010 0.00011 -0.00013
H20 -0.00041 -0.00012 0.00011
H21 -0.00003 0.00005 0.00008
H22 0.01075 -0.02968 0.06107
H23 -0.00005 0.00002 0.00006
H24 0.00005 -0.00001 -0.00009
H25 0.00027 0.00005 -0.00020
H26 -0.00002 -0.00008 -0.00002
H27 0.00006 0.00000 -0.00001
H28 -0.01046 0.02970 -0.06099
H29 -0.00003 0.00002 0.00005
H30 -0.00002 -0.00004 0.00001
Ti1 -0.00013 -0.00001 0.00000
Ti2 -0.00003 -0.00009 -0.00008
Ti3 0.00008 0.00021 0.00011
Y1 -0.00011 -0.00002 0.00021
Y2 -0.00002 0.00002 0.00001
Pb1 -0.00004 -0.00003 0.00006
Pb2 0.00004 0.00003 -0.00002
Pb3 -0.00006 -0.00001 0.00005

H22 moved by 0.00001 0.01500 -0.00005; energy -51465.067956
H1 0.00001 0.00002 -0.00005
H2 0.00005 -0.00002 -0.00004
H3 0.00005 0.00006 0.00002
H4 -0.00002 -0.00005 0.00003
H5 -0.00005 0.00000 0.00006
H6 0.00005 0.00000 -0.00001
H7 0.00005 -0.00001 0.00000
H8 0.00002 0.00000 0.00004
H9 -0.00001 0.00000 -0.00003
H10 0.00002 0.00002 -0.00005
H11 0.00001 0.00001 0.00001
H12 -0.00002 -0.00001 -0.00002
H13 0.00000 0.00000 0.00003
H14 0.00011 -0.00002 -0.00005
H15 -0.00003 0.00000 0.00004
H16 -0.00004 0.00001 0.00001
H17 -0.00004 0.00001 -0.00004
H18 0.00002 -0.00002 0.00000
H19 -0.00010 -0.00017 -0.00023
H20 0.00010 0.00083 0.00018
H21 -0.00005 -0.00006 0.00003
H22 0.02750 -0.10533 0.20442
H23 -0.00005 0.00002 0.00006
H24 0.00005 -0.00001 -0.00009
H25 -0.00001 -0.00014 -0.00068
H26 -0.00002 -0.00008 -0.00002
H27 0.00008 -0.00002 0.00024
H28 -0.02742 0.10515 -0.20386
H29 -0.00003 0.00002 0.00005
H30 -0.00002 -0.00004 0.00001
Ti1 -0.00014 0.00000 -0.00001
Ti2 -0.00002 -0.00011 -0.00012
Ti3 0.00009 0.00021 0.00013
Y1 -0.00004 -0.00024 -0.00003
Y2 -0.00001 0.00000 -0.00013
Pb1 -0.00004 -0.00003 0.00006
Pb2 0.00004 0.00003 -0.00002
Pb3 -0.00006 -0.00001 0.00004

H22 moved by -0.00001 -0.01500 0.00005; energy -51465.067990
H1 0.00001 0.00002 -0.00005
H2 0.00006 -0.00003 -0.00005
H3 0.00005 0.00006 0.00003
H4 -0.00002 -0.00005 0.00003
H5 -0.00006 0.00001 -0.00007
H6 0.00007 -0.00003 0.00004
H7 0.00005 -0.00001 0.00000
H8 0.00002 0.00000 0.00003
H9 -0.00001 -0.00002 -0.00008
H10 0.00001 -0.00001 -0.00009
H11 0.00000 -0.00003 -0.00013
H12 -0.00002 -0.00012 -0.00014
H13 -0.00001 -0.00001 0.00003
H14 0.00011 -0.00002 -0.00005
H15 -0.00003 0.00000 0.00000
H16 -0.00004 0.00001 -0.00003
H17 -0.00004 0.00001 -0.00004
H18 0.00002 -0.00002 0.00000
H19 -0.00020 0.00035 0.00027
H20 0.00017 -0.00097 -0.00022
H21 0.00004 0.00001 -0.00026
H22 -0.02789 0.09845 -0.20957
H23 -0.00006 0.00003 0.00007
H24 0.00005 -0.00001 -0.00009
H25 0.00002 0.00020 0.00044
H26 -0.00002 -0.00008 -0.00002
H27 0.00006 0.00009 -0.00005
H28 0.02787 -0.09818 0.20911
H29 -0.00003 0.00002 0.00005
H30 -0.00002 -0.00004 0.00001
Ti1 -0.00014 -0.00001 0.00001
Ti2 0.00000 -0.00007 -0.00005
Ti3 0.00010 0.00021 0.00009
Y1 -0.00002 0.00022 0.00054
Y2 -0.00002 0.00004 0.00016
Pb1 -0.00004 -0.00003 0.00006
Pb2 0.00004 0.00003 -0.00003
Pb3 -0.00006 -0.00001 0.00005

H22 moved by 0.00017 0.00050 0.01499; energy -51465.065552
H1 0.00002 0.00002 -0.00005
H2 0.00006 -0.00003 -0.00007
H3 0.00005 0.00006 0.00003
H4 -0.00002 -0.00005 0.00003
H5 -0.00012 0.00009 -0.00015
H6 0.00011 -0.00008 0.00004
H7 0.00005 -0.00001 0.00000
H8 0.00002 0.00000 0.00004
H9 -0.00001 -0.00001 -0.00005
H10 0.00002 0.00001 -0.00001
H11 0.00000 0.00000 -0.00011
H12 -0.00002 -0.00006 -0.00004
H13 -0.00001 0.00000 0.00003
H14 0.00011 -0.00002 -0.00005
H15 -0.00003 0.00000 0.00002
H16 -0.00004 0.00001 -0.00001
H17 -0.00004 0.00001 -0.00004
H18 0.00001 -0.00001 -0.00001
H19 -0.00021 0.00029 0.00132
H20 0.00024 -0.00026 -0.00055
H21 0.00011 -0.00008 -0.00002
H22 -0.05887 0.21516 -0.43702
H23 -0.00006 0.00003 0.00007
H24 0.00005 -0.00001 -0.00009
H25 0.00004 -0.00023 0.00151
H26 -0.00002 -0.00008 -0.00003
H27 -0.00006 -0.00002 0.00023
H28 0.05883 -0.21465 0.43361
H29 -0.00003 0.00002 0.00006
H30 -0.00002 -0.00004 0.00001
Ti1 -0.00014 0.00000 0.00002
Ti2 0.00000 -0.00010 -0.00008
Ti3 0.00009 0.00021 0.00010
Y1 -0.00003 -0.00013 0.00112
Y2 -0.00001 0.00001 0.00007
Pb1 -0.00004 -0.00003 0.00005
Pb2 0.00004 0.00004 -0.00005
Pb3 -0.00006 -0.00001 0.00006

H22 moved by -0.00017 -0.00050 -0.01499; energy -51465.065698
H1 0.00001 0.00002 -0.00005
H2 0.00004 -0.00001 -0.00003
H3 0.00005 0.00006 0.00002
H4 -0.00002 -0.00005 0.00003
H5 0.00002 -0.00008 0.00013
H6 0.00000 0.00005 0.00000
H7 0.00005 -0.00001 0.00000
H8 0.00002 0.00000 0.00003
H9 -0.00001 -0.00002 -0.00006
H10 0.00001 0.00000 -0.00013
H11 0.00001 -0.00002 -0.00001
H12 -0.00002 -0.00007 -0.00013
H13 0.00000 0.00000 0.00003
H14 0.00012 -0.00002 -0.00004
H15 -0.00003 0.00000 0.00003
H16 -0.00004 0.00001 -0.00001
H17 -0.00004 0.00001 -0.00004
H18 0.00002 -0.00002 0.00000
H19 -0.00009 -0.00011 -0.00131
H20 0.00002 0.00012 0.00054
H21 -0.00013 0.00003 -0.00021
H22 0.05290 -0.19093 0.40723
H23 -0.00005 0.00001 0.00005
H24 0.00005 -0.00001 -0.00008
H25 -0.00003 0.00030 -0.00175
H26 -0.00002 -0.00008 -0.00002
H27 0.00019 0.00009 -0.00004
H28 -0.05280 0.19053 -0.40372
H29 -0.00003 0.00002 0.00003
H30 -0.00002 -0.00005 0.00001
Ti1 -0.00014 -0.00001 -0.00002
Ti2 -0.00003 -0.00008 -0.00008
Ti3 0.00010 0.00020 0.00012
Y1 -0.00002 0.00011 -0.00061
Y2 -0.00002 0.00003 -0.00004
Pb1 -0.00005 -0.00003 0.00006
Pb2 0.00004 0.00003 0.00001
Pb3 -0.00006 -0.00001 0.00003

H23 moved by 0.01500 0.00000 0.00002; energy -51465.067817
H1 0.00001 0.00003 0.00001
H2 0.12398 -0.12525 -0.18184
H3 -0.00015 0.00015 -0.00022
H4 0.00000 -0.00006 0.00001
H5 0.00037 -0.00010 0.00022
H6 -0.00012 0.00008 -0.00012
H7 0.00005 -0.00001 0.00000
H8 0.00002 0.00000 0.00004
H9 -0.00001 -0.00001 -0.00005
H10 0.00001 0.00001 -0.00006
H11 0.00000 -0.00001 -0.00006
H12 -0.00002 -0.00006 -0.00008
H13 0.00000 0.00000 0.00003
H14 0.00011 -0.00002 -0.00005
H15 -0.00003 0.00000 0.00003
H16 -0.00004 0.00001 -0.00001
H17 -0.00004 0.00001 -0.00003
H18 0.00067 -0.00003 0.00018
H19 -0.00014 0.00008 -0.00003
H20 0.00013 -0.00006 0.00001
H21 -0.00001 -0.00003 -0.00012
H22 0.00011 0.00015 -0.00032
H23 -0.12470 0.12518 0.18182
H24 0.00005 -0.00001 -0.00009
H25 0.00001 0.00003 -0.00009
H26 -0.00002 -0.00008 -0.00002
H27 0.00007 0.00003 0.00009
H28 -0.00008 -0.00010 0.00035
H29 -0.00004 0.00002 0.00006
H30 -0.00002 -0.00004 0.00001
Ti1 -0.00014 -0.00001 0.00000
Ti2 -0.00001 -0.00009 -0.00009
Ti3 0.00009 0.00021 0.00011
Y1 -0.00003 -0.00001 0.00022
Y2 -0.00001 0.00002 0.00001
Pb1 -0.00004 -0.00003 0.00006
Pb2 0.00004 0.00003 -0.00003
Pb3 -0.00006 -0.00001 0.00005

H23 moved by -0.01500 0.00000 -0.00002; energy -51465.067852
H1 0.00002 0.00001 -0.00010
H2 -0.11729 0.12916 0.18748
H3 0.00024 -0.00002 0.00026
H4 -0.00004 -0.00004 0.00005
H5 -0.00046 0.00010 -0.00022
H6 0.00023 -0.00011 0.00015
H7 0.00005 -0.00001 0.00000
H8 0.00002 0.00000 0.00004
H9 -0.00001 -0.00001 -0.00006
H10 0.00001 0.00001 -0.00008
H11 0.00000 -0.00001 -0.00007
H12 -0.00002 -0.00006 -0.00009
H13 0.00000 0.00000 0.00003
H14 0.00011 -0.00002 -0.00005
H15 -0.00003 0.00000 0.00002
H16 -0.00004 0.00001 -0.00001
H17 -0.00005 0.00002 -0.00004
H18 -0.00062 -0.00002 -0.00019
H19 -0.00017 0.00010 0.00007
H20 0.00014 -0.00009 -0.00003
H21 0.00000 -0.00003 -0.00012
H22 0.00012 0.00014 -0.00030
H23 0.11799 -0.12908 -0.18743
H24 0.00005 -0.00001 -0.00008
H25 0.00001 0.00003 -0.00014
H26 -0.00002 -0.00008 -0.00002
H27 0.00006 0.00003 0.00010
H28 -0.00008 -0.00009 0.00034
H29 -0.00003 0.00002 0.00004
H30 -0.00002 -0.00005 0.00002
Ti1 -0.00014 -0.00001 0.00000
Ti2 -0.00001 -0.00009 -0.00008
Ti3 0.00009 0.00021 0.00011
Y1 -0.00003 -0.00001 0.00029
Y2 -0.00001 0.00002 0.00003
Pb1 -0.00004 -0.00003 0.00006
Pb2 0.00004 0.00003 -0.00002
Pb3 -0.00006 -0.00001 0.00004

H23 moved by 0.00001 0.01500 -0.00005; energy -51465.067749
H1 0.00002 0.00001 -0.00011
H2 -0.12918 0.13140 0.19822
H3 0.00014 -0.00016 0.00026
H4 -0.00003 -0.00004 0.00005
H5 -0.00013 0.00047 -0.00024
H6 0.00013 -0.00025 0.00019
H7 0.00005 -0.00001 0.00000
H8 0.00002 0.00000 0.00004
H9 -0.00001 -0.00001 -0.00006
H10 0.00001 0.00001 -0.00008
H11 0.00000 -0.00001 -0.00007
H12 -0.00002 -0.00006 -0.00009
H13 0.00000 0.00000 0.00003
H14 0.00011 -0.00002 -0.00005
H15 -0.00003 0.00000 0.00002
H16 -0.00004 0.00001 -0.00001
H17 -0.00005 0.00002 -0.00005
H18 0.00000 0.00066 -0.00020
H19 -0.00016 0.00011 0.00008
H20 0.00014 -0.00009 -0.00003
H21 0.00000 -0.00003 -0.00012
H22 0.00012 0.00014 -0.00030
H23 0.12911 -0.13212 -0.19819
H24 0.00005 -0.00001 -0.00008
H25 0.00001 0.00003 -0.00014
H26 -0.00002 -0.00008 -0.00002
H27 0.00006 0.00003 0.00010
H28 -0.00008 -0.00009 0.00034
H29 -0.00003 0.00002 0.00004
H30 -0.00002 -0.00005 0.00002
Ti1 -0.00014 -0.00001 0.00000
Ti2 -0.00001 -0.00009 -0.00008
Ti3 0.00009 0.00021 0.00011
Y1 -0.00003 -0.00001 0.00029
Y2 -0.00001 0.00002 0.00003
Pb1 -0.00004 -0.00003 0.00006
Pb2 0.00004 0.00003 -0.00002
Pb3 -0.00006 -0.00001 0.00004

H23 moved by -0.00001 -0.01500 0.00005; energy -51465.067719
H1 0.00001 0.00003 0.00001
H2 0.12457 -0.13734 -0.19105
H3 -0.00005 0.00027 -0.00022
H4 -0.00001 -0.00007 0.00001
H5 0.00003 -0.00047 0.00023
H6 -0.00002 0.00022 -0.00015
H7 0.00005 -0.00001 0.00000
H8 0.00002 0.00000 0.00004
H9 -0.00001 -0.00001 -0.00005
H10 0.00001 0.00001 -0.00006
H11 0.00000 -0.00001 -0.00006
H12 -0.00002 -0.00006 -0.00008
H13 0.00000 0.00000 0.00003
H14 0.00011 -0.00002 -0.00005
H15 -0.00003 0.00000 0.00002
H16 -0.00004 0.00001 -0.00001
H17 -0.00004 0.00001 -0.00003
H18 0.00004 -0.00071 0.00018
H19 -0.00014 0.00007 -0.00003
H20 0.00012 -0.00006 0.00001
H21 -0.00001 -0.00003 -0.00012
H22 0.00011 0.00015 -0.00032
H23 -0.12450 0.13806 0.19106
H24 0.00005 -0.00001 -0.00009
H25 0.00001 0.00003 -0.00009
H26 -0.00002 -0.00008 -0.00002
H27 0.00007 0.00003 0.00009
H28 -0.00008 -0.00010 0.00035
H29 -0.00004 0.00002 0.00006
H30 -0.00003 -0.00004 0.00001
Ti1 -0.00014 -0.00001 0.00000
Ti2 -0.00001 -0.00009 -0.00009
Ti3 0.00009 0.00021 0.00011
Y1 -0.00003 -0.00001 0.00022
Y2 -0.00001 0.00002 0.00001
Pb1 -0.00004 -0.00003 0.00006
Pb2 0.00004 0.00003 -0.00003
Pb3 -0.00006 -0.00001 0.00005

H23 moved by 0.00017 0.00050 0.01499; energy -51465.066510
H1 0.00007 -0.00003 -0.00016
H2 -0.19638 0.20720 0.29396
H3 0.00020 -0.00010 0.00107
H4 -0.00007 -0.00001 0.00005
H5 -0.00025 0.00025 -0.00058
H6 0.00029 -0.00027 0.00111
H7 0.00005 -0.00001 0.00000
H8 0.00002 0.00000 0.00004
H9 -0.00001 -0.00001 -0.00006
H10 0.00001 0.00001 -0.00007
H11 0.00000 -0.00001 -0.00006
H12 -0.00002 -0.00007 -0.00009
H13 0.00000 0.00000 0.00003
H14 0.00011 -0.00002 -0.00005
H15 -0.00003 0.00000 0.00002
H16 -0.00004 0.00001 -0.00001
H17 -0.00005 0.00002 -0.00006
H18 -0.00014 0.00017 -0.00051
H19 -0.00017 0.00012 0.00004
H20 0.00015 -0.00010 -0.00002
H21 0.00000 -0.00003 -0.00012
H22 0.00012 0.00014 -0.00030
H23 0.19634 -0.20721 -0.29492
H24 0.00005 -0.00001 -0.00008
H25 0.00001 0.00003 -0.00013
H26 -0.00002 -0.00008 -0.00002
H27 0.00006 0.00003 0.00010
H28 -0.00008 -0.00009 0.00034
H29 -0.00003 0.00002 0.00004
H30 -0.00001 -0.00005 0.00002
Ti1 -0.00014 0.00000 0.00000
Ti2 -0.00001 -0.00009 -0.00008
Ti3 0.00009 0.00021 0.00011
Y1 -0.00003 -0.00001 0.00028
Y2 -0.00001 0.00002 0.00002
Pb1 -0.00004 -0.00003 0.00006
Pb2 0.00004 0.00003 -0.00002
Pb3 -0.00006 -0.00001 0.00005

H23 moved by -0.00017 -0.00050 -0.01499; energy -51465.066556
H1 -0.00004 0.00008 0.00006
H2 0.17980 -0.19033 -0.28483
H3 -0.00010 0.00022 -0.00106
H4 0.00003 -0.00010 0.00001
H5 0.00014 -0.00024 0.00057
H6 -0.00018 0.00023 -0.00107
H7 0.00005 -0.00001 0.00000
H8 0.00002 0.00000 0.00004
H9 -0.00001 -0.00001 -0.00005
H10 0.00001 0.00001 -0.00007
H11 0.00000 -0.00001 -0.00006
H12 -0.00002 -0.00006 -0.00008
H13 0.00000 0.00000 0.00003
H14 0.00011 -0.00002 -0.00005
H15 -0.00003 0.00000 0.00002
H16 -0.00004 0.00001 -0.00001
H17 -0.00003 0.00001 -0.00002
H18 0.00018 -0.00021 0.00052
H19 -0.00014 0.00006 0.00000
H20 0.00012 -0.00006 0.00000
H21 -0.00001 -0.00003 -0.00012
H22 0.00011 0.00015 -0.00032
H23 -0.17977 0.19036 0.28583
H24 0.00005 -0.00001 -0.00009
H25 0.00001 0.00003 -0.00010
H26 -0.00002 -0.00008 -0.00002
H27 0.00007 0.00003 0.00009
H28 -0.00008 -0.00010 0.00035
H29 -0.00004 0.00002 0.00006
H30 -0.00003 -0.00004 0.00000
Ti1 -0.00014 -0.00001 0.00000
Ti2 -0.00001 -0.00009 -0.00008
Ti3 0.00009 0.00021 0.00011
Y1 -0.00003 -0.00001 0.00024
Y2 -0.00001 0.00002 0.00002
Pb1 -0.00004 -0.00003 0.00006
Pb2 0.00004 0.00003 -0.00002
Pb3 -0.00006 -0.00001 0.00005

H24 moved by 0.01500 0.00000 0.00002; energy -51465.068246
H1 0.00000 0.00003 -0.00004
H2 0.00005 -0.00002 -0.00005
H3 0.00005 0.00006 0.00002
H4 0.00000 -0.00006 -0.00001
H5 -0.00005 0.00000 -0.00001
H6 0.00005 -0.00001 0.00002
H7 0.00005 -0.00001 0.00000
H8 0.00002 0.00000 0.00004
H9 -0.00001 -0.00001 -0.00005
H10 0.00001 0.00001 -0.00006
H11 0.00000 -0.00001 -0.00006
H12 -0.00002 -0.00006 -0.00008
H13 0.00000 0.00000 0.00003
H14 0.00011 -0.00002 -0.00005
H15 -0.00003 0.00000 0.00002
H16 -0.00004 0.00001 -0.00001
H17 0.00043 -0.00005 0.00018
H18 0.00002 -0.00002 0.00000
H19 -0.00015 0.00009 0.00002
H20 0.00013 -0.00008 -0.00001
H21 -0.00001 -0.00003 -0.00012
H22 0.00012 0.00015 -0.00031
H23 -0.00005 0.00002 0.00006
H24 -0.06767 0.05357 0.16268
H25 0.00001 0.00003 -0.00009
H26 -0.00001 -0.00008 -0.00001
H27 0.00007 0.00003 0.00009
H28 -0.00008 -0.00009 0.00034
H29 0.06718 -0.05360 -0.16307
H30 -0.00019 0.00003 -0.00014
Ti1 -0.00014 -0.00001 -0.00003
Ti2 -0.00001 -0.00009 -0.00008
Ti3 0.00009 0.00021 0.00012
Y1 -0.00003 -0.00001 0.00022
Y2 -0.00001 0.00002 0.00001
Pb1 -0.00007 -0.00003 0.00007
Pb2 0.00025 0.00006 0.00026
Pb3 -0.00005 -0.00001 0.00008

H24 moved by -0.01500 0.00000 -0.00002; energy -51465.068284
H1 0.00002 0.00001 -0.00007
H2 0.00005 -0.00002 -0.00005
H3 0.00005 0.00005 0.00003
H4 -0.00004 -0.00004 0.00007
H5 -0.00005 0.00000 -0.00001
H6 0.00006 -0.00002 0.00002
H7 0.00005 -0.00001 0.00000
H8 0.00002 0.00000 0.00004
H9 -0.00001 -0.00001 -0.00006
H10 0.00001 0.00001 -0.00008
H11 0.00000 -0.00001 -0.00007
H12 -0.00002 -0.00006 -0.00009
H13 0.00000 0.00000 0.00003
H14 0.00011 -0.00002 -0.00005
H15 -0.00003 0.00000 0.00002
H16 -0.00004 0.00001 -0.00001
H17 -0.00051 0.00007 -0.00024
H18 0.00002 -0.00002 -0.00001
H19 -0.00015 0.00009 0.00002
H20 0.00013 -0.00008 -0.00001
H21 0.00000 -0.00003 -0.00012
H22 0.00012 0.00015 -0.00031
H23 -0.00006 0.00002 0.00006
H24 0.06009 -0.05333 -0.16212
H25 0.00001 0.00003 -0.00014
H26 -0.00002 -0.00008 -0.00003
H27 0.00007 0.00003 0.00010
H28 -0.00008 -0.00009 0.00035
H29 -0.05957 0.05339 0.16241
H30 0.00014 -0.00012 0.00016
Ti1 -0.00014 0.00000 0.00003
Ti2 -0.00001 -0.00009 -0.00008
Ti3 0.00010 0.00021 0.00010
Y1 -0.00003 -0.00001 0.00029
Y2 -0.00001 0.00002 0.00003
Pb1 -0.00002 -0.00003 0.00004
Pb2 -0.00018 0.00001 -0.00030
Pb3 -0.00007 -0.00001 0.00002

H24 moved by 0.00001 0.01500 -0.00005; energy -51465.068421
H1 0.00002 0.00001 -0.00006
H2 0.00005 -0.00002 -0.00005
H3 0.00005 0.00005 0.00003
H4 -0.00003 -0.00004 0.00006
H5 -0.00005 0.00000 -0.00001
H6 0.00006 -0.00002 0.00002
H7 0.00005 -0.00001 0.00000
H8 0.00002 0.00000 0.00004
H9 -0.00001 -0.00001 -0.00006
H10 0.00001 0.00001 -0.00008
H11 0.00000 -0.00001 -0.00007
H12 -0.00002 -0.00007 -0.00009
H13 0.00000 0.00000 0.00003
H14 0.00011 -0.00002 -0.00005
H15 -0.00003 0.00000 0.00002
H16 -0.00004 0.00001 -0.00001
H17 -0.00009 0.00047 -0.00021
H18 0.00002 -0.00002 -0.00001
H19 -0.00015 0.00009 0.00002
H20 0.00013 -0.00008 -0.00001
H21 -0.00001 -0.00003 -0.00012
H22 0.00012 0.00015 -0.00031
H23 -0.00006 0.00002 0.00006
H24 0.05251 -0.04206 -0.13524
H25 0.00001 0.00003 -0.00014
H26 -0.00002 -0.00009 -0.00002
H27 0.00007 0.00003 0.00010
H28 -0.00008 -0.00009 0.00035
H29 -0.05253 0.04159 0.13547
H30 0.00005 -0.00019 0.00014
Ti1 -0.00014 -0.00001 0.00000
Ti2 -0.00001 -0.00009 -0.00008
Ti3 0.00010 0.00021 0.00012
Y1 -0.00003 -0.00001 0.00029
Y2 -0.00001 0.00002 0.00003
Pb1 -0.00006 -0.00004 0.00004
Pb2 0.00005 0.00022 -0.00028
Pb3 -0.00005 -0.00002 0.00006

H24 moved by -0.00001 -0.01500 0.00005; energy -51465.068386
H1 0.00000 0.00003 -0.00004
H2 0.00005 -0.00002 -0.00005
H3 0.00005 0.00006 0.00002
H4 -0.00001 -0.00007 -0.00001
H5 -0.00005 0.00000 -0.00001
H6 0.00005 -0.00001 0.00002
H7 0.00005 -0.00001 0.00000
H8 0.00002 0.00000 0.00004
H9 -0.00001 -0.00001 -0.00005
H10 0.00001 0.00001 -0.00006
H11 0.00000 -0.00001 -0.00006
H12 -0.00002 -0.00006 -0.00008
H13 0.00000 0.00000 0.00003
H14 0.00012 -0.00002 -0.00004
H15 -0.00003 0.00000 0.00002
H16 -0.00004 0.00001 -0.00001
H17 0.00001 -0.00045 0.00015
H18 0.00002 -0.00002 0.00000
H19 -0.00015 0.00009 0.00002
H20 0.00013 -0.00008 -0.00001
H21 -0.00001 -0.00003 -0.00012
H22 0.00012 0.00015 -0.00031
H23 -0.00005 0.00002 0.00006
H24 -0.05369 0.04935 0.13834
H25 0.00001 0.00003 -0.00009
H26 -0.00002 -0.00008 -0.00003
H27 0.00007 0.00003 0.00009
H28 -0.00008 -0.00009 0.00034
H29 0.05374 -0.04886 -0.13867
H30 -0.00009 0.00010 -0.00012
Ti1 -0.00014 0.00000 0.00000
Ti2 -0.00002 -0.00009 -0.00008
Ti3 0.00009 0.00021 0.00010
Y1 -0.00003 -0.00001 0.00022
Y2 -0.00001 0.00002 0.00001
Pb1 -0.00003 -0.00002 0.00008
Pb2 0.00003 -0.00015 0.00025
Pb3 -0.00007 0.00001 0.00003

H24 moved by 0.00017 0.00050 0.01499; energy -51465.065454
H1 0.00004 0.00000 -0.00006
H2 0.00005 -0.00002 -0.00005
H3 0.00006 0.00005 0.00004
H4 -0.00005 -0.00002 0.00007
H5 -0.00005 0.00000 -0.00001
H6 0.00006 -0.00002 0.00002
H7 0.00005 -0.00001 -0.00001
H8 0.00002 0.00000 0.00005
H9 -0.00001 -0.00001 -0.00005
H10 0.00001 0.00001 -0.00008
H11 0.00000 -0.00001 -0.00007
H12 -0.00002 -0.00007 -0.00009
H13 -0.00001 0.00000 0.00002
H14 0.00010 -0.00002 -0.00007
H15 -0.00003 0.00000 0.00003
H16 -0.00004 0.00001 -0.00001
H17 -0.00030 0.00027 -0.00085
H18 0.00001 -0.00001 -0.00001
H19 -0.00015 0.00009 0.00002
H20 0.00013 -0.00008 -0.00001
H21 0.00000 -0.00003 -0.00012
H22 0.00012 0.00015 -0.00032
H23 -0.00006 0.00003 0.00007
H24 0.17439 -0.14741 -0.44104
H25 0.00001 0.00003 -0.00016
H26 -0.00002 -0.00009 -0.00004
H27 0.00006 0.00003 0.00010
H28 -0.00008 -0.00009 0.00035
H29 -0.17445 0.14748 0.44073
H30 0.00026 -0.00031 0.00122
Ti1 -0.00014 -0.00001 0.00015
Ti2 -0.00001 -0.00009 -0.00009
Ti3 0.00010 0.00021 0.00011
Y1 -0.00003 -0.00001 0.00032
Y2 -0.00001 0.00002 0.00003
Pb1 -0.00001 -0.00004 -0.00013
Pb2 0.00009 0.00001 -0.00056
Pb3 -0.00008 -0.00001 0.00050

H24 moved by -0.00017 -0.00050 -0.01499; energy -51465.065616
H1 -0.00001 0.00004 -0.00004
H2 0.00005 -0.00002 -0.00004
H3 0.00004 0.00006 0.00001
H4 0.00001 -0.00008 -0.00002
H5 -0.00005 0.00000 -0.00001
H6 0.00005 -0.00001 0.00002
H7 0.00004 -0.00001 0.00000
H8 0.00003 0.00000 0.00003
H9 -0.00001 -0.00001 -0.00005
H10 0.00001 0.00001 -0.00006
H11 0.00001 -0.00001 -0.00005
H12 -0.00002 -0.00006 -0.00008
H13 0.00000 0.00000 0.00004
H14 0.00013 -0.00002 -0.00003
H15 -0.00003 0.00000 0.00002
H16 -0.00004 0.00001 -0.00001
H17 0.00022 -0.00024 0.00078
H18 0.00002 -0.00002 0.00001
H19 -0.00015 0.00009 0.00002
H20 0.00013 -0.00008 -0.00001
H21 -0.00001 -0.00003 -0.00012
H22 0.00012 0.00015 -0.00030
H23 -0.00005 0.00002 0.00006
H24 -0.15460 0.13152 0.40969
H25 0.00001 0.00003 -0.00006
H26 -0.00002 -0.00008 -0.00001
H27 0.00007 0.00003 0.00009
H28 -0.00008 -0.00009 0.00033
H29 0.15469 -0.13157 -0.40952
H30 -0.00031 0.00022 -0.00119
Ti1 -0.00014 0.00000 -0.00015
Ti2 -0.00002 -0.00009 -0.00008
Ti3 0.00008 0.00021 0.00011
Y1 -0.00003 -0.00001 0.00019
Y2 -0.00001 0.00002 0.00001
Pb1 -0.00007 -0.00001 0.00026
Pb2 -0.00002 0.00007 0.00058
Pb3 -0.00005 -0.00001 -0.00043

H25 moved by 0.01500 0.00000 0.00002; energy -51465.068204
H1 0.00001 0.00002 -0.00005
H2 0.00005 -0.00002 -0.00005
H3 0.00005 0.00006 0.00002
H4 -0.00002 -0.00005 0.00003
H5 -0.00005 0.00000 -0.00001
H6 0.00006 -0.00002 0.00002
H7 0.00005 -0.00001 -0.00001
H8 0.00013 0.00000 0.00002
H9 0.00077 -0.00001 -0.00009
H10 0.00822 0.00001 -0.00006
H11 -0.00005 -0.00001 -0.00014
H12 0.00284 -0.00006 -0.00022
H13 0.00002 0.00000 0.00004
H14 0.00009 -0.00002 -0.00004
H15 0.00010 0.00000 0.00001
H16 0.00009 0.00001 -0.00002
H17 -0.00004 0.00001 -0.00004
H18 0.00002 -0.00002 0.00000
H19 -0.00015 0.00009 0.00002
H20 0.00013 -0.00008 -0.00001
H21 0.00515 0.00026 0.00032
H22 -0.00015 0.00013 -0.00026
H23 -0.00006 0.00002 0.00006
H24 0.00005 -0.00001 -0.00009
H25 -0.07218 0.00003 -0.00174
H26 -0.00002 -0.00008 -0.00003
H27 0.00524 -0.00023 -0.00020
H28 0.00029 -0.00010 0.00037
H29 -0.00003 0.00002 0.00005
H30 -0.00002 -0.00004 0.00001
Ti1 0.00010 -0.00001 -0.00003
Ti2 -0.00033 -0.00009 0.00000
Ti3 -0.00027 0.00021 0.00008
Y1 0.04978 0.00000 0.00183
Y2 0.00019 0.00002 0.00008
Pb1 -0.00004 -0.00003 0.00007
Pb2 0.00004 0.00003 -0.00002
Pb3 -0.00006 -0.00001 0.00004

H25 moved by -0.01500 0.00000 -0.00002; energy -51465.068198
H1 0.00001 0.00002 -0.00005
H2 0.00005 -0.00002 -0.00005
H3 0.00005 0.00006 0.00002
H4 -0.00002 -0.00005 0.00003
H5 -0.00005 0.00000 -0.00001
H6 0.00006 -0.00002 0.00002
H7 0.00004 -0.00001 0.00000
H8 -0.00009 0.00000 0.00005
H9 -0.00079 -0.00001 -0.00001
H10 -0.00819 0.00000 0.00003
H11 0.00006 -0.00001 -0.00005
H12 -0.00289 -0.00007 -0.00013
H13 -0.00003 0.00000 0.00002
H14 0.00014 -0.00002 -0.00006
H15 -0.00016 0.00001 0.00004
H16 -0.00017 0.00001 0.00000
H17 -0.00004 0.00001 -0.00004
H18 0.00002 -0.00002 0.00000
H19 -0.00015 0.00009 0.00002
H20 0.00013 -0.00008 -0.00001
H21 -0.00521 -0.00031 -0.00051
H22 0.00038 0.00016 -0.00034
H23 -0.00006 0.00002 0.00006
H24 0.00005 -0.00001 -0.00009
H25 0.07219 0.00004 -0.00116
H26 -0.00002 -0.00008 -0.00002
H27 -0.00505 0.00029 0.00043
H28 -0.00045 -0.00008 0.00031
H29 -0.00003 0.00002 0.00005
H30 -0.00002 -0.00004 0.00001
Ti1 -0.00038 -0.00001 0.00002
Ti2 0.00030 -0.00009 -0.00016
Ti3 0.00046 0.00021 0.00015
Y1 -0.04983 -0.00001 0.00139
Y2 -0.00022 0.00002 -0.00005
Pb1 -0.00004 -0.00003 0.00005
Pb2 0.00004 0.00003 -0.00002
Pb3 -0.00006 -0.00001 0.00005

H25 moved by 0.00001 0.01500 -0.00005; energy -51465.068463
H1 0.00001 0.00002 -0.00005
H2 0.00005 -0.00002 -0.00005
H3 0.00005 0.00006 0.00002
H4 -0.00002 -0.00005 0.00003
H5 -0.00005 0.00000 -0.00001
H6 0.00006 -0.00002 0.00002
H7 0.00005 -0.00001 0.00000
H8 0.00002 0.00001 0.00003
H9 -0.00001 0.00020 -0.00004
H10 0.00002 0.00032 -0.00013
H11 0.00001 0.00060 -0.00004
H12 0.00002 0.01450 0.00003
H13 0.00000 0.00005 0.00003
H14 0.00011 -0.00005 -0.00005
H15 -0.00003 0.00013 0.00003
H16 -0.00004 0.00022 -0.00001
H17 -0.00004 0.00001 -0.00004
H18 0.00002 -0.00002 0.00000
H19 -0.00015 0.00009 0.00002
H20 0.00013 -0.00007 -0.00002
H21 0.00017 0.00280 -0.00029
H22 0.00010 -0.00002 -0.00058
H23 -0.00006 0.00002 0.00006
H24 0.00005 -0.00001 -0.00009
H25 -0.00003 -0.03734 0.00034
H26 -0.00002 -0.00009 -0.00002
H27 -0.00010 0.00290 -0.00006
H28 -0.00009 0.00020 0.00036
H29 -0.00003 0.00002 0.00005
H30 -0.00002 -0.00005 0.00001
Ti1 -0.00013 0.00002 0.00000
Ti2 -0.00003 -0.00042 -0.00009
Ti3 0.00009 0.00034 0.00012
Y1 -0.00003 0.01676 0.00032
Y2 -0.00001 -0.00107 -0.00002
Pb1 -0.00004 -0.00002 0.00006
Pb2 0.00004 0.00004 -0.00002
Pb3 -0.00006 -0.00001 0.00004

H25 moved by -0.00001 -0.01500 0.00005; energy -51465.068462
H1 0.00001 0.00002 -0.00005
H2 0.00005 -0.00002 -0.00005
H3 0.00005 0.00006 0.00002
H4 -0.00002 -0.00005 0.00003
H5 -0.00005 0.00000 -0.00001
H6 0.00006 -0.00002 0.00002
H7 0.00005 -0.00001 0.00000
H8 0.00002 -0.00001 0.00004
H9 -0.00001 -0.00022 -0.00006
H10 0.00000 -0.00031 -0.00009
H11 0.00000 -0.00062 -0.00008
H12 -0.00005 -0.01463 0.00003
H13 0.00000 -0.00005 0.00003
H14 0.00011 0.00001 -0.00005
H15 -0.00003 -0.00013 0.00003
H16 -0.00004 -0.00020 -0.00001
H17 -0.00004 0.00001 -0.00004
H18 0.00002 -0.00002 0.00000
H19 -0.00015 0.00009 0.00002
H20 0.00014 -0.00008 0.00000
H21 -0.00041 -0.00285 0.00005
H22 0.00013 0.00032 -0.00005
H23 -0.00006 0.00002 0.00006
H24 0.00005 -0.00001 -0.00009
H25 0.00004 0.03741 -0.00041
H26 -0.00002 -0.00008 -0.00002
H27 0.00046 -0.00283 0.00025
H28 -0.00007 -0.00038 0.00034
H29 -0.00003 0.00002 0.00005
H30 -0.00002 -0.00004 0.00001
Ti1 -0.00014 -0.00003 0.00000
Ti2 -0.00001 0.00024 -0.00008
Ti3 0.00010 0.00008 0.00010
Y1 -0.00003 -0.01677 -0.00010
Y2 -0.00001 0.00111 0.00002
Pb1 -0.00004 -0.00003 0.00006
Pb2 0.00004 0.00003 -0.00002
Pb3 -0.00006 0.00000 0.00005

H25 moved by 0.00017 0.00050 0.01499; energy -51465.068257
H1 0.00002 0.00001 -0.00004
H2 0.00007 -0.00004 -0.00004
H3 0.00003 0.00008 0.00001
H4 0.00000 -0.00008 0.00001
H5 -0.00007 0.00002 -0.00001
H6 0.00004 0.00001 0.00001
H7 0.00009 -0.00001 0.00000
H8 0.00003 0.00000 0.00014
H9 -0.00001 0.00000 0.00037
H10 0.00011 0.00003 0.00313
H11 0.00001 0.00005 0.00089
H12 0.00006 0.00038 0.00117
H13 0.00001 0.00000 0.00014
H14 0.00010 -0.00003 -0.00004
H15 -0.00001 0.00001 0.00044
H16 -0.00007 0.00001 0.00061
H17 -0.00005 0.00002 -0.00002
H18 0.00001 -0.00001 0.00001
H19 -0.00015 0.00008 0.00001
H20 0.00016 -0.00013 0.00002
H21 0.00465 0.00025 -0.00218
H22 0.00019 -0.00040 0.00129
H23 -0.00003 0.00000 0.00005
H24 0.00008 -0.00004 -0.00014
H25 -0.00106 -0.00104 -0.06579
H26 -0.00003 -0.00008 -0.00005
H27 -0.00454 0.00037 -0.00205
H28 -0.00004 -0.00017 0.00015
H29 -0.00004 0.00002 0.00017
H30 -0.00005 -0.00002 -0.00001
Ti1 -0.00016 0.00000 0.00017
Ti2 0.00001 -0.00013 -0.00083
Ti3 0.00000 0.00023 0.00027
Y1 0.00064 0.00062 0.06472
Y2 0.00007 -0.00003 -0.00258
Pb1 -0.00003 -0.00003 0.00003
Pb2 0.00004 0.00004 -0.00025
Pb3 -0.00007 -0.00001 0.00017

H25 moved by -0.00017 -0.00050 -0.01499; energy -51465.068250
H1 0.00000 0.00003 -0.00006
H2 0.00004 0.00000 -0.00006
H3 0.00007 0.00003 0.00004
H4 -0.00005 -0.00003 0.00004
H5 -0.00004 -0.00002 -0.00001
H6 0.00007 -0.00004 0.00003
H7 0.00001 -0.00001 0.00000
H8 0.00002 0.00000 -0.00006
H9 -0.00001 -0.00002 -0.00047
H10 -0.00008 -0.00002 -0.00323
H11 0.00000 -0.00006 -0.00096
H12 -0.00009 -0.00050 -0.00142
H13 -0.00002 -0.00001 -0.00007
H14 0.00013 -0.00001 -0.00005
H15 -0.00005 -0.00001 -0.00038
H16 -0.00001 0.00000 -0.00060
H17 -0.00003 0.00000 -0.00005
H18 0.00003 -0.00003 -0.00001
H19 -0.00015 0.00010 0.00004
H20 0.00010 -0.00002 -0.00003
H21 -0.00482 -0.00030 0.00199
H22 0.00004 0.00072 -0.00199
H23 -0.00008 0.00005 0.00007
H24 0.00002 0.00002 -0.00004
H25 0.00100 0.00109 0.06464
H26 -0.00001 -0.00008 0.00000
H27 0.00482 -0.00031 0.00228
H28 -0.00013 -0.00002 0.00053
H29 -0.00003 0.00002 -0.00008
H30 0.00001 -0.00007 0.00003
Ti1 -0.00012 -0.00001 -0.00018
Ti2 -0.00005 -0.00005 0.00064
Ti3 0.00019 0.00018 -0.00004
Y1 -0.00063 -0.00066 -0.06328
Y2 -0.00009 0.00007 0.00254
Pb1 -0.00006 -0.00003 0.00009
Pb2 0.00004 0.00003 0.00020
Pb3 -0.00005 -0.00001 -0.00008

H26 moved by 0.01500 0.00000 0.00002; energy -51465.068023
H1 0.00001 0.00002 -0.00005
H2 0.00005 -0.00002 -0.00005
H3 0.00005 0.00006 0.00002
H4 -0.00002 -0.00005 0.00003
H5 -0.00005 0.00000 -0.00001
H6 0.00006 -0.00002 0.00002
H7 0.00189 0.00000 0.00064
H8 0.00074 0.00000 0.00043
H9 0.00029 -0.00001 0.00005
H10 0.00003 0.00001 0.00001
H11 0.00008 -0.00001 0.00002
H12 -0.00006 -0.00007 -0.00004
H13 0.00045 0.00000 0.00023
H14 0.01333 -0.00002 0.00015
H15 -0.00015 0.00000 0.00010
H16 0.00075 0.00001 0.00009
H17 -0.00004 0.00001 -0.00004
H18 0.00002 -0.00002 0.00000
H19 -0.00015 0.00009 0.00002
H20 0.00013 -0.00008 -0.00001
H21 -0.00003 -0.00003 -0.00009
H22 0.00012 0.00015 -0.00031
H23 -0.00006 0.00002 0.00006
H24 0.00005 -0.00001 -0.00008
H25 0.00000 0.00003 -0.00012
H26 -0.09312 -0.00012 -0.00430
H27 0.00009 0.00003 0.00011
H28 -0.00008 -0.00009 0.00035
H29 -0.00002 0.00002 0.00002
H30 -0.00002 -0.00005 0.00001
Ti1 0.07322 0.00003 0.00099
Ti2 -0.00097 -0.00010 -0.00077
Ti3 0.00235 0.00019 -0.00139
Y1 0.00005 -0.00001 0.00011
Y2 0.00038 0.00001 0.00033
Pb1 0.00061 -0.00003 0.00269
Pb2 0.00075 0.00003 -0.00024
Pb3 -0.00074 0.00000 0.00103

H26 moved by -0.01500 0.00000 -0.00002; energy -51465.068063
H1 0.00001 0.00002 -0.00005
H2 0.00005 -0.00002 -0.00005
H3 0.00005 0.00006 0.00002
H4 -0.00002 -0.00005 0.00003
H5 -0.00005 0.00000 -0.00001
H6 0.00006 -0.00002 0.00002
H7 -0.00179 -0.00002 -0.00078
H8 -0.00070 0.00000 -0.00042
H9 -0.00031 -0.00002 -0.00016
H10 0.00000 0.00000 -0.00015
H11 -0.00007 -0.00001 -0.00014
H12 0.00002 -0.00006 -0.00013
H13 -0.00045 -0.00001 -0.00015
H14 -0.01307 -0.00002 0.00001
H15 0.00008 0.00000 -0.00006
H16 -0.00082 0.00000 -0.00012
H17 -0.00004 0.00001 -0.00004
H18 0.00002 -0.00002 0.00000
H19 -0.00015 0.00009 0.00002
H20 0.00013 -0.00008 -0.00001
H21 0.00002 -0.00003 -0.00014
H22 0.00012 0.00015 -0.00031
H23 -0.00006 0.00002 0.00006
H24 0.00005 -0.00001 -0.00009
H25 0.00001 0.00003 -0.00011
H26 0.09299 -0.00003 0.00813
H27 0.00004 0.00003 0.00008
H28 -0.00008 -0.00009 0.00034
H29 -0.00005 0.00002 0.00007
H30 -0.00002 -0.00004 0.00001
Ti1 -0.07362 -0.00006 -0.00503
Ti2 0.00097 -0.00008 0.00065
Ti3 -0.00210 0.00022 0.00182
Y1 -0.00011 -0.00001 0.00041
Y2 -0.00039 0.00003 -0.00030
Pb1 -0.00064 -0.00003 -0.00266
Pb2 -0.00068 0.00004 0.00022
Pb3 0.00060 -0.00002 -0.00100

H26 moved by 0.00001 0.01500 -0.00005; energy -51465.068603
H1 0.00001 0.00002 -0.00005
H2 0.00005 -0.00002 -0.00005
H3 0.00005 0.00006 0.00002
H4 -0.00002 -0.00005 0.00003
H5 -0.00005 0.00000 -0.00001
H6 0.00006 -0.00002 0.00002
H7 0.00005 0.00071 0.00001
H8 0.00003 -0.00003 0.00004
H9 -0.00001 -0.00001 -0.00005
H10 0.00001 0.00000 -0.00007
H11 0.00000 0.00000 -0.00006
H12 -0.00002 -0.00009 -0.00009
H13 0.00000 -0.00060 0.00004
H14 0.00014 -0.00410 0.00006
H15 -0.00003 -0.00002 0.00002
H16 -0.00004 0.00005 -0.00001
H17 -0.00004 0.00001 -0.00004
H18 0.00002 -0.00002 0.00000
H19 -0.00015 0.00009 0.00002
H20 0.00013 -0.00008 -0.00001
H21 -0.00001 -0.00003 -0.00012
H22 0.00012 0.00015 -0.00031
H23 -0.00006 0.00002 0.00006
H24 0.00005 -0.00001 -0.00009
H25 0.00001 0.00003 -0.00012
H26 -0.00016 -0.01848 -0.00046
H27 0.00007 0.00003 0.00010
H28 -0.00008 -0.00009 0.00034
H29 -0.00004 0.00002 0.00005
H30 -0.00002 -0.00004 0.00001
Ti1 -0.00005 0.01076 0.00020
Ti2 -0.00001 0.00009 -0.00007
Ti3 0.00008 0.00313 0.00006
Y1 -0.00003 0.00002 0.00026
Y2 -0.00001 0.00000 0.00002
Pb1 -0.00002 0.00838 0.00020
Pb2 0.00005 0.00002 -0.00003
Pb3 -0.00007 0.00014 0.00005

H26 moved by -0.00001 -0.01500 0.00005; energy -51465.068607
H1 0.00001 0.00002 -0.00005
H2 0.00005 -0.00002 -0.00005
H3 0.00005 0.00006 0.00002
H4 -0.00002 -0.00005 0.00003
H5 -0.00005 0.00000 -0.00001
H6 0.00006 -0.00002 0.00002
H7 0.00004 -0.00073 0.00001
H8 0.00002 0.00003 0.00004
H9 -0.00001 -0.00001 -0.00005
H10 0.00001 0.00001 -0.00007
H11 0.00000 -0.00001 -0.00006
H12 -0.00002 -0.00004 -0.00009
H13 0.00000 0.00059 0.00003
H14 0.00011 0.00407 0.00003
H15 -0.00003 0.00003 0.00002
H16 -0.00004 -0.00004 -0.00001
H17 -0.00004 0.00001 -0.00004
H18 0.00002 -0.00002 0.00000
H19 -0.00015 0.00009 0.00002
H20 0.00013 -0.00008 -0.00001
H21 -0.00001 -0.00002 -0.00012
H22 0.00012 0.00015 -0.00031
H23 -0.00006 0.00002 0.00006
H24 0.00005 -0.00001 -0.00009
H25 0.00001 0.00003 -0.00012
H26 -0.00003 0.01831 -0.00051
H27 0.00007 0.00004 0.00010
H28 -0.00008 -0.00009 0.00034
H29 -0.00003 0.00002 0.00005
H30 -0.00002 -0.00004 0.00001
Ti1 -0.00014 -0.01076 0.00015
Ti2 -0.00002 -0.00027 -0.00007
Ti3 0.00007 -0.00271 0.00010
Y1 -0.00003 -0.00003 0.00026
Y2 -0.00002 0.00003 0.00002
Pb1 -0.00001 -0.00843 0.00029
Pb2 0.00004 0.00005 -0.00002
Pb3 -0.00006 -0.00015 0.00006

H26 moved by 0.00017 0.00050 0.01499; energy -51465.068305
H1 0.00001 0.00002 -0.00005
H2 0.00005 -0.00002 -0.00005
H3 0.00005 0.00006 0.00002
H4 -0.00002 -0.00005 0.00003
H5 -0.00005 0.00000 -0.00001
H6 0.00006 -0.00002 0.00002
H7 0.00057 0.00001 -0.00011
H8 0.00033 -0.00001 -0.00090
H9 -0.00004 -0.00001 0.00012
H10 0.00001 0.00001 -0.00006
H11 0.00002 -0.00001 -0.00004
H12 -0.00005 -0.00007 -0.00005
H13 0.00014 -0.00002 0.00072
H14 0.00112 -0.00008 0.01315
H15 0.00000 0.00000 -0.00007
H16 -0.00007 0.00001 0.00006
H17 -0.00004 0.00001 -0.00004
H18 0.00002 -0.00002 0.00000
H19 -0.00015 0.00009 0.00002
H20 0.00013 -0.00008 -0.00001
H21 -0.00002 -0.00003 -0.00010
H22 0.00012 0.00015 -0.00031
H23 -0.00006 0.00002 0.00006
H24 0.00006 0.00000 -0.00010
H25 0.00000 0.00003 -0.00014
H26 -0.00718 -0.00087 -0.05693
H27 0.00008 0.00003 0.00011
H28 -0.00008 -0.00009 0.00035
H29 -0.00003 0.00002 -0.00001
H30 -0.00002 -0.00005 0.00001
Ti1 0.00285 0.00045 0.02864
Ti2 -0.00033 -0.00008 0.00091
Ti3 -0.00106 0.00030 0.00361
Y1 0.00001 -0.00001 0.00018
Y2 -0.00010 0.00003 0.00052
Pb1 0.00325 0.00025 0.00912
Pb2 0.00022 0.00003 -0.00005
Pb3 0.00021 0.00001 0.00136

H26 moved by -0.00017 -0.00050 -0.01499; energy -51465.068321
H1 0.00001 0.00002 -0.00005
H2 0.00005 -0.00002 -0.00005
H3 0.00005 0.00006 0.00002
H4 -0.00002 -0.00005 0.00003
H5 -0.00005 0.00000 -0.00001
H6 0.00005 -0.00001 0.00002
H7 -0.00047 -0.00003 0.00008
H8 -0.00029 0.00000 0.00098
H9 0.00002 -0.00001 -0.00022
H10 0.00002 0.00001 -0.00008
H11 -0.00001 -0.00001 -0.00009
H12 0.00001 -0.00006 -0.00012
H13 -0.00015 0.00001 -0.00066
H14 -0.00089 0.00005 -0.01337
H15 -0.00007 0.00001 0.00013
H16 0.00000 0.00001 -0.00007
H17 -0.00004 0.00001 -0.00003
H18 0.00002 -0.00002 0.00000
H19 -0.00015 0.00009 0.00002
H20 0.00013 -0.00008 -0.00001
H21 0.00000 -0.00002 -0.00013
H22 0.00012 0.00015 -0.00031
H23 -0.00005 0.00002 0.00006
H24 0.00004 -0.00001 -0.00007
H25 0.00001 0.00003 -0.00009
H26 0.00722 0.00065 0.05733
H27 0.00006 0.00003 0.00008
H28 -0.00008 -0.00009 0.00034
H29 -0.00003 0.00002 0.00010
H30 -0.00002 -0.00004 0.00001
Ti1 -0.00325 -0.00044 -0.02919
Ti2 0.00033 -0.00010 -0.00107
Ti3 0.00125 0.00012 -0.00339
Y1 -0.00006 -0.00001 0.00032
Y2 0.00008 0.00001 -0.00048
Pb1 -0.00333 -0.00029 -0.00878
Pb2 -0.00013 0.00004 0.00000
Pb3 -0.00035 -0.00002 -0.00127

H27 moved by 0.01500 0.00000 0.00002; energy -51465.065397
H1 0.00001 0.00002 -0.00005
H2 0.00005 -0.00002 -0.00004
H3 0.00005 0.00006 0.00002
H4 -0.00002 -0.00005 0.00003
H5 -0.00005 0.00000 0.00001
H6 0.00005 -0.00001 0.00001
H7 0.00007 -0.00001 0.00002
H8 0.00001 0.00000 0.00007
H9 -0.00004 0.00000 -0.00012
H10 -0.00001 0.00002 -0.00016
H11 -0.00027 0.00003 0.00128
H12 0.00156 -0.00004 0.00125
H13 0.00001 0.00000 0.00008
H14 0.00014 -0.00002 -0.00003
H15 -0.00003 0.00001 0.00008
H16 -0.00005 0.00001 -0.00003
H17 -0.00004 0.00001 -0.00003
H18 0.00002 -0.00002 0.00000
H19 -0.00014 0.00006 -0.00001
H20 0.00012 -0.00006 0.00007
H21 0.42617 -0.00113 0.00148
H22 0.00013 0.00015 -0.00043
H23 -0.00005 0.00002 0.00006
H24 0.00005 -0.00001 -0.00009
H25 0.00512 -0.00027 -0.00490
H26 0.00001 -0.00008 -0.00001
H27 -0.43823 0.00183 0.00961
H28 0.00023 -0.00033 -0.00011
H29 -0.00004 0.00002 0.00005
H30 -0.00002 -0.00004 0.00001
Ti1 -0.00028 0.00000 -0.00003
Ti2 0.00002 -0.00010 -0.00019
Ti3 0.00009 0.00021 0.00002
Y1 0.00535 -0.00023 -0.00801
Y2 0.00007 0.00000 0.00002
Pb1 -0.00004 -0.00003 0.00006
Pb2 0.00004 0.00003 -0.00003
Pb3 -0.00006 -0.00001 0.00005

H27 moved by -0.01500 0.00000 -0.00002; energy -51465.065182
H1 0.00001 0.00002 -0.00005
H2 0.00005 -0.00002 -0.00005
H3 0.00005 0.00006 0.00003
H4 -0.00002 -0.00005 0.00003
H5 -0.00006 0.00001 -0.00002
H6 0.00006 -0.00002 0.00003
H7 0.00002 -0.00001 -0.00002
H8 0.00003 0.00000 0.00000
H9 0.00003 -0.00002 0.00001
H10 0.00003 -0.00001 0.00000
H11 0.00027 -0.00005 -0.00140
H12 -0.00159 -0.00009 -0.00137
H13 -0.00002 -0.00001 -0.00002
H14 0.00009 -0.00002 -0.00006
H15 -0.00003 0.00000 -0.00004
H16 -0.00002 0.00001 0.00001
H17 -0.00004 0.00001 -0.00004
H18 0.00002 -0.00002 0.00000
H19 -0.00017 0.00012 0.00005
H20 0.00014 -0.00010 -0.00009
H21 -0.47122 0.00128 -0.00161
H22 0.00011 0.00013 -0.00018
H23 -0.00006 0.00003 0.00007
H24 0.00005 -0.00001 -0.00008
H25 -0.00518 0.00032 0.00457
H26 -0.00005 -0.00008 -0.00004
H27 0.48336 -0.00193 -0.00926
H28 -0.00040 0.00014 0.00077
H29 -0.00003 0.00002 0.00004
H30 -0.00002 -0.00005 0.00001
Ti1 0.00000 -0.00001 0.00003
Ti2 -0.00006 -0.00008 0.00003
Ti3 0.00010 0.00021 0.00020
Y1 -0.00528 0.00020 0.00833
Y2 -0.00010 0.00003 0.00004
Pb1 -0.00005 -0.00003 0.00006
Pb2 0.00004 0.00003 -0.00002
Pb3 -0.00006 -0.00001 0.00004

H27 moved by 0.00001 0.01500 -0.00005; energy -51465.068657
H1 0.00001 0.00002 -0.00005
H2 0.00005 -0.00002 -0.00005
H3 0.00005 0.00006 0.00002
H4 -0.00002 -0.00005 0.00003
H5 -0.00005 0.00000 -0.00001
H6 0.00006 -0.00002 0.00002
H7 0.00005 -0.00002 0.00000
H8 0.00002 0.00002 0.00003
H9 -0.00001 0.00029 -0.00004
H10 -0.00001 0.00031 -0.00007
H11 0.00002 0.00159 -0.00001
H12 0.00002 0.00197 -0.00016
H13 0.00000 0.00005 0.00003
H14 0.00011 -0.00005 -0.00005
H15 -0.00003 0.00007 0.00005
H16 -0.00004 0.00007 0.00000
H17 -0.00004 0.00001 -0.00004
H18 0.00002 -0.00002 0.00000
H19 -0.00015 0.00009 0.00002
H20 0.00013 -0.00007 -0.00001
H21 0.00311 0.00547 0.00005
H22 0.00015 0.00009 -0.00036
H23 -0.00006 0.00002 0.00006
H24 0.00005 -0.00001 -0.00009
H25 -0.00041 0.00289 0.00006
H26 -0.00002 -0.00009 -0.00002
H27 -0.00239 -0.01151 -0.00070
H28 -0.00018 0.00023 0.00061
H29 -0.00003 0.00002 0.00005
H30 -0.00002 -0.00004 0.00001
Ti1 -0.00013 0.00005 0.00000
Ti2 -0.00003 -0.00052 -0.00009
Ti3 0.00010 0.00030 0.00013
Y1 -0.00022 -0.00081 0.00053
Y2 -0.00001 -0.00040 -0.00006
Pb1 -0.00004 -0.00002 0.00006
Pb2 0.00004 0.00004 -0.00002
Pb3 -0.00006 -0.00001 0.00005

H27 moved by -0.00001 -0.01500 0.00005; energy -51465.068655
H1 0.00001 0.00002 -0.00005
H2 0.00005 -0.00002 -0.00005
H3 0.00005 0.00006 0.00002
H4 -0.00002 -0.00005 0.00003
H5 -0.00005 0.00000 -0.00001
H6 0.00006 -0.00002 0.00002
H7 0.00005 0.00000 0.00000
H8 0.00002 -0.00003 0.00004
H9 -0.00001 -0.00031 -0.00005
H10 0.00002 -0.00030 -0.00006
H11 0.00000 -0.00161 -0.00004
H12 -0.00004 -0.00210 0.00000
H13 0.00000 -0.00006 0.00003
H14 0.00011 0.00001 -0.00005
H15 -0.00003 -0.00007 0.00002
H16 -0.00004 -0.00006 -0.00001
H17 -0.00004 0.00001 -0.00004
H18 0.00002 -0.00002 0.00000
H19 -0.00015 0.00009 0.00002
H20 0.00014 -0.00008 -0.00001
H21 0.00547 -0.00560 -0.00010
H22 0.00008 0.00020 -0.00025
H23 -0.00006 0.00002 0.00006
H24 0.00005 -0.00001 -0.00009
H25 0.00010 -0.00283 -0.00045
H26 -0.00002 -0.00008 -0.00002
H27 -0.00561 0.01165 0.00040
H28 0.00002 -0.00042 0.00006
H29 -0.00003 0.00002 0.00005
H30 -0.00002 -0.00004 0.00001
Ti1 -0.00015 -0.00006 0.00000
Ti2 0.00000 0.00034 -0.00010
Ti3 0.00009 0.00012 0.00010
Y1 0.00003 0.00080 0.00043
Y2 -0.00001 0.00044 0.00000
Pb1 -0.00004 -0.00003 0.00006
Pb2 0.00004 0.00003 -0.00002
Pb3 -0.00006 -0.00001 0.00005

H27 moved by 0.00017 0.00050 0.01499; energy -51465.068598
H1 0.00001 0.00002 -0.00005
H2 0.00005 -0.00002 -0.00005
H3 0.00005 0.00006 0.00002
H4 -0.00002 -0.00005 0.00003
H5 -0.00005 0.00000 -0.00001
H6 0.00006 -0.00002 0.00002
H7 0.00006 -0.00001 0.00000
H8 0.00004 0.00000 0.00006
H9 0.00002 0.00000 -0.00006
H10 0.00017 0.00002 -0.00007
H11 0.00001 0.00007 0.00044
H12 -0.00214 0.00001 0.00223
H13 0.00000 0.00000 0.00004
H14 0.00013 -0.00002 -0.00003
H15 -0.00003 0.00001 -0.00002
H16 -0.00005 0.00001 -0.00009
H17 -0.00004 0.00001 -0.00004
H18 0.00002 -0.00002 0.00000
H19 -0.00017 0.00011 0.00003
H20 0.00015 -0.00009 -0.00006
H21 0.00769 0.00027 0.01005
H22 0.00022 0.00029 -0.00020
H23 -0.00006 0.00002 0.00006
H24 0.00005 -0.00001 -0.00009
H25 -0.00020 -0.00004 -0.00232
H26 0.00000 -0.00008 -0.00001
H27 0.00001 -0.00096 -0.01962
H28 -0.00050 0.00017 0.00055
H29 -0.00003 0.00002 0.00005
H30 -0.00002 -0.00005 0.00001
Ti1 -0.00018 0.00000 -0.00003
Ti2 -0.00001 -0.00010 -0.00013
Ti3 0.00004 0.00021 0.00000
Y1 -0.00517 0.00019 0.00907
Y2 -0.00004 0.00001 0.00011
Pb1 -0.00004 -0.00003 0.00006
Pb2 0.00004 0.00003 -0.00002
Pb3 -0.00006 -0.00001 0.00005

H27 moved by -0.00017 -0.00050 -0.01499; energy -51465.068596
H1 0.00001 0.00002 -0.00005
H2 0.00005 -0.00002 -0.00005
H3 0.00005 0.00006 0.00002
H4 -0.00002 -0.00005 0.00003
H5 -0.00005 0.00000 0.00000
H6 0.00005 -0.00001 0.00002
H7 0.00004 -0.00001 0.00000
H8 0.00001 0.00000 0.00002
H9 -0.00004 -0.00002 -0.00003
H10 -0.00014 0.00000 -0.00004
H11 -0.00001 -0.00009 -0.00050
H12 0.00201 -0.00014 -0.00241
H13 -0.00001 0.00000 0.00002
H14 0.00009 -0.00002 -0.00006
H15 -0.00004 0.00000 0.00008
H16 -0.00003 0.00000 0.00008
H17 -0.00004 0.00001 -0.00004
H18 0.00002 -0.00002 0.00000
H19 -0.00014 0.00007 0.00001
H20 0.00012 -0.00007 0.00004
H21 0.00098 -0.00033 -0.01022
H22 0.00000 0.00000 -0.00045
H23 -0.00005 0.00002 0.00006
H24 0.00005 -0.00001 -0.00009
H25 0.00032 0.00010 0.00208
H26 -0.00004 -0.00008 -0.00004
H27 -0.00846 0.00099 0.01948
H28 0.00034 -0.00036 0.00015
H29 -0.00003 0.00002 0.00005
H30 -0.00002 -0.00004 0.00001
Ti1 -0.00010 -0.00001 0.00004
Ti2 -0.00002 -0.00008 -0.00004
Ti3 0.00015 0.00020 0.00022
Y1 0.00499 -0.00015 -0.00834
Y2 0.00001 0.00003 -0.00013
Pb1 -0.00005 -0.00003 0.00005
Pb2 0.00004 0.00003 -0.00003
Pb3 -0.00006 -0.00001 0.00005

H28 moved by 0.01500 0.00000 0.00002; energy -51465.068659
H1 0.00001 0.00002 -0.00005
H2 0.00005 -0.00002 -0.00004
H3 0.00005 0.00006 0.00002
H4 -0.00002 -0.00005 0.00003
H5 -0.00004 0.00000 0.00001
H6 0.00005 -0.00001 0.00001
H7 0.00005 -0.00001 0.00000
H8 0.00002 0.00000 0.00004
H9 -0.00001 -0.00001 -0.00005
H10 0.00004 0.00001 -0.00006
H11 0.00000 -0.00001 -0.00005
H12 -0.00001 -0.00006 -0.00009
H13 0.00000 0.00000 0.00003
H14 0.00011 -0.00002 -0.00005
H15 -0.00003 0.00000 0.00003
H16 -0.00004 0.00001 -0.00001
H17 -0.00004 0.00001 -0.00004
H18 0.00002 -0.00002 0.00000
H19 0.00021 0.00007 -0.00007
H20 0.00009 -0.00004 0.00010
H21 0.00016 0.00006 0.00021
H22 0.01049 -0.02964 0.06101
H23 -0.00005 0.00002 0.00006
H24 0.00005 -0.00001 -0.00009
H25 0.00038 0.00002 -0.00007
H26 -0.00002 -0.00008 -0.00002
H27 0.00039 -0.00006 -0.00032
H28 -0.01172 0.02971 -0.06096
H29 -0.00003 0.00002 0.00005
H30 -0.00002 -0.00005 0.00001
Ti1 -0.00013 -0.00001 0.00000
Ti2 -0.00002 -0.00009 -0.00009
Ti3 0.00009 0.00021 0.00011
Y1 0.00001 -0.00002 0.00027
Y2 -0.00001 0.00002 0.00000
Pb1 -0.00004 -0.00003 0.00006
Pb2 0.00004 0.00003 -0.00002
Pb3 -0.00006 -0.00001 0.00004

H28 moved by -0.01500 0.00000 -0.00002; energy -51465.068680
H1 0.00001 0.00002 -0.00005
H2 0.00005 -0.00002 -0.00005
H3 0.00005 0.00006 0.00002
H4 -0.00002 -0.00005 0.00003
H5 -0.00006 0.00000 -0.00002
H6 0.00006 -0.00002 0.00002
H7 0.00005 -0.00001 0.00000
H8 0.00002 0.00000 0.00004
H9 -0.00001 -0.00001 -0.00006
H10 -0.00001 0.00001 -0.00008
H11 0.00001 -0.00001 -0.00007
H12 -0.00003 -0.00007 -0.00008
H13 0.00000 0.00000 0.00003
H14 0.00011 -0.00002 -0.00005
H15 -0.00003 0.00000 0.00002
H16 -0.00004 0.00001 -0.00001
H17 -0.00004 0.00001 -0.00004
H18 0.00002 -0.00002 0.00000
H19 -0.00051 0.00010 0.00010
H20 0.00017 -0.00011 -0.00012
H21 -0.00019 -0.00010 -0.00043
H22 -0.00654 0.02581 -0.05311
H23 -0.00006 0.00002 0.00006
H24 0.00005 -0.00001 -0.00009
H25 -0.00037 0.00004 -0.00015
H26 -0.00002 -0.00008 -0.00002
H27 -0.00024 0.00013 0.00052
H28 0.00783 -0.02578 0.05311
H29 -0.00003 0.00002 0.00005
H30 -0.00002 -0.00004 0.00001
Ti1 -0.00014 -0.00001 0.00000
Ti2 -0.00001 -0.00009 -0.00008
Ti3 0.00010 0.00021 0.00011
Y1 -0.00006 0.00001 0.00026
Y2 -0.00001 0.00002 0.00003
Pb1 -0.00004 -0.00003 0.00006
Pb2 0.00004 0.00003 -0.00003
Pb3 -0.00006 -0.00001 0.00005

H28 moved by 0.00001 0.01500 -0.00005; energy -51465.067982
H1 0.00001 0.00002 -0.00005
H2 0.00006 -0.00003 -0.00005
H3 0.00005 0.00006 0.00003
H4 -0.00002 -0.00005 0.00003
H5 -0.00006 0.00002 -0.00006
H6 0.00007 -0.00003 0.00004
H7 0.00005 -0.00001 0.00000
H8 0.00002 0.00000 0.00004
H9 -0.00001 -0.00002 -0.00006
H10 0.00001 0.00000 -0.00007
H11 0.00000 -0.00002 -0.00008
H12 -0.00003 -0.00006 -0.00009
H13 0.00000 -0.00001 0.00003
H14 0.00011 -0.00002 -0.00005
H15 -0.00003 0.00000 0.00002
H16 -0.00004 0.00001 -0.00002
H17 -0.00004 0.00001 -0.00004
H18 0.00002 -0.00002 0.00000
H19 -0.00023 0.00063 0.00025
H20 0.00024 -0.00033 -0.00023
H21 0.00021 0.00029 0.00017
H22 -0.02785 0.09823 -0.20909
H23 -0.00006 0.00002 0.00007
H24 0.00005 -0.00001 -0.00009
H25 0.00000 0.00032 -0.00019
H26 -0.00002 -0.00008 -0.00002
H27 -0.00017 0.00036 0.00036
H28 0.02789 -0.09955 0.20865
H29 -0.00003 0.00002 0.00005
H30 -0.00002 -0.00004 0.00001
Ti1 -0.00014 -0.00001 0.00001
Ti2 -0.00001 -0.00007 -0.00007
Ti3 0.00009 0.00021 0.00010
Y1 -0.00003 0.00015 0.00026
Y2 -0.00001 0.00003 0.00008
Pb1 -0.00004 -0.00003 0.00006
Pb2 0.00004 0.00003 -0.00004
Pb3 -0.00006 -0.00001 0.00005

H28 moved by -0.00001 -0.01500 0.00005; energy -51465.067947
H1 0.00001 0.00002 -0.00005
H2 0.00005 -0.00002 -0.00004
H3 0.00005 0.00006 0.00002
H4 -0.00002 -0.00005 0.00003
H5 -0.00004 -0.00002 0.00004
H6 0.00004 0.00000 0.00000
H7 0.00005 -0.00001 0.00000
H8 0.00002 0.00000 0.00004
H9 -0.00001 0.00000 -0.00004
H10 0.00002 0.00002 -0.00007
H11 0.00001 0.00000 -0.00004
H12 -0.00001 -0.00007 -0.00008
H13 0.00000 0.00000 0.00003
H14 0.00011 -0.00002 -0.00005
H15 -0.00003 0.00000 0.00003
H16 -0.00004 0.00001 0.00000
H17 -0.00004 0.00001 -0.00004
H18 0.00002 -0.00002 0.00000
H19 -0.00007 -0.00046 -0.00022
H20 0.00003 0.00018 0.00021
H21 -0.00022 -0.00034 -0.00040
H22 0.02747 -0.10510 0.20395
H23 -0.00005 0.00002 0.00006
H24 0.00005 -0.00001 -0.00008
H25 0.00002 -0.00026 -0.00003
H26 -0.00002 -0.00008 -0.00002
H27 0.00030 -0.00029 -0.00016
H28 -0.02744 0.10654 -0.20346
H29 -0.00003 0.00002 0.00004
H30 -0.00002 -0.00005 0.00001
Ti1 -0.00014 0.00000 -0.00001
Ti2 -0.00002 -0.00011 -0.00010
Ti3 0.00009 0.00021 0.00012
Y1 -0.00003 -0.00016 0.00025
Y2 -0.00001 0.00001 -0.00005
Pb1 -0.00004 -0.00003 0.00006
Pb2 0.00004 0.00003 -0.00001
Pb3 -0.00006 -0.00001 0.00004

H28 moved by 0.00017 0.00050 0.01499; energy -51465.065721
H1 0.00001 0.00002 -0.00005
H2 0.00004 -0.00001 -0.00004
H3 0.00005 0.00006 0.00002
H4 -0.00002 -0.00005 0.00003
H5 -0.00002 -0.00003 0.00003
H6 0.00004 0.00001 0.00001
H7 0.00004 -0.00001 0.00000
H8 0.00002 0.00000 0.00003
H9 -0.00001 0.00000 -0.00005
H10 0.00002 0.00002 -0.00017
H11 0.00001 0.00001 -0.00003
H12 -0.00001 0.00001 0.00005
H13 0.00000 0.00000 0.00003
H14 0.00012 -0.00002 -0.00005
H15 -0.00003 0.00000 0.00002
H16 -0.00003 0.00001 -0.00001
H17 -0.00004 0.00001 -0.00004
H18 0.00002 -0.00002 0.00000
H19 0.00007 -0.00021 -0.00073
H20 -0.00009 0.00023 0.00118
H21 0.00039 0.00028 0.00013
H22 0.05286 -0.19042 0.40370
H23 -0.00005 0.00002 0.00006
H24 0.00005 0.00000 -0.00008
H25 0.00004 0.00006 -0.00033
H26 -0.00002 -0.00008 -0.00002
H27 -0.00039 0.00033 0.00030
H28 -0.05279 0.18998 -0.40421
H29 -0.00003 0.00002 0.00003
H30 -0.00002 -0.00005 0.00001
Ti1 -0.00013 0.00000 -0.00002
Ti2 -0.00003 -0.00010 -0.00010
Ti3 0.00009 0.00021 0.00012
Y1 -0.00005 -0.00023 0.00010
Y2 -0.00001 0.00000 -0.00005
Pb1 -0.00005 -0.00003 0.00006
Pb2 0.00004 0.00003 0.00002
Pb3 -0.00006 -0.00001 0.00002

H28 moved by -0.00017 -0.00050 -0.01499; energy -51465.065572
H1 0.00002 0.00002 -0.00005
H2 0.00006 -0.00003 -0.00006
H3 0.00005 0.00006 0.00002
H4 -0.00002 -0.00006 0.00003
H5 -0.00008 0.00004 -0.00005
H6 0.00007 -0.00004 0.00003
H7 0.00005 -0.00001 0.00000
H8 0.00002 0.00000 0.00004
H9 -0.00001 -0.00002 -0.00006
H10 0.00001 -0.00001 0.00002
H11 0.00000 -0.00003 -0.00009
H12 -0.00003 -0.00014 -0.00023
H13 0.00000 -0.00001 0.00003
H14 0.00011 -0.00002 -0.00005
H15 -0.00003 0.00000 0.00002
H16 -0.00004 0.00001 -0.00001
H17 -0.00004 0.00001 -0.00003
H18 0.00001 -0.00001 0.00000
H19 -0.00037 0.00039 0.00077
H20 0.00035 -0.00038 -0.00120
H21 -0.00038 -0.00031 -0.00035
H22 -0.05883 0.21469 -0.43363
H23 -0.00006 0.00002 0.00007
H24 0.00006 -0.00001 -0.00009
H25 -0.00003 0.00002 0.00005
H26 -0.00002 -0.00008 -0.00003
H27 0.00050 -0.00025 -0.00010
H28 0.05883 -0.21418 0.43426
H29 -0.00003 0.00002 0.00007
H30 -0.00002 -0.00004 0.00001
Ti1 -0.00014 -0.00001 0.00002
Ti2 0.00000 -0.00008 -0.00007
Ti3 0.00010 0.00021 0.00010
Y1 0.00000 0.00021 0.00040
Y2 -0.00001 0.00004 0.00009
Pb1 -0.00004 -0.00003 0.00005
Pb2 0.00004 0.00004 -0.00006
Pb3 -0.00006 -0.00001 0.00007

H29 moved by 0.01500 0.00000 0.00002; energy -51465.068281
H1 0.00003 0.00001 -0.00007
H2 0.00005 -0.00002 -0.00005
H3 0.00005 0.00005 0.00003
H4 -0.00003 -0.00005 0.00008
H5 -0.00005 0.00000 -0.00001
H6 0.00006 -0.00002 0.00002
H7 0.00005 -0.00001 -0.00001
H8 0.00002 0.00000 0.00004
H9 -0.00001 -0.00001 -0.00005
H10 0.00001 0.00001 -0.00007
H11 0.00000 -0.00001 -0.00006
H12 -0.00002 -0.00006 -0.00009
H13 0.00000 0.00000 0.00003
H14 0.00011 -0.00002 -0.00005
H15 -0.00003 0.00000 0.00003
H16 -0.00004 0.00001 -0.00001
H17 -0.00020 0.00004 -0.00027
H18 0.00002 -0.00002 0.00000
H19 -0.00015 0.00009 0.00002
H20 0.00013 -0.00008 -0.00001
H21 -0.00001 -0.00003 -0.00012
H22 0.00012 0.00015 -0.00031
H23 -0.00006 0.00002 0.00006
H24 0.05958 -0.05336 -0.16219
H25 0.00001 0.00003 -0.00012
H26 0.00000 -0.00008 -0.00002
H27 0.00007 0.00003 0.00009
H28 -0.00008 -0.00009 0.00034
H29 -0.06033 0.05337 0.16247
H30 0.00075 -0.00004 0.00017
Ti1 -0.00012 0.00000 0.00004
Ti2 -0.00001 -0.00009 -0.00009
Ti3 0.00009 0.00021 0.00010
Y1 -0.00003 -0.00001 0.00026
Y2 -0.00001 0.00002 0.00002
Pb1 -0.00003 -0.00003 -0.00002
Pb2 0.00011 0.00001 -0.00035
Pb3 -0.00003 -0.00001 0.00014

H29 moved by -0.01500 0.00000 -0.00002; energy -51465.068245
H1 0.00000 0.00003 -0.00003
H2 0.00005 -0.00002 -0.00005
H3 0.00005 0.00006 0.00002
H4 -0.00001 -0.00006 -0.00003
H5 -0.00005 0.00000 -0.00001
H6 0.00006 -0.00002 0.00002
H7 0.00005 -0.00001 0.00000
H8 0.00002 0.00000 0.00003
H9 -0.00001 -0.00001 -0.00005
H10 0.00001 0.00001 -0.00007
H11 0.00000 -0.00001 -0.00006
H12 -0.00002 -0.00006 -0.00009
H13 0.00000 0.00000 0.00003
H14 0.00012 -0.00002 -0.00005
H15 -0.00003 0.00000 0.00002
H16 -0.00004 0.00001 -0.00001
H17 0.00012 -0.00002 0.00020
H18 0.00002 -0.00002 0.00000
H19 -0.00015 0.00009 0.00002
H20 0.00013 -0.00008 -0.00001
H21 -0.00001 -0.00003 -0.00012
H22 0.00012 0.00015 -0.00031
H23 -0.00005 0.00002 0.00006
H24 -0.06717 0.05360 0.16276
H25 0.00001 0.00003 -0.00012
H26 -0.00003 -0.00008 -0.00002
H27 0.00007 0.00003 0.00009
H28 -0.00008 -0.00009 0.00034
H29 0.06796 -0.05358 -0.16315
H30 -0.00081 -0.00005 -0.00014
Ti1 -0.00016 -0.00001 -0.00004
Ti2 -0.00002 -0.00009 -0.00008
Ti3 0.00009 0.00021 0.00012
Y1 -0.00003 -0.00001 0.00026
Y2 -0.00001 0.00002 0.00002
Pb1 -0.00005 -0.00003 0.00014
Pb2 -0.00003 0.00006 0.00033
Pb3 -0.00009 -0.00001 -0.00005

H29 moved by 0.00001 0.01500 -0.00005; energy -51465.068383
H1 0.00001 0.00003 -0.00003
H2 0.00005 -0.00002 -0.00005
H3 0.00005 0.00006 0.00002
H4 -0.00002 -0.00006 -0.00002
H5 -0.00005 0.00000 -0.00001
H6 0.00006 -0.00002 0.00002
H7 0.00005 -0.00001 0.00000
H8 0.00002 0.00000 0.00004
H9 -0.00001 -0.00001 -0.00005
H10 0.00001 0.00001 -0.00007
H11 0.00000 -0.00001 -0.00006
H12 -0.00002 -0.00006 -0.00009
H13 0.00000 0.00000 0.00003
H14 0.00012 -0.00003 -0.00004
H15 -0.00003 0.00000 0.00002
H16 -0.00004 0.00001 -0.00001
H17 -0.00002 -0.00012 0.00018
H18 0.00002 -0.00002 0.00000
H19 -0.00015 0.00009 0.00002
H20 0.00013 -0.00008 -0.00001
H21 -0.00001 -0.00003 -0.00012
H22 0.00012 0.00015 -0.00031
H23 -0.00005 0.00002 0.00006
H24 -0.05373 0.04888 0.13842
H25 0.00001 0.00003 -0.00011
H26 -0.00002 -0.00008 -0.00002
H27 0.00007 0.00003 0.00009
H28 -0.00008 -0.00009 0.00034
H29 0.05373 -0.04970 -0.13876
H30 -0.00001 0.00071 -0.00013
Ti1 -0.00014 0.00002 -0.00002
Ti2 -0.00002 -0.00009 -0.00008
Ti3 0.00009 0.00021 0.00011
Y1 -0.00003 -0.00001 0.00025
Y2 -0.00001 0.00001 0.00002
Pb1 -0.00004 0.00001 0.00009
Pb2 0.00002 0.00016 0.00027
Pb3 -0.00006 0.00002 0.00000

H29 moved by -0.00001 -0.01500 0.00005; energy -51465.068419
H1 0.00002 0.00000 -0.00007
H2 0.00005 -0.00002 -0.00005
H3 0.00005 0.00006 0.00003
H4 -0.00003 -0.00004 0.00008
H5 -0.00005 0.00000 -0.00001
H6 0.00006 -0.00002 0.00002
H7 0.00005 -0.00001 0.00000
H8 0.00002 0.00000 0.00004
H9 -0.00001 -0.00001 -0.00005
H10 0.00001 0.00001 -0.00007
H11 0.00000 -0.00001 -0.00006
H12 -0.00002 -0.00007 -0.00009
H13 0.00000 0.00000 0.00003
H14 0.00011 -0.00001 -0.00005
H15 -0.00003 0.00000 0.00003
H16 -0.00004 0.00001 -0.00001
H17 -0.00006 0.00014 -0.00025
H18 0.00002 -0.00002 0.00000
H19 -0.00015 0.00009 0.00002
H20 0.00013 -0.00008 -0.00001
H21 -0.00001 -0.00003 -0.00012
H22 0.00012 0.00015 -0.00031
H23 -0.00006 0.00002 0.00006
H24 0.05256 -0.04158 -0.13531
H25 0.00001 0.00003 -0.00012
H26 -0.00002 -0.00008 -0.00002
H27 0.00007 0.00003 0.00010
H28 -0.00008 -0.00009 0.00034
H29 -0.05252 0.04240 0.13554
H30 -0.00004 -0.00078 0.00016
Ti1 -0.00014 -0.00003 0.00001
Ti2 -0.00001 -0.00009 -0.00008
Ti3 0.00010 0.00021 0.00011
Y1 -0.00003 -0.00001 0.00026
Y2 -0.00001 0.00002 0.00002
Pb1 -0.00005 -0.00006 0.00003
Pb2 0.00005 -0.00009 -0.00029
Pb3 -0.00006 -0.00004 0.00008

H29 moved by 0.00017 0.00050 0.01499; energy -51465.065596
H1 -0.00005 0.00008 -0.00003
H2 0.00005 -0.00002 -0.00004
H3 0.00004 0.00007 0.00000
H4 0.00006 -0.00013 -0.00012
H5 -0.00005 0.00000 0.00000
H6 0.00005 -0.00001 0.00001
H7 0.00005 -0.00001 0.00001
H8 0.00002 0.00000 0.00004
H9 -0.00001 -0.00001 -0.00004
H10 0.00001 0.00001 -0.00003
H11 0.00000 -0.00001 -0.00004
H12 -0.00002 -0.00006 -0.00006
H13 -0.00001 0.00000 0.00002
H14 0.00010 -0.00002 -0.00008
H15 -0.00003 0.00000 0.00003
H16 -0.00004 0.00001 -0.00001
H17 0.00011 -0.00011 0.00137
H18 0.00003 -0.00003 0.00001
H19 -0.00015 0.00009 0.00002
H20 0.00013 -0.00008 -0.00001
H21 -0.00001 -0.00003 -0.00012
H22 0.00012 0.00014 -0.00030
H23 -0.00005 0.00001 0.00005
H24 -0.15495 0.13179 0.40952
H25 0.00001 0.00003 0.00001
H26 -0.00005 -0.00008 -0.00008
H27 0.00007 0.00003 0.00009
H28 -0.00008 -0.00009 0.00032
H29 0.15503 -0.13191 -0.41230
H30 -0.00020 0.00015 -0.00051
Ti1 -0.00015 0.00000 0.00003
Ti2 0.00000 -0.00009 -0.00010
Ti3 0.00011 0.00021 0.00016
Y1 -0.00003 -0.00001 0.00008
Y2 -0.00001 0.00002 -0.00001
Pb1 -0.00002 -0.00002 0.00020
Pb2 0.00002 0.00009 0.00222
Pb3 -0.00009 -0.00001 -0.00034

H29 moved by -0.00017 -0.00050 -0.01499; energy -51465.065437
H1 0.00008 -0.00004 -0.00007
H2 0.00005 -0.00002 -0.00005
H3 0.00006 0.00005 0.00005
H4 -0.00010 0.00003 0.00018
H5 -0.00005 0.00000 -0.00001
H6 0.00006 -0.00002 0.00002
H7 0.00004 -0.00001 -0.00001
H8 0.00003 0.00000 0.00003
H9 -0.00001 -0.00001 -0.00007
H10 0.00001 0.00001 -0.00011
H11 0.00001 -0.00001 -0.00008
H12 -0.00002 -0.00007 -0.00011
H13 0.00000 0.00000 0.00004
H14 0.00013 -0.00002 -0.00001
H15 -0.00003 0.00000 0.00002
H16 -0.00004 0.00001 -0.00001
H17 -0.00019 0.00014 -0.00140
H18 0.00001 -0.00001 -0.00002
H19 -0.00015 0.00009 0.00003
H20 0.00013 -0.00008 -0.00001
H21 0.00000 -0.00003 -0.00012
H22 0.00012 0.00015 -0.00032
H23 -0.00006 0.00003 0.00007
H24 0.17473 -0.14767 -0.44073
H25 0.00001 0.00003 -0.00024
H26 0.00001 -0.00008 0.00003
H27 0.00006 0.00003 0.00010
H28 -0.00008 -0.00010 0.00036
H29 -0.17477 0.14779 0.44336
H30 0.00016 -0.00023 0.00053
Ti1 -0.00013 -0.00001 -0.00003
Ti2 -0.00003 -0.00009 -0.00007
Ti3 0.00008 0.00021 0.00006
Y1 -0.00003 0.00000 0.00043
Y2 -0.00002 0.00002 0.00005
Pb1 -0.00007 -0.00004 -0.00008
Pb2 0.00005 -0.00002 -0.00223
Pb3 -0.00004 0.00000 0.00042

H30 moved by 0.01500 0.00000 0.00002; energy -51465.067916
H1 0.00047 -0.00006 -0.00027
H2 0.00006 -0.00002 -0.00005
H3 0.00007 0.00005 0.00007
H4 -0.00022 0.00004 0.00018
H5 -0.00005 0.00000 -0.00001
H6 0.00006 -0.00002 0.00002
H7 0.00005 -0.00001 0.00000
H8 0.00002 0.00000 0.00004
H9 -0.00001 -0.00001 -0.00006
H10 0.00001 0.00001 -0.00008
H11 0.00000 -0.00001 -0.00007
H12 -0.00002 -0.00006 -0.00009
H13 0.00000 0.00000 0.00003
H14 0.00011 -0.00002 -0.00005
H15 -0.00003 0.00000 0.00002
H16 -0.00004 0.00001 -0.00001
H17 0.10781 -0.10099 0.19677
H18 0.00001 -0.00001 -0.00002
H19 -0.00015 0.00009 0.00002
H20 0.00013 -0.00008 -0.00001
H21 0.00000 -0.00003 -0.00012
H22 0.00012 0.00015 -0.00031
H23 -0.00006 0.00003 0.00007
H24 -0.00012 0.00006 0.00019
H25 0.00001 0.00003 -0.00015
H26 -0.00002 -0.00008 -0.00002
H27 0.00006 0.00003 0.00010
H28 -0.00008 -0.00009 0.00035
H29 0.00074 0.00003 -0.00015
H30 -0.10875 0.10087 -0.19678
Ti1 -0.00014 -0.00001 0.00000
Ti2 -0.00002 -0.00009 -0.00008
Ti3 0.00009 0.00021 0.00011
Y1 -0.00003 -0.00001 0.00030
Y2 -0.00001 0.00002 0.00003
Pb1 -0.00004 -0.00003 0.00006
Pb2 0.00004 0.00003 -0.00008
Pb3 -0.00006 -0.00001 0.00005

H30 moved by -0.01500 0.00000 -0.00002; energy -51465.067882
H1 -0.00045 0.00011 0.00018
H2 0.00005 -0.00002 -0.00004
H3 0.00003 0.00007 -0.00002
H4 0.00018 -0.00014 -0.00013
H5 -0.00005 0.00000 -0.00001
H6 0.00005 -0.00001 0.00001
H7 0.00005 -0.00001 0.00000
H8 0.00002 0.00000 0.00004
H9 -0.00001 -0.00001 -0.00005
H10 0.00001 0.00001 -0.00006
H11 0.00000 -0.00001 -0.00006
H12 -0.00002 -0.00006 -0.00008
H13 0.00000 0.00000 0.00003
H14 0.00011 -0.00002 -0.00005
H15 -0.00003 0.00000 0.00002
H16 -0.00004 0.00001 -0.00001
H17 -0.11486 0.09835 -0.19167
H18 0.00003 -0.00003 0.00002
H19 -0.00015 0.00009 0.00002
H20 0.00013 -0.00008 -0.00001
H21 -0.00001 -0.00003 -0.00012
H22 0.00012 0.00015 -0.00031
H23 -0.00005 0.00002 0.00005
H24 0.00022 -0.00008 -0.00038
H25 0.00001 0.00003 -0.00009
H26 -0.00002 -0.00008 -0.00002
H27 0.00007 0.00003 0.00009
H28 -0.00008 -0.00009 0.00034
H29 -0.00082 0.00001 0.00024
H30 0.11568 -0.09829 0.19165
Ti1 -0.00014 -0.00001 0.00000
Ti2 -0.00001 -0.00009 -0.00009
Ti3 0.00009 0.00021 0.00011
Y1 -0.00003 -0.00001 0.00021
Y2 -0.00001 0.00002 0.00001
Pb1 -0.00004 -0.00003 0.00006
Pb2 0.00004 0.00003 0.00004
Pb3 -0.00006 -0.00001 0.00005

H30 moved by 0.00001 0.01500 -0.00005; energy -51465.068038
H1 -0.00007 0.00048 0.00016
H2 0.00005 -0.00002 -0.00004
H3 0.00004 0.00007 -0.00002
H4 0.00006 -0.00024 -0.00011
H5 -0.00005 0.00000 -0.00001
H6 0.00005 -0.00001 0.00001
H7 0.00005 -0.00001 0.00000
H8 0.00002 0.00000 0.00004
H9 -0.00001 -0.00001 -0.00005
H10 0.00001 0.00001 -0.00006
H11 0.00000 -0.00001 -0.00006
H12 -0.00002 -0.00006 -0.00008
H13 0.00000 0.00000 0.00003
H14 0.00011 -0.00002 -0.00005
H15 -0.00003 0.00000 0.00002
H16 -0.00004 0.00001 -0.00001
H17 -0.09928 0.09371 -0.17356
H18 0.00003 -0.00003 0.00001
H19 -0.00015 0.00009 0.00002
H20 0.00013 -0.00008 -0.00001
H21 -0.00001 -0.00003 -0.00012
H22 0.00012 0.00015 -0.00031
H23 -0.00005 0.00002 0.00005
H24 0.00013 -0.00015 -0.00036
H25 0.00001 0.00003 -0.00009
H26 -0.00002 -0.00008 -0.00002
H27 0.00007 0.00003 0.00009
H28 -0.00008 -0.00009 0.00034
H29 -0.00003 0.00077 0.00021
H30 0.09913 -0.09462 0.17354
Ti1 -0.00014 -0.00001 0.00000
Ti2 -0.00001 -0.00009 -0.00009
Ti3 0.00009 0.00021 0.00011
Y1 -0.00003 -0.00001 0.00022
Y2 -0.00001 0.00002 0.00001
Pb1 -0.00004 -0.00003 0.00006
Pb2 0.00004 0.00003 0.00003
Pb3 -0.00006 -0.00001 0.00005

H30 moved by -0.00001 -0.01500 0.00005; energy -51465.068077
H1 0.00009 -0.00043 -0.00025
H2 0.00006 -0.00002 -0.00005
H3 0.00006 0.00004 0.00007
H4 -0.00010 0.00013 0.00017
H5 -0.00005 0.00000 -0.00001
H6 0.00006 -0.00002 0.00002
H7 0.00005 -0.00001 0.00000
H8 0.00002 0.00000 0.00004
H9 -0.00001 -0.00001 -0.00006
H10 0.00001 0.00001 -0.00008
H11 0.00000 -0.00001 -0.00007
H12 -0.00002 -0.00006 -0.00009
H13 0.00000 0.00000 0.00003
H14 0.00011 -0.00002 -0.00005
H15 -0.00003 0.00000 0.00002
H16 -0.00004 0.00001 -0.00001
H17 0.10067 -0.08606 0.17601
H18 0.00001 -0.00001 -0.00002
H19 -0.00015 0.00009 0.00002
H20 0.00013 -0.00008 -0.00001
H21 0.00000 -0.00003 -0.00012
H22 0.00012 0.00015 -0.00031
H23 -0.00006 0.00003 0.00007
H24 -0.00002 0.00014 0.00017
H25 0.00001 0.00003 -0.00014
H26 -0.00002 -0.00008 -0.00002
H27 0.00006 0.00003 0.00010
H28 -0.00008 -0.00009 0.00035
H29 -0.00004 -0.00072 -0.00012
H30 -0.10064 0.08690 -0.17604
Ti1 -0.00014 -0.00001 0.00000
Ti2 -0.00002 -0.00009 -0.00008
Ti3 0.00009 0.00021 0.00011
Y1 -0.00003 -0.00001 0.00030
Y2 -0.00001 0.00002 0.00003
Pb1 -0.00004 -0.00003 0.00006
Pb2 0.00004 0.00004 -0.00008
Pb3 -0.00006 -0.00001 0.00005

H30 moved by 0.00017 0.00050 0.01499; energy -51465.066201
H1 0.00026 -0.00020 -0.00068
H2 0.00006 -0.00003 -0.00005
H3 0.00007 0.00003 0.00005
H4 -0.00028 0.00020 0.00115
H5 -0.00005 0.00000 -0.00001
H6 0.00006 -0.00002 0.00002
H7 0.00005 -0.00001 0.00000
H8 0.00002 0.00000 0.00004
H9 -0.00001 -0.00001 -0.00006
H10 0.00001 0.00001 -0.00008
H11 0.00000 -0.00001 -0.00007
H12 -0.00002 -0.00006 -0.00009
H13 0.00000 0.00000 0.00003
H14 0.00011 -0.00002 -0.00005
H15 -0.00003 0.00000 0.00002
H16 -0.00004 0.00001 -0.00001
H17 0.20114 -0.18086 0.34416
H18 0.00000 0.00000 -0.00001
H19 -0.00015 0.00009 0.00002
H20 0.00013 -0.00008 -0.00001
H21 0.00000 -0.00003 -0.00012
H22 0.00012 0.00015 -0.00031
H23 -0.00006 0.00003 0.00007
H24 -0.00010 0.00012 0.00109
H25 0.00001 0.00003 -0.00013
H26 -0.00002 -0.00008 -0.00003
H27 0.00007 0.00003 0.00010
H28 -0.00008 -0.00009 0.00035
H29 0.00013 -0.00010 -0.00046
H30 -0.20120 0.18079 -0.34521
Ti1 -0.00014 -0.00001 0.00000
Ti2 -0.00001 -0.00009 -0.00008
Ti3 0.00010 0.00021 0.00011
Y1 -0.00003 -0.00001 0.00028
Y2 -0.00001 0.00002 0.00002
Pb1 -0.00004 -0.00003 0.00006
Pb2 0.00003 0.00004 -0.00016
Pb3 -0.00006 -0.00001 0.00002

H30 moved by -0.00017 -0.00050 -0.01499; energy -51465.066276
H1 -0.00024 0.00024 0.00058
H2 0.00005 -0.00002 -0.00004
H3 0.00002 0.00008 0.00000
H4 0.00024 -0.00030 -0.00109
H5 -0.00005 0.00000 0.00000
H6 0.00005 -0.00001 0.00001
H7 0.00005 -0.00001 0.00000
H8 0.00002 0.00000 0.00004
H9 -0.00001 -0.00001 -0.00005
H10 0.00001 0.00001 -0.00006
H11 0.00000 -0.00001 -0.00006
H12 -0.00002 -0.00006 -0.00008
H13 0.00000 0.00000 0.00003
H14 0.00011 -0.00002 -0.00004
H15 -0.00003 0.00000 0.00002
H16 -0.00004 0.00001 -0.00001
H17 -0.18282 0.16363 -0.32882
H18 0.00004 -0.00004 0.00001
H19 -0.00015 0.00009 0.00002
H20 0.00013 -0.00008 -0.00001
H21 -0.00001 -0.00003 -0.00012
H22 0.00012 0.00015 -0.00031
H23 -0.00005 0.00002 0.00005
H24 0.00020 -0.00014 -0.00131
H25 0.00001 0.00003 -0.00009
H26 -0.00002 -0.00008 -0.00002
H27 0.00007 0.00003 0.00009
H28 -0.00008 -0.00009 0.00034
H29 -0.00020 0.00014 0.00057
H30 0.18276 -0.16363 0.32984
Ti1 -0.00014 -0.00001 0.00000
Ti2 -0.00001 -0.00009 -0.00009
Ti3 0.00009 0.00021 0.00011
Y1 -0.00003 -0.00001 0.00022
Y2 -0.00001 0.00002 0.00001
Pb1 -0.00004 -0.00003 0.00006
Pb2 0.00004 0.00003 0.00012
Pb3 -0.00006 -0.00001 0.00007

Ti1 moved by 0.01500 0.00000 0.00002; energy -51465.068265
H1 0.00001 0.00002 -0.00005
H2 0.00005 -0.00002 -0.00005
H3 0.00005 0.00006 0.00002
H4 -0.00002 -0.00005 0.00003
H5 -0.00005 0.00000 -0.00001
H6 0.00006 -0.00002 0.00002
H7 0.00755 0.00000 -0.00153
H8 0.00080 0.00000 -0.00121
H9 -0.00093 -0.00003 0.00017
H10 0.00021 0.00000 -0.00006
H11 -0.00041 -0.00001 -0.00018
H12 0.00117 -0.00004 -0.00012
H13 -0.00120 -0.00004 -0.00075
H14 0.03341 -0.00004 -0.00528
H15 -0.00026 -0.00001 0.00003
H16 -0.00171 0.00000 0.00001
H17 -0.00004 0.00001 -0.00004
H18 0.00002 -0.00002 0.00000
H19 -0.00015 0.00009 0.00002
H20 0.00013 -0.00008 -0.00001
H21 0.00004 -0.00002 -0.00024
H22 0.00011 0.00015 -0.00031
H23 -0.00006 0.00002 0.00006
H24 0.00005 -0.00001 -0.00009
H25 0.00023 0.00004 -0.00014
H26 0.07378 -0.00006 0.00370
H27 -0.00007 0.00004 0.00004
H28 -0.00008 -0.00010 0.00035
H29 -0.00001 0.00002 0.00004
H30 -0.00002 -0.00005 0.00001
Ti1 -0.10665 -0.00005 -0.00026
Ti2 -0.00246 -0.00003 0.00031
Ti3 -0.00180 0.00025 0.01131
Y1 -0.00163 -0.00004 0.00059
Y2 -0.00189 0.00003 -0.00230
Pb1 0.00107 -0.00005 -0.00516
Pb2 -0.00002 0.00002 -0.00210
Pb3 0.00073 0.00002 0.00314

Ti1 moved by -0.01500 0.00000 -0.00002; energy -51465.067663
H1 0.00001 0.00002 -0.00005
H2 0.00005 -0.00002 -0.00005
H3 0.00005 0.00006 0.00002
H4 -0.00002 -0.00005 0.00003
H5 -0.00005 0.00000 -0.00001
H6 0.00006 -0.00002 0.00002
H7 -0.00751 -0.00002 0.00129
H8 -0.00097 0.00000 0.00098
H9 0.00096 0.00001 -0.00024
H10 -0.00022 0.00001 -0.00007
H11 0.00046 -0.00001 0.00007
H12 -0.00134 -0.00009 -0.00005
H13 0.00116 0.00003 0.00072
H14 -0.03242 0.00000 0.00263
H15 0.00015 0.00002 -0.00003
H16 0.00168 0.00001 0.00001
H17 -0.00004 0.00001 -0.00004
H18 0.00002 -0.00002 0.00000
H19 -0.00015 0.00009 0.00002
H20 0.00013 -0.00008 -0.00001
H21 -0.00004 -0.00003 0.00000
H22 0.00013 0.00014 -0.00031
H23 -0.00006 0.00002 0.00006
H24 0.00005 -0.00001 -0.00008
H25 -0.00025 0.00003 -0.00009
H26 -0.07311 -0.00009 -0.00080
H27 0.00020 0.00003 0.00013
H28 -0.00009 -0.00009 0.00034
H29 -0.00005 0.00002 0.00006
H30 -0.00002 -0.00004 0.00001
Ti1 0.10278 0.00003 -0.00111
Ti2 0.00321 -0.00015 -0.00053
Ti3 0.00334 0.00015 -0.00932
Y1 0.00176 0.00002 -0.00005
Y2 0.00202 0.00000 0.00202
Pb1 -0.00111 0.00000 0.00552
Pb2 0.00007 0.00005 0.00213
Pb3 -0.00082 -0.00003 -0.00323

Ti1 moved by 0.00001 0.01500 -0.00005; energy -51465.067994
H1 0.00001 0.00002 -0.00005
H2 0.00005 -0.00002 -0.00005
H3 0.00005 0.00006 0.00002
H4 -0.00002 -0.00005 0.00003
H5 -0.00005 0.00000 -0.00001
H6 0.00006 -0.00002 0.00002
H7 0.00004 0.07061 -0.00237
H8 0.00000 0.00021 -0.00001
H9 -0.00001 -0.00023 -0.00005
H10 0.00001 0.00003 -0.00008
H11 0.00001 -0.00014 -0.00007
H12 -0.00003 0.00008 -0.00009
H13 0.00002 -0.00032 0.00000
H14 0.00014 0.01215 0.00001
H15 -0.00003 -0.00141 0.00003
H16 -0.00004 -0.00014 -0.00003
H17 -0.00004 0.00001 -0.00004
H18 0.00002 -0.00002 0.00000
H19 -0.00015 0.00009 0.00002
H20 0.00013 -0.00008 -0.00001
H21 -0.00001 0.00003 -0.00012
H22 0.00012 0.00015 -0.00031
H23 -0.00006 0.00002 0.00006
H24 0.00005 -0.00001 -0.00009
H25 0.00000 0.00006 -0.00012
H26 0.00000 0.01068 -0.00020
H27 0.00007 0.00009 0.00009
H28 -0.00008 -0.00010 0.00035
H29 -0.00003 0.00004 0.00005
H30 -0.00002 -0.00004 0.00001
Ti1 -0.00016 -0.10030 0.00198
Ti2 0.00003 -0.00410 -0.00021
Ti3 0.00013 0.00872 0.00066
Y1 -0.00001 -0.00021 0.00028
Y2 -0.00001 -0.00118 -0.00001
Pb1 -0.00017 0.00428 0.00026
Pb2 0.00005 0.00055 0.00002
Pb3 -0.00006 0.00047 -0.00002

Ti1 moved by -0.00001 -0.01500 0.00005; energy -51465.067994
H1 0.00001 0.00002 -0.00005
H2 0.00005 -0.00002 -0.00005
H3 0.00005 0.00006 0.00002
H4 -0.00002 -0.00005 0.00003
H5 -0.00005 0.00000 -0.00001
H6 0.00006 -0.00002 0.00002
H7 0.00003 -0.07065 -0.00188
H8 0.00005 -0.00022 0.00000
H9 -0.00001 0.00021 -0.00004
H10 0.00001 -0.00002 -0.00007
H11 0.00001 0.00012 -0.00008
H12 -0.00003 -0.00021 -0.00009
H13 -0.00001 0.00031 0.00000
H14 0.00014 -0.01219 0.00009
H15 -0.00004 0.00142 0.00002
H16 -0.00002 0.00016 -0.00003
H17 -0.00004 0.00001 -0.00004
H18 0.00002 -0.00002 0.00000
H19 -0.00015 0.00009 0.00002
H20 0.00013 -0.00008 -0.00001
H21 0.00000 -0.00008 -0.00012
H22 0.00012 0.00014 -0.00031
H23 -0.00006 0.00002 0.00006
H24 0.00005 -0.00001 -0.00008
H25 0.00000 0.00001 -0.00012
H26 -0.00013 -0.01085 -0.00020
H27 0.00006 -0.00002 0.00010
H28 -0.00008 -0.00009 0.00034
H29 -0.00004 0.00000 0.00004
H30 -0.00002 -0.00004 0.00001
Ti1 -0.00002 0.10028 0.00140
Ti2 0.00005 0.00392 -0.00029
Ti3 0.00008 -0.00830 0.00067
Y1 -0.00002 0.00019 0.00028
Y2 -0.00001 0.00122 0.00001
Pb1 -0.00016 -0.00433 0.00031
Pb2 0.00005 -0.00048 -0.00002
Pb3 -0.00005 -0.00048 0.00002

Ti1 moved by 0.00017 0.00050 0.01499; energy -51465.067718
H1 0.00001 0.00002 -0.00005
H2 0.00005 -0.00002 -0.00005
H3 0.00005 0.00006 0.00002
H4 -0.00002 -0.00005 0.00003
H5 -0.00005 0.00000 -0.00001
H6 0.00005 -0.00001 0.00002
H7 -0.00009 0.00206 0.02883
H8 -0.00122 0.00002 0.00596
H9 0.00047 -0.00001 0.00122
H10 -0.00002 0.00001 0.00000
H11 0.00010 -0.00002 0.00049
H12 -0.00015 -0.00006 0.00009
H13 -0.00020 0.00001 0.00588
H14 -0.00441 0.00045 0.02735
H15 0.00027 -0.00004 0.00079
H16 0.00032 0.00001 0.00054
H17 -0.00004 0.00001 -0.00003
H18 0.00002 -0.00002 0.00000
H19 -0.00015 0.00009 0.00002
H20 0.00013 -0.00008 -0.00001
H21 0.00003 -0.00002 -0.00015
H22 0.00012 0.00014 -0.00029
H23 -0.00005 0.00002 0.00006
H24 0.00002 0.00000 0.00006
H25 -0.00002 0.00003 0.00005
H26 0.00408 0.00037 0.02926
H27 0.00004 0.00004 0.00006
H28 -0.00008 -0.00009 0.00033
H29 0.00001 0.00000 0.00008
H30 -0.00002 -0.00004 0.00001
Ti1 -0.00119 -0.00338 -0.14006
Ti2 -0.00142 -0.00023 -0.02043
Ti3 0.00511 0.00054 0.02978
Y1 0.00015 -0.00002 -0.00026
Y2 -0.00039 -0.00001 0.00112
Pb1 -0.00221 0.00017 0.02711
Pb2 0.00029 0.00006 0.00090
Pb3 0.00040 0.00000 0.00128

Ti1 moved by -0.00017 -0.00050 -0.01499; energy -51465.067652
H1 0.00001 0.00002 -0.00005
H2 0.00005 -0.00002 -0.00005
H3 0.00005 0.00006 0.00003
H4 -0.00002 -0.00005 0.00003
H5 -0.00005 0.00000 -0.00001
H6 0.00006 -0.00002 0.00002
H7 0.00014 -0.00231 -0.02934
H8 0.00117 -0.00002 -0.00611
H9 -0.00046 -0.00001 -0.00147
H10 0.00003 0.00000 -0.00023
H11 -0.00008 0.00000 -0.00068
H12 0.00005 -0.00007 -0.00030
H13 0.00018 -0.00002 -0.00581
H14 0.00492 -0.00047 -0.02768
H15 -0.00035 0.00005 -0.00081
H16 -0.00038 0.00001 -0.00066
H17 -0.00004 0.00001 -0.00004
H18 0.00002 -0.00002 0.00000
H19 -0.00015 0.00009 0.00002
H20 0.00013 -0.00007 -0.00001
H21 -0.00005 -0.00003 -0.00008
H22 0.00012 0.00015 -0.00033
H23 -0.00006 0.00002 0.00006
H24 0.00008 -0.00001 -0.00024
H25 0.00002 0.00003 -0.00031
H26 -0.00354 -0.00056 -0.02855
H27 0.00011 0.00003 0.00013
H28 -0.00008 -0.00010 0.00036
H29 -0.00008 0.00003 0.00002
H30 -0.00002 -0.00005 0.00001
Ti1 -0.00008 0.00355 0.13945
Ti2 0.00166 0.00006 0.02083
Ti3 -0.00457 -0.00014 -0.03022
Y1 -0.00012 0.00000 0.00090
Y2 0.00038 0.00005 -0.00111
Pb1 0.00169 -0.00019 -0.02554
Pb2 -0.00020 0.00001 -0.00103
Pb3 -0.00053 -0.00001 -0.00121

Ti2 moved by 0.01500 0.00000 0.00002; energy -51465.067571
H1 0.00001 0.00002 -0.00005
H2 0.00005 -0.00002 -0.00005
H3 0.00005 0.00006 0.00002
H4 -0.00002 -0.00005 0.00003
H5 -0.00005 0.00000 -0.00001
H6 0.00006 -0.00002 0.00002
H7 -0.00182 0.00000 -0.00024
H8 0.00886 -0.00003 -0.00037
H9 0.00304 -0.00006 -0.00049
H10 -0.00076 -0.00001 -0.00041
H11 0.00046 -0.00002 -0.00015
H12 -0.00144 -0.00011 -0.00008
H13 0.03463 -0.00001 -0.00102
H14 0.00218 -0.00004 -0.00005
H15 0.01598 0.00002 -0.00027
H16 0.05663 -0.00003 -0.00273
H17 -0.00004 0.00001 -0.00004
H18 0.00002 -0.00002 0.00000
H19 -0.00015 0.00009 0.00002
H20 0.00013 -0.00008 -0.00001
H21 0.00004 -0.00004 -0.00007
H22 0.00013 0.00014 -0.00030
H23 -0.00006 0.00002 0.00006
H24 0.00005 -0.00001 -0.00008
H25 -0.00031 0.00002 -0.00008
H26 -0.00096 -0.00008 -0.00035
H27 0.00011 0.00002 0.00010
H28 -0.00009 -0.00009 0.00033
H29 -0.00003 0.00002 0.00006
H30 -0.00002 -0.00004 0.00001
Ti1 -0.00321 -0.00002 -0.00126
Ti2 -0.14369 0.00004 0.00193
Ti3 0.01303 0.00021 0.00201
Y1 0.00188 0.00005 0.00039
Y2 0.01561 0.00008 0.00237
Pb1 -0.00025 -0.00003 0.00064
Pb2 0.00003 0.00004 0.00030
Pb3 -0.00004 -0.00001 -0.00019

Ti2 moved by -0.01500 0.00000 -0.00002; energy -51465.067760
H1 0.00001 0.00002 -0.00005
H2 0.00005 -0.00002 -0.00005
H3 0.00005 0.00006 0.00002
H4 -0.00002 -0.00005 0.00003
H5 -0.00005 0.00000 -0.00001
H6 0.00006 -0.00002 0.00002
H7 0.00189 -0.00002 0.00034
H8 -0.00882 0.00003 0.00024
H9 -0.00307 0.00005 0.00063
H10 0.00079 0.00002 0.00047
H11 -0.00042 0.00000 0.00018
H12 0.00141 -0.00001 -0.00007
H13 -0.03470 0.00001 0.00342
H14 -0.00187 0.00000 -0.00012
H15 -0.01613 -0.00001 0.00085
H16 -0.05669 0.00004 -0.00035
H17 -0.00004 0.00001 -0.00004
H18 0.00002 -0.00002 0.00000
H19 -0.00015 0.00009 0.00002
H20 0.00013 -0.00008 -0.00001
H21 -0.00006 -0.00001 -0.00017
H22 0.00010 0.00016 -0.00032
H23 -0.00006 0.00002 0.00006
H24 0.00005 -0.00001 -0.00009
H25 0.00032 0.00004 -0.00014
H26 0.00098 -0.00009 0.00029
H27 0.00003 0.00005 0.00009
H28 -0.00008 -0.00010 0.00036
H29 -0.00004 0.00002 0.00004
H30 -0.00002 -0.00005 0.00001
Ti1 0.00246 0.00001 0.00179
Ti2 0.14403 -0.00021 -0.00089
Ti3 -0.01310 0.00020 -0.00218
Y1 -0.00191 -0.00008 -0.00009
Y2 -0.01540 -0.00005 -0.00362
Pb1 0.00025 -0.00003 -0.00058
Pb2 0.00005 0.00003 -0.00038
Pb3 -0.00009 -0.00001 0.00032

Ti2 moved by 0.00001 0.01500 -0.00005; energy -51465.067781
H1 0.00001 0.00002 -0.00005
H2 0.00005 -0.00002 -0.00005
H3 0.00005 0.00006 0.00002
H4 -0.00002 -0.00005 0.00003
H5 -0.00005 0.00000 -0.00001
H6 0.00006 -0.00002 0.00002
H7 0.00003 0.00064 0.00000
H8 0.00003 0.02536 0.00088
H9 -0.00004 0.00078 -0.00007
H10 0.00001 -0.00066 -0.00004
H11 0.00000 -0.00077 -0.00006
H12 -0.00002 -0.00114 -0.00013
H13 -0.00001 0.00479 -0.00013
H14 0.00011 -0.00276 0.00001
H15 -0.00004 0.04952 -0.00152
H16 -0.00003 0.01448 0.00020
H17 -0.00004 0.00001 -0.00004
H18 0.00002 -0.00002 0.00000
H19 -0.00015 0.00009 0.00002
H20 0.00013 -0.00008 -0.00001
H21 0.00001 -0.00045 -0.00012
H22 0.00012 0.00012 -0.00032
H23 -0.00006 0.00002 0.00006
H24 0.00005 -0.00001 -0.00008
H25 0.00001 -0.00030 -0.00014
H26 -0.00002 0.00009 -0.00008
H27 0.00005 -0.00039 0.00009
H28 -0.00008 -0.00008 0.00033
H29 -0.00003 0.00001 0.00005
H30 -0.00002 -0.00004 0.00001
Ti1 -0.00018 -0.00402 0.00024
Ti2 0.00005 -0.12782 0.00103
Ti3 0.00008 0.02196 -0.00004
Y1 -0.00002 0.00174 0.00032
Y2 0.00001 0.01939 -0.00050
Pb1 -0.00003 -0.00038 0.00004
Pb2 0.00004 -0.00005 -0.00001
Pb3 -0.00006 -0.00001 0.00004

Ti2 moved by -0.00001 -0.01500 0.00005; energy -51465.067793
H1 0.00001 0.00002 -0.00005
H2 0.00005 -0.00002 -0.00005
H3 0.00005 0.00006 0.00002
H4 -0.00002 -0.00005 0.00003
H5 -0.00005 0.00000 -0.00001
H6 0.00006 -0.00002 0.00002
H7 0.00006 -0.00066 0.00005
H8 0.00001 -0.02536 0.00107
H9 0.00004 -0.00081 -0.00014
H10 0.00001 0.00067 -0.00010
H11 0.00001 0.00075 -0.00006
H12 -0.00004 0.00101 -0.00009
H13 0.00003 -0.00480 -0.00010
H14 0.00010 0.00272 -0.00001
H15 0.00000 -0.04953 -0.00129
H16 -0.00006 -0.01447 0.00025
H17 -0.00004 0.00001 -0.00004
H18 0.00002 -0.00002 0.00000
H19 -0.00015 0.00009 0.00002
H20 0.00013 -0.00008 -0.00001
H21 -0.00002 0.00040 -0.00012
H22 0.00011 0.00017 -0.00030
H23 -0.00006 0.00002 0.00006
H24 0.00005 -0.00001 -0.00009
H25 0.00000 0.00036 -0.00008
H26 0.00000 -0.00026 -0.00008
H27 0.00008 0.00046 0.00009
H28 -0.00008 -0.00011 0.00036
H29 -0.00003 0.00002 0.00005
H30 -0.00002 -0.00004 0.00001
Ti1 -0.00030 0.00401 0.00015
Ti2 -0.00009 0.12768 0.00051
Ti3 0.00027 -0.02154 -0.00002
Y1 0.00000 -0.00176 0.00025
Y2 -0.00006 -0.01934 -0.00032
Pb1 -0.00004 0.00032 0.00001
Pb2 0.00004 0.00012 -0.00002
Pb3 -0.00006 -0.00001 0.00005

Ti2 moved by 0.00017 0.00050 0.01499; energy -51465.067519
H1 0.00001 0.00002 -0.00005
H2 0.00005 -0.00002 -0.00005
H3 0.00005 0.00006 0.00003
H4 -0.00002 -0.00005 0.00003
H5 -0.00005 0.00000 -0.00001
H6 0.00006 -0.00002 0.00002
H7 -0.00058 0.00002 0.00582
H8 -0.00036 0.00086 0.02733
H9 -0.00025 0.00005 -0.01314
H10 0.00012 -0.00003 -0.00818
H11 0.00003 -0.00003 -0.00715
H12 0.00030 -0.00008 -0.00388
H13 -0.00206 0.00025 0.03376
H14 -0.00117 -0.00011 0.00642
H15 0.00006 0.00153 0.02972
H16 -0.00041 0.00058 0.03344
H17 -0.00004 0.00001 -0.00004
H18 0.00002 -0.00002 0.00000
H19 -0.00015 0.00009 0.00002
H20 0.00013 -0.00008 -0.00001
H21 0.00007 -0.00004 -0.00015
H22 0.00012 0.00011 -0.00032
H23 -0.00006 0.00002 0.00006
H24 0.00005 -0.00001 -0.00009
H25 0.00008 0.00001 -0.00089
H26 -0.00073 -0.00007 0.00101
H27 -0.00002 0.00002 0.00006
H28 -0.00009 -0.00008 0.00033
H29 -0.00004 0.00002 0.00003
H30 -0.00002 -0.00005 0.00001
Ti1 0.00018 -0.00017 -0.02090
Ti2 0.00000 -0.00452 -0.16511
Ti3 0.00447 0.00111 0.03629
Y1 -0.00037 0.00002 0.00956
Y2 0.00104 0.00061 0.03617
Pb1 -0.00035 -0.00003 -0.00021
Pb2 0.00004 0.00004 0.00000
Pb3 -0.00009 -0.00001 0.00010

Ti2 moved by -0.00017 -0.00050 -0.01499; energy -51465.067472
H1 0.00001 0.00002 -0.00005
H2 0.00005 -0.00002 -0.00005
H3 0.00005 0.00006 0.00002
H4 -0.00002 -0.00005 0.00003
H5 -0.00005 0.00000 -0.00001
H6 0.00005 -0.00001 0.00002
H7 0.00069 -0.00004 -0.00558
H8 0.00042 -0.00070 -0.02661
H9 0.00026 -0.00009 0.01095
H10 -0.00009 0.00004 0.00768
H11 0.00000 0.00000 0.00673
H12 -0.00036 -0.00006 0.00364
H13 0.00208 -0.00027 -0.03313
H14 0.00141 0.00008 -0.00631
H15 -0.00013 -0.00173 -0.03037
H16 0.00030 -0.00055 -0.03421
H17 -0.00004 0.00001 -0.00003
H18 0.00002 -0.00002 0.00000
H19 -0.00015 0.00009 0.00002
H20 0.00013 -0.00008 0.00000
H21 -0.00011 -0.00002 -0.00006
H22 0.00011 0.00019 -0.00031
H23 -0.00005 0.00002 0.00006
H24 0.00005 -0.00001 -0.00008
H25 -0.00007 0.00005 0.00058
H26 0.00071 -0.00009 -0.00097
H27 0.00018 0.00004 0.00015
H28 -0.00008 -0.00011 0.00036
H29 -0.00003 0.00002 0.00006
H30 -0.00002 -0.00004 0.00001
Ti1 -0.00067 0.00015 0.02040
Ti2 0.00001 0.00444 0.16704
Ti3 -0.00422 -0.00071 -0.03567
Y1 0.00034 -0.00002 -0.00864
Y2 -0.00106 -0.00059 -0.03602
Pb1 0.00029 -0.00002 0.00042
Pb2 0.00004 0.00003 -0.00004
Pb3 -0.00004 0.00000 0.00000

Ti3 moved by 0.01500 0.00000 0.00002; energy -51465.067900
H1 0.00001 0.00002 -0.00005
H2 0.00005 -0.00002 -0.00005
H3 0.00005 0.00006 0.00002
H4 -0.00002 -0.00005 0.00003
H5 -0.00005 0.00000 -0.00001
H6 0.00006 -0.00002 0.00002
H7 0.03003 -0.00004 -0.00240
H8 0.04948 -0.00002 -0.00359
H9 0.00062 -0.00001 0.00004
H10 -0.00052 0.00000 -0.00049
H11 0.00015 0.00000 -0.00054
H12 -0.00139 -0.00006 -0.00036
H13 0.01346 0.00001 0.00029
H14 0.01402 -0.00001 -0.00030
H15 0.00286 0.00002 -0.00011
H16 -0.00212 0.00000 -0.00041
H17 -0.00004 0.00001 -0.00004
H18 0.00002 -0.00002 0.00000
H19 -0.00015 0.00009 0.00002
H20 0.00013 -0.00008 -0.00001
H21 0.00008 -0.00003 -0.00010
H22 0.00013 0.00014 -0.00031
H23 -0.00006 0.00002 0.00006
H24 0.00005 0.00000 -0.00008
H25 -0.00037 0.00003 -0.00020
H26 0.00225 -0.00008 -0.00119
H27 0.00006 0.00004 0.00004
H28 -0.00009 -0.00009 0.00034
H29 -0.00003 0.00002 0.00006
H30 -0.00002 -0.00004 0.00001
Ti1 -0.00329 0.00004 0.00508
Ti2 0.01321 -0.00017 0.00412
Ti3 -0.11478 0.00019 -0.00080
Y1 0.00149 -0.00002 0.00074
Y2 -0.00540 0.00005 0.00010
Pb1 0.00018 -0.00002 -0.00010
Pb2 -0.00002 0.00004 -0.00009
Pb3 -0.00005 -0.00001 0.00021

Ti3 moved by -0.01500 0.00000 -0.00002; energy -51465.067877
H1 0.00001 0.00002 -0.00005
H2 0.00005 -0.00002 -0.00005
H3 0.00005 0.00006 0.00002
H4 -0.00002 -0.00005 0.00003
H5 -0.00005 0.00000 -0.00001
H6 0.00006 -0.00002 0.00002
H7 -0.03004 0.00002 0.00462
H8 -0.04959 0.00000 0.00053
H9 -0.00056 -0.00001 -0.00024
H10 0.00052 0.00001 0.00038
H11 -0.00011 -0.00002 0.00042
H12 0.00119 -0.00007 0.00018
H13 -0.01339 -0.00002 -0.00009
H14 -0.01366 -0.00003 -0.00014
H15 -0.00291 -0.00002 0.00017
H16 0.00207 0.00001 0.00025
H17 -0.00004 0.00001 -0.00004
H18 0.00002 -0.00002 0.00000
H19 -0.00015 0.00009 0.00002
H20 0.00013 -0.00008 -0.00001
H21 -0.00008 -0.00002 -0.00013
H22 0.00010 0.00015 -0.00031
H23 -0.00006 0.00002 0.00006
H24 0.00005 -0.00001 -0.00010
H25 0.00035 0.00003 -0.00002
H26 -0.00221 -0.00008 0.00116
H27 0.00007 0.00003 0.00014
H28 -0.00008 -0.00009 0.00035
H29 -0.00004 0.00002 0.00003
H30 -0.00002 -0.00004 0.00001
Ti1 0.00190 -0.00005 -0.00474
Ti2 -0.01293 -0.00001 -0.00437
Ti3 0.11549 0.00021 0.00228
Y1 -0.00134 0.00000 -0.00029
Y2 0.00541 -0.00002 -0.00033
Pb1 -0.00020 -0.00003 0.00026
Pb2 0.00010 0.00003 0.00005
Pb3 -0.00008 0.00000 -0.00010

Ti3 moved by 0.00001 0.01500 -0.00005; energy -51465.067801
H1 0.00001 0.00002 -0.00005
H2 0.00005 -0.00002 -0.00005
H3 0.00005 0.00006 0.00002
H4 -0.00002 -0.00005 0.00003
H5 -0.00005 0.00000 -0.00001
H6 0.00006 -0.00002 0.00002
H7 0.00009 0.01378 -0.00014
H8 0.00001 0.00912 0.00009
H9 0.00000 0.00092 -0.00015
H10 0.00001 0.00044 -0.00014
H11 0.00001 -0.00003 -0.00008
H12 -0.00004 0.00021 -0.00010
H13 0.00000 0.03602 -0.00124
H14 0.00007 0.03941 0.00103
H15 -0.00002 -0.00300 -0.00006
H16 -0.00003 0.00263 -0.00007
H17 -0.00004 0.00001 -0.00004
H18 0.00002 -0.00002 0.00000
H19 -0.00015 0.00009 0.00002
H20 0.00013 -0.00008 -0.00001
H21 -0.00001 0.00007 -0.00012
H22 0.00012 0.00015 -0.00031
H23 -0.00006 0.00002 0.00006
H24 0.00005 -0.00001 -0.00009
H25 0.00000 0.00016 -0.00010
H26 -0.00008 0.00284 -0.00008
H27 0.00007 0.00012 0.00010
H28 -0.00008 -0.00009 0.00034
H29 -0.00003 0.00002 0.00005
H30 -0.00002 -0.00004 0.00001
Ti1 -0.00005 0.00848 0.00032
Ti2 0.00001 0.02166 -0.00021
Ti3 0.00001 -0.12619 0.00043
Y1 0.00000 -0.00057 0.00027
Y2 -0.00002 -0.00596 0.00013
Pb1 -0.00003 0.00017 0.00008
Pb2 0.00004 0.00007 -0.00005
Pb3 -0.00006 -0.00041 0.00007

Ti3 moved by -0.00001 -0.01500 0.00005; energy -51465.067785
H1 0.00001 0.00002 -0.00005
H2 0.00005 -0.00002 -0.00005
H3 0.00005 0.00006 0.00002
H4 -0.00002 -0.00005 0.00003
H5 -0.00005 0.00000 -0.00001
H6 0.00006 -0.00002 0.00002
H7 0.00006 -0.01380 -0.00008
H8 -0.00001 -0.00912 0.00020
H9 0.00000 -0.00094 -0.00009
H10 0.00001 -0.00043 -0.00010
H11 0.00001 0.00001 -0.00003
H12 -0.00003 -0.00034 -0.00012
H13 0.00000 -0.03603 -0.00099
H14 0.00009 -0.03944 0.00128
H15 -0.00003 0.00301 -0.00002
H16 -0.00003 -0.00262 0.00002
H17 -0.00004 0.00001 -0.00004
H18 0.00002 -0.00002 0.00000
H19 -0.00015 0.00009 0.00002
H20 0.00013 -0.00008 -0.00001
H21 -0.00001 -0.00012 -0.00012
H22 0.00012 0.00015 -0.00032
H23 -0.00006 0.00002 0.00006
H24 0.00005 -0.00001 -0.00008
H25 0.00001 -0.00010 -0.00014
H26 -0.00006 -0.00300 -0.00005
H27 0.00007 -0.00006 0.00009
H28 -0.00008 -0.00009 0.00034
H29 -0.00003 0.00002 0.00005
H30 -0.00002 -0.00005 0.00001
Ti1 -0.00009 -0.00849 0.00039
Ti2 0.00001 -0.02185 -0.00037
Ti3 0.00009 0.12658 -0.00022
Y1 -0.00002 0.00055 0.00033
Y2 -0.00002 0.00599 -0.00013
Pb1 -0.00003 -0.00023 0.00010
Pb2 0.00004 -0.00001 -0.00004
Pb3 -0.00006 0.00040 0.00006

Ti3 moved by 0.00017 0.00050 0.01499; energy -51465.067363
H1 0.00001 0.00002 -0.00005
H2 0.00005 -0.00002 -0.00005
H3 0.00005 0.00006 0.00002
H4 -0.00002 -0.00005 0.00003
H5 -0.00005 0.00000 -0.00001
H6 0.00006 -0.00002 0.00002
H7 -0.00292 0.00048 0.02566
H8 -0.00079 0.00039 0.03215
H9 -0.00020 0.00003 0.00520
H10 -0.00004 0.00003 0.00205
H11 -0.00012 0.00000 0.00125
H12 -0.00018 -0.00002 0.00063
H13 -0.00025 0.00105 0.02893
H14 -0.00066 0.00134 0.02796
H15 -0.00026 -0.00009 0.00505
H16 -0.00051 0.00010 0.00483
H17 -0.00004 0.00001 -0.00004
H18 0.00002 -0.00002 0.00000
H19 -0.00015 0.00009 0.00002
H20 0.00013 -0.00008 -0.00001
H21 0.00009 -0.00001 -0.00023
H22 0.00012 0.00017 -0.00032
H23 -0.00006 0.00002 0.00006
H24 0.00006 0.00000 -0.00009
H25 -0.00003 0.00004 0.00003
H26 -0.00158 0.00001 0.00357
H27 -0.00003 0.00005 -0.00002
H28 -0.00008 -0.00010 0.00036
H29 -0.00004 0.00002 0.00010
H30 -0.00002 -0.00004 0.00001
Ti1 0.01013 0.00035 0.03031
Ti2 0.00223 0.00072 0.03555
Ti3 -0.00246 -0.00427 -0.19212
Y1 0.00014 -0.00008 -0.00150
Y2 -0.00032 -0.00019 -0.01050
Pb1 -0.00226 -0.00001 0.00196
Pb2 -0.00013 0.00003 0.00047
Pb3 0.00011 -0.00002 -0.00134

Ti3 moved by -0.00017 -0.00050 -0.01499; energy -51465.067226
H1 0.00001 0.00002 -0.00005
H2 0.00005 -0.00002 -0.00005
H3 0.00005 0.00006 0.00002
H4 -0.00002 -0.00005 0.00003
H5 -0.00005 0.00000 -0.00001
H6 0.00006 -0.00002 0.00002
H7 0.00292 -0.00050 -0.02460
H8 0.00077 -0.00038 -0.03282
H9 0.00019 -0.00006 -0.00528
H10 0.00007 -0.00002 -0.00229
H11 0.00013 -0.00002 -0.00150
H12 0.00011 -0.00011 -0.00086
H13 0.00019 -0.00123 -0.02945
H14 0.00090 -0.00120 -0.02763
H15 0.00018 0.00010 -0.00504
H16 0.00043 -0.00009 -0.00492
H17 -0.00004 0.00001 -0.00004
H18 0.00002 -0.00002 0.00000
H19 -0.00015 0.00009 0.00002
H20 0.00013 -0.00008 -0.00001
H21 -0.00010 -0.00005 -0.00001
H22 0.00012 0.00012 -0.00030
H23 -0.00006 0.00002 0.00006
H24 0.00005 -0.00002 -0.00009
H25 0.00004 0.00002 -0.00028
H26 0.00159 -0.00017 -0.00345
H27 0.00016 0.00001 0.00020
H28 -0.00008 -0.00008 0.00033
H29 -0.00002 0.00002 -0.00001
H30 -0.00002 -0.00005 0.00001
Ti1 -0.01041 -0.00038 -0.02958
Ti2 -0.00217 -0.00092 -0.03645
Ti3 0.00272 0.00468 0.19220
Y1 -0.00015 0.00006 0.00219
Y2 0.00032 0.00024 0.01067
Pb1 0.00211 -0.00004 -0.00193
Pb2 0.00021 0.00003 -0.00054
Pb3 -0.00023 0.00001 0.00141

Y1 moved by 0.01500 0.00000 0.00002; energy -51465.067980
H1 0.00001 0.00002 -0.00005
H2 0.00005 -0.00002 -0.00005
H3 0.00005 0.00006 0.00002
H4 -0.00002 -0.00005 0.00003
H5 -0.00005 0.00000 -0.00001
H6 0.00006 -0.00002 0.00002
H7 0.00014 -0.00001 0.00000
H8 -0.00040 0.00000 0.00008
H9 -0.00160 -0.00001 0.00002
H10 0.01406 -0.00001 0.00049
H11 0.01371 0.00000 0.00001
H12 0.00271 -0.00025 -0.00005
H13 -0.00022 0.00000 -0.00001
H14 0.00025 -0.00002 -0.00008
H15 0.00008 0.00001 0.00008
H16 -0.00041 0.00001 0.00002
H17 -0.00004 0.00001 -0.00004
H18 0.00002 -0.00002 0.00000
H19 -0.00015 0.00009 0.00002
H20 0.00013 -0.00008 -0.00001
H21 0.00539 0.00012 0.00502
H22 0.00020 0.00014 -0.00031
H23 -0.00006 0.00002 0.00006
H24 0.00005 -0.00001 -0.00009
H25 0.04982 0.00001 -0.00109
H26 0.00006 -0.00008 0.00001
H27 0.00532 -0.00011 -0.00504
H28 -0.00005 -0.00009 0.00032
H29 -0.00003 0.00002 0.00005
H30 -0.00002 -0.00004 0.00001
Ti1 -0.00186 0.00000 0.00012
Ti2 0.00188 -0.00010 -0.00027
Ti3 0.00157 0.00021 0.00022
Y1 -0.09833 0.00022 0.00050
Y2 0.00777 0.00001 -0.00002
Pb1 -0.00005 -0.00003 0.00001
Pb2 0.00003 0.00003 -0.00003
Pb3 -0.00006 -0.00001 0.00006

Y1 moved by -0.01500 0.00000 -0.00002; energy -51465.068030
H1 0.00001 0.00002 -0.00005
H2 0.00005 -0.00002 -0.00005
H3 0.00005 0.00006 0.00002
H4 -0.00002 -0.00005 0.00003
H5 -0.00005 0.00000 -0.00001
H6 0.00006 -0.00002 0.00002
H7 -0.00005 -0.00001 0.00001
H8 0.00042 -0.00001 -0.00005
H9 0.00161 -0.00001 -0.00031
H10 -0.01405 0.00003 0.00015
H11 -0.01369 -0.00003 -0.00054
H12 -0.00280 0.00008 -0.00024
H13 0.00021 0.00000 0.00006
H14 -0.00003 -0.00002 -0.00001
H15 -0.00012 0.00000 -0.00013
H16 0.00034 0.00000 -0.00010
H17 -0.00004 0.00001 -0.00004
H18 0.00002 -0.00002 0.00000
H19 -0.00015 0.00009 0.00002
H20 0.00013 -0.00008 -0.00001
H21 -0.00528 -0.00018 -0.00526
H22 0.00004 0.00016 -0.00030
H23 -0.00006 0.00002 0.00006
H24 0.00005 -0.00001 -0.00009
H25 -0.04982 0.00005 -0.00140
H26 -0.00010 -0.00008 -0.00006
H27 -0.00531 0.00018 0.00522
H28 -0.00012 -0.00009 0.00037
H29 -0.00003 0.00002 0.00005
H30 -0.00002 -0.00004 0.00001
Ti1 0.00153 -0.00001 -0.00019
Ti2 -0.00192 -0.00007 0.00045
Ti3 -0.00128 0.00020 -0.00003
Y1 0.09833 -0.00018 0.00148
Y2 -0.00785 0.00003 0.00076
Pb1 -0.00003 -0.00003 0.00012
Pb2 0.00004 0.00003 -0.00001
Pb3 -0.00007 -0.00001 0.00004

Y1 moved by 0.00001 0.01500 -0.00005; energy -51465.068281
H1 0.00001 0.00002 -0.00005
H2 0.00005 -0.00002 -0.00005
H3 0.00005 0.00006 0.00002
H4 -0.00002 -0.00005 0.00003
H5 -0.00005 0.00000 -0.00001
H6 0.00006 -0.00002 0.00002
H7 0.00005 -0.00002 0.00000
H8 0.00001 -0.00021 0.00005
H9 -0.00002 -0.00153 -0.00006
H10 0.00001 0.01022 -0.00016
H11 -0.00002 0.01575 0.00034
H12 -0.00024 0.01523 -0.00004
H13 -0.00001 -0.00016 0.00003
H14 0.00011 0.00011 -0.00005
H15 -0.00004 -0.00088 -0.00001
H16 -0.00004 -0.00042 -0.00003
H17 -0.00004 0.00001 -0.00004
H18 0.00002 -0.00002 0.00000
H19 -0.00015 0.00009 0.00003
H20 0.00013 -0.00007 -0.00002
H21 0.00022 -0.00080 0.00006
H22 0.00013 -0.00009 -0.00042
H23 -0.00006 0.00002 0.00006
H24 0.00005 -0.00001 -0.00009
H25 0.00003 0.01680 0.00000
H26 -0.00002 -0.00006 -0.00002
H27 -0.00013 -0.00078 0.00017
H28 -0.00010 0.00007 0.00012
H29 -0.00003 0.00002 0.00005
H30 -0.00002 -0.00005 0.00001
Ti1 -0.00016 -0.00020 0.00000
Ti2 0.00003 0.00165 -0.00008
Ti3 0.00010 -0.00035 0.00006
Y1 0.00016 -0.06153 -0.00012
Y2 -0.00001 0.00728 0.00011
Pb1 -0.00004 -0.00006 0.00006
Pb2 0.00004 0.00001 -0.00002
Pb3 -0.00006 0.00001 0.00005

Y1 moved by -0.00001 -0.01500 0.00005; energy -51465.068285
H1 0.00001 0.00002 -0.00005
H2 0.00005 -0.00002 -0.00005
H3 0.00005 0.00006 0.00002
H4 -0.00002 -0.00005 0.00003
H5 -0.00005 0.00000 -0.00001
H6 0.00005 -0.00001 0.00002
H7 0.00004 -0.00001 0.00000
H8 0.00003 0.00021 0.00000
H9 -0.00001 0.00150 -0.00010
H10 0.00001 -0.01021 -0.00024
H11 0.00003 -0.01578 0.00066
H12 0.00016 -0.01537 0.00002
H13 0.00000 0.00015 0.00003
H14 0.00011 -0.00015 -0.00005
H15 -0.00002 0.00090 0.00002
H16 -0.00004 0.00044 -0.00005
H17 -0.00004 0.00001 -0.00004
H18 0.00002 -0.00002 0.00000
H19 -0.00015 0.00009 0.00002
H20 0.00014 -0.00008 0.00000
H21 -0.00021 0.00074 -0.00048
H22 0.00010 0.00037 -0.00019
H23 -0.00005 0.00002 0.00006
H24 0.00005 -0.00001 -0.00009
H25 -0.00003 -0.01673 0.00024
H26 -0.00002 -0.00011 -0.00003
H27 0.00025 0.00083 -0.00017
H28 -0.00007 -0.00024 0.00057
H29 -0.00003 0.00002 0.00005
H30 -0.00002 -0.00004 0.00001
Ti1 -0.00010 0.00019 0.00001
Ti2 -0.00011 -0.00185 0.00005
Ti3 0.00012 0.00079 0.00015
Y1 -0.00016 0.06156 -0.00071
Y2 -0.00002 -0.00724 0.00019
Pb1 -0.00004 0.00000 0.00005
Pb2 0.00004 0.00006 -0.00003
Pb3 -0.00006 -0.00002 0.00005

Y1 moved by 0.00017 0.00050 0.01499; energy -51465.067394
H1 0.00000 0.00004 -0.00007
H2 0.00004 0.00000 -0.00007
H3 0.00008 0.00002 0.00004
H4 -0.00006 -0.00002 0.00005
H5 -0.00004 -0.00002 -0.00003
H6 0.00009 -0.00005 0.00004
H7 -0.00010 -0.00001 0.00000
H8 -0.00005 -0.00001 -0.00077
H9 0.00000 -0.00009 -0.00861
H10 0.00010 0.00041 0.02603
H11 0.00009 0.00031 0.02636
H12 0.00024 0.00046 0.02679
H13 -0.00014 -0.00001 -0.00071
H14 0.00000 -0.00001 0.00013
H15 0.00000 -0.00004 -0.00465
H16 0.00006 -0.00002 -0.00535
H17 -0.00003 0.00000 -0.00006
H18 0.00003 -0.00004 -0.00002
H19 -0.00019 0.00014 0.00005
H20 0.00014 -0.00008 -0.00004
H21 0.00824 0.00010 0.00845
H22 0.00016 -0.00013 0.00054
H23 -0.00009 0.00006 0.00008
H24 0.00001 0.00003 -0.00002
H25 0.00067 0.00100 0.06340
H26 -0.00017 -0.00008 -0.00010
H27 -0.00806 0.00007 0.00855
H28 -0.00007 -0.00009 0.00020
H29 -0.00003 0.00002 -0.00012
H30 0.00002 -0.00008 0.00004
Ti1 0.00016 -0.00001 -0.00061
Ti2 0.00021 0.00003 0.00906
Ti3 0.00062 0.00016 -0.00167
Y1 -0.00134 -0.00236 -0.18774
Y2 -0.00060 0.00036 0.04050
Pb1 0.00004 -0.00003 0.00018
Pb2 0.00004 0.00002 0.00029
Pb3 -0.00007 -0.00001 -0.00014

Y1 moved by -0.00017 -0.00050 -0.01499; energy -51465.067261
H1 0.00003 0.00000 -0.00003
H2 0.00007 -0.00004 -0.00003
H3 0.00002 0.00009 0.00000
H4 0.00001 -0.00009 0.00001
H5 -0.00006 0.00002 0.00002
H6 0.00002 0.00002 -0.00001
H7 0.00019 -0.00001 -0.00002
H8 0.00011 0.00001 0.00084
H9 -0.00002 0.00007 0.00831
H10 -0.00004 -0.00039 -0.02478
H11 -0.00008 -0.00024 -0.02515
H12 -0.00027 -0.00060 -0.02703
H13 0.00014 0.00000 0.00075
H14 0.00023 -0.00003 -0.00021
H15 -0.00007 0.00005 0.00477
H16 -0.00012 0.00003 0.00544
H17 -0.00005 0.00002 -0.00001
H18 0.00000 0.00000 0.00002
H19 -0.00012 0.00004 -0.00001
H20 0.00013 -0.00007 0.00003
H21 -0.00826 -0.00019 -0.00928
H22 0.00007 0.00044 -0.00120
H23 -0.00002 -0.00001 0.00004
H24 0.00009 -0.00005 -0.00015
H25 -0.00073 -0.00094 -0.06456
H26 0.00013 -0.00009 0.00004
H27 0.00819 -0.00004 -0.00894
H28 -0.00009 -0.00011 0.00051
H29 -0.00004 0.00002 0.00022
H30 -0.00006 -0.00001 -0.00002
Ti1 -0.00044 0.00000 0.00055
Ti2 -0.00030 -0.00021 -0.00914
Ti3 -0.00046 0.00026 0.00203
Y1 0.00133 0.00231 0.18790
Y2 0.00063 -0.00030 -0.04080
Pb1 -0.00012 -0.00002 -0.00005
Pb2 0.00003 0.00004 -0.00032
Pb3 -0.00006 -0.00001 0.00023

Y2 moved by 0.01500 0.00000 0.00002; energy -51465.067880
H1 0.00001 0.00002 -0.00005
H2 0.00005 -0.00002 -0.00005
H3 0.00005 0.00006 0.00002
H4 -0.00002 -0.00005 0.00003
H5 -0.00005 0.00000 -0.00001
H6 0.00006 -0.00002 0.00002
H7 0.00049 -0.00001 0.00006
H8 0.00124 0.00000 -0.00019
H9 0.00870 -0.00016 -0.00035
H10 0.01435 0.00003 0.00039
H11 0.03689 -0.00002 -0.00056
H12 -0.00210 -0.00007 0.00017
H13 0.00049 -0.00001 0.00005
H14 0.00064 -0.00002 -0.00007
H15 0.02210 -0.00003 0.00034
H16 0.00917 0.00002 -0.00034
H17 -0.00004 0.00001 -0.00004
H18 0.00002 -0.00002 0.00000
H19 -0.00015 0.00009 0.00002
H20 0.00013 -0.00008 -0.00001
H21 -0.00003 -0.00002 -0.00002
H22 0.00012 0.00015 -0.00031
H23 -0.00006 0.00002 0.00006
H24 0.00005 -0.00001 -0.00009
H25 0.00021 0.00003 -0.00006
H26 0.00037 -0.00008 -0.00012
H27 0.00016 0.00003 0.00007
H28 -0.00008 -0.00009 0.00034
H29 -0.00003 0.00002 0.00005
H30 -0.00002 -0.00004 0.00001
Ti1 -0.00212 -0.00001 -0.00035
Ti2 0.01548 -0.00005 0.00104
Ti3 -0.00534 0.00021 -0.00014
Y1 0.00780 -0.00001 -0.00036
Y2 -0.10847 0.00015 0.00018
Pb1 -0.00001 -0.00003 0.00023
Pb2 0.00004 0.00003 -0.00003
Pb3 -0.00008 -0.00001 0.00005

Y2 moved by -0.01500 0.00000 -0.00002; energy -51465.067981
H1 0.00001 0.00002 -0.00005
H2 0.00005 -0.00002 -0.00005
H3 0.00005 0.00006 0.00002
H4 -0.00002 -0.00005 0.00003
H5 -0.00005 0.00000 -0.00001
H6 0.00006 -0.00002 0.00002
H7 -0.00039 -0.00001 -0.00006
H8 -0.00117 0.00000 0.00021
H9 -0.00874 0.00013 0.00050
H10 -0.01432 -0.00002 -0.00048
H11 -0.03687 0.00000 -0.00179
H12 0.00206 -0.00006 -0.00044
H13 -0.00049 0.00000 0.00003
H14 -0.00041 -0.00002 0.00001
H15 -0.02222 0.00004 0.00131
H16 -0.00921 -0.00001 0.00002
H17 -0.00004 0.00001 -0.00004
H18 0.00002 -0.00002 0.00000
H19 -0.00015 0.00009 0.00002
H20 0.00013 -0.00008 -0.00001
H21 0.00000 -0.00003 -0.00021
H22 0.00011 0.00014 -0.00031
H23 -0.00006 0.00002 0.00006
H24 0.00005 -0.00001 -0.00009
H25 -0.00019 0.00003 -0.00021
H26 -0.00040 -0.00008 0.00006
H27 -0.00002 0.00003 0.00012
H28 -0.00008 -0.00009 0.00034
H29 -0.00003 0.00002 0.00004
H30 -0.00002 -0.00005 0.00001
Ti1 0.00179 0.00000 0.00037
Ti2 -0.01556 -0.00012 -0.00081
Ti3 0.00547 0.00020 0.00040
Y1 -0.00782 -0.00001 0.00092
Y2 0.10856 -0.00011 0.00009
Pb1 -0.00007 -0.00003 -0.00009
Pb2 0.00004 0.00004 -0.00002
Pb3 -0.00005 -0.00001 0.00004

Y2 moved by 0.00001 0.01500 -0.00005; energy -51465.067976
H1 0.00001 0.00002 -0.00005
H2 0.00005 -0.00002 -0.00005
H3 0.00005 0.00006 0.00002
H4 -0.00002 -0.00005 0.00003
H5 -0.00005 0.00000 -0.00001
H6 0.00006 -0.00002 0.00002
H7 0.00004 -0.00003 0.00001
H8 0.00002 -0.00020 0.00006
H9 -0.00018 0.00508 0.00001
H10 0.00002 0.03981 -0.00127
H11 0.00002 0.01386 -0.00007
H12 -0.00003 0.00009 -0.00011
H13 -0.00002 0.00035 -0.00001
H14 0.00011 0.00069 -0.00005
H15 -0.00003 0.00684 -0.00019
H16 -0.00006 0.01868 0.00058
H17 -0.00004 0.00001 -0.00004
H18 0.00002 -0.00002 0.00000
H19 -0.00015 0.00009 0.00002
H20 0.00013 -0.00008 -0.00001
H21 0.00001 -0.00045 -0.00011
H22 0.00012 0.00012 -0.00032
H23 -0.00006 0.00002 0.00006
H24 0.00005 -0.00001 -0.00009
H25 0.00000 -0.00105 -0.00013
H26 -0.00002 -0.00010 -0.00003
H27 0.00005 -0.00039 0.00010
H28 -0.00008 -0.00008 0.00032
H29 -0.00003 0.00001 0.00005
H30 -0.00002 -0.00004 0.00001
Ti1 -0.00015 -0.00120 0.00002
Ti2 0.00005 0.01929 0.00012
Ti3 0.00011 -0.00577 0.00008
Y1 -0.00003 0.00725 0.00019
Y2 0.00013 -0.10263 0.00070
Pb1 -0.00004 -0.00012 0.00006
Pb2 0.00004 -0.00006 -0.00002
Pb3 -0.00006 0.00007 0.00005

Y2 moved by -0.00001 -0.01500 0.00005; energy -51465.067975
H1 0.00001 0.00002 -0.00005
H2 0.00005 -0.00002 -0.00005
H3 0.00005 0.00006 0.00002
H4 -0.00002 -0.00005 0.00003
H5 -0.00005 0.00000 -0.00001
H6 0.00006 -0.00002 0.00002
H7 0.00005 0.00001 0.00002
H8 0.00005 0.00020 0.00003
H9 0.00012 -0.00511 0.00003
H10 0.00001 -0.03981 -0.00114
H11 -0.00001 -0.01388 0.00008
H12 -0.00002 -0.00022 -0.00007
H13 0.00000 -0.00035 -0.00002
H14 0.00013 -0.00073 -0.00005
H15 -0.00007 -0.00684 -0.00016
H16 0.00000 -0.01866 0.00069
H17 -0.00004 0.00001 -0.00004
H18 0.00002 -0.00002 0.00000
H19 -0.00015 0.00009 0.00002
H20 0.00013 -0.00008 -0.00001
H21 -0.00002 0.00040 -0.00011
H22 0.00011 0.00017 -0.00030
H23 -0.00006 0.00002 0.00006
H24 0.00005 -0.00001 -0.00009
H25 0.00001 0.00112 -0.00012
H26 0.00000 -0.00007 -0.00004
H27 0.00008 0.00045 0.00010
H28 -0.00008 -0.00010 0.00036
H29 -0.00003 0.00002 0.00005
H30 -0.00002 -0.00004 0.00001
Ti1 -0.00019 0.00119 0.00001
Ti2 -0.00007 -0.01946 0.00043
Ti3 0.00004 0.00619 0.00006
Y1 -0.00001 -0.00726 0.00027
Y2 -0.00006 0.10269 -0.00013
Pb1 -0.00004 0.00006 0.00006
Pb2 0.00004 0.00013 -0.00002
Pb3 -0.00006 -0.00008 0.00005

Y2 moved by 0.00017 0.00050 0.01499; energy -51465.067494
H1 0.00001 0.00002 -0.00006
H2 0.00005 -0.00002 -0.00005
H3 0.00006 0.00005 0.00003
H4 -0.00003 -0.00004 0.00003
H5 -0.00005 0.00000 -0.00001
H6 0.00006 -0.00002 0.00002
H7 -0.00012 -0.00001 -0.00067
H8 -0.00019 -0.00001 0.00157
H9 -0.00005 0.00021 0.02333
H10 0.00022 0.00124 0.03144
H11 0.00041 0.00051 0.02909
H12 0.00034 -0.00008 -0.01004
H13 -0.00059 -0.00001 0.00180
H14 0.00065 -0.00003 -0.00035
H15 -0.00039 0.00034 0.02877
H16 -0.00028 0.00069 0.02610
H17 -0.00004 0.00001 -0.00004
H18 0.00002 -0.00002 -0.00001
H19 -0.00016 0.00010 0.00003
H20 0.00013 -0.00008 -0.00003
H21 -0.00002 -0.00008 0.00000
H22 0.00012 0.00000 -0.00026
H23 -0.00006 0.00003 0.00007
H24 0.00004 0.00000 -0.00008
H25 0.00008 -0.00003 -0.00268
H26 0.00031 -0.00008 0.00046
H27 0.00007 0.00000 0.00022
H28 -0.00010 -0.00003 0.00027
H29 -0.00003 0.00002 0.00001
H30 -0.00001 -0.00005 0.00002
Ti1 -0.00237 -0.00005 0.00124
Ti2 0.00311 0.00059 0.03583
Ti3 0.00020 0.00010 -0.01053
Y1 -0.00040 0.00031 0.04035
Y2 -0.00084 -0.00356 -0.19620
Pb1 -0.00009 -0.00002 0.00033
Pb2 0.00005 0.00003 0.00006
Pb3 -0.00008 -0.00001 -0.00008

Y2 moved by -0.00017 -0.00050 -0.01499; energy -51465.067050
H1 0.00002 0.00002 -0.00005
H2 0.00005 -0.00002 -0.00004
H3 0.00004 0.00006 0.00002
H4 -0.00001 -0.00006 0.00002
H5 -0.00005 0.00001 0.00000
H6 0.00005 -0.00001 0.00001
H7 0.00023 -0.00001 0.00066
H8 0.00026 0.00000 -0.00134
H9 0.00003 -0.00022 -0.02321
H10 -0.00018 -0.00138 -0.03229
H11 -0.00046 -0.00054 -0.03013
H12 -0.00037 -0.00006 0.01030
H13 0.00060 0.00000 -0.00155
H14 -0.00039 -0.00001 0.00025
H15 0.00032 -0.00033 -0.02737
H16 0.00022 -0.00057 -0.02481
H17 -0.00004 0.00001 -0.00003
H18 0.00002 -0.00002 0.00000
H19 -0.00014 0.00008 0.00001
H20 0.00013 -0.00007 0.00001
H21 -0.00001 0.00003 -0.00024
H22 0.00011 0.00030 -0.00037
H23 -0.00005 0.00001 0.00006
H24 0.00006 -0.00002 -0.00010
H25 -0.00006 0.00010 0.00244
H26 -0.00032 -0.00008 -0.00053
H27 0.00008 0.00007 -0.00003
H28 -0.00006 -0.00016 0.00042
H29 -0.00003 0.00002 0.00008
H30 -0.00003 -0.00004 0.00001
Ti1 0.00200 0.00004 -0.00103
Ti2 -0.00313 -0.00074 -0.03630
Ti3 -0.00014 0.00030 0.01066
Y1 0.00033 -0.00034 -0.04094
Y2 0.00097 0.00363 0.19552
Pb1 0.00001 -0.00004 -0.00019
Pb2 0.00003 0.00003 -0.00009
Pb3 -0.00004 0.00000 0.00017

Pb1 moved by 0.01500 0.00000 0.00002; energy -51465.068585
H1 0.00001 0.00002 -0.00005
H2 0.00005 -0.00002 -0.00005
H3 0.00005 0.00006 0.00002
H4 -0.00002 -0.00005 0.00003
H5 -0.00005 0.00000 -0.00001
H6 0.00006 -0.00001 0.00002
H7 0.00019 -0.00001 0.00043
H8 0.00009 0.00000 0.00000
H9 -0.00001 -0.00001 -0.00018
H10 0.00002 0.00001 -0.00013
H11 0.00000 -0.00001 -0.00013
H12 -0.00001 -0.00007 -0.00010
H13 0.00006 0.00000 0.00003
H14 0.00030 -0.00003 -0.00124
H15 -0.00001 0.00000 -0.00007
H16 -0.00002 0.00001 -0.00008
H17 -0.00004 0.00001 -0.00004
H18 0.00002 -0.00002 0.00000
H19 -0.00015 0.00009 0.00002
H20 0.00013 -0.00008 -0.00001
H21 -0.00001 -0.00003 -0.00011
H22 0.00012 0.00015 -0.00031
H23 -0.00005 0.00002 0.00006
H24 0.00002 -0.00002 -0.00005
H25 0.00001 0.00003 -0.00010
H26 0.00057 -0.00008 0.00329
H27 0.00007 0.00003 0.00010
H28 -0.00008 -0.00009 0.00034
H29 -0.00002 0.00002 0.00007
H30 -0.00002 -0.00004 0.00001
Ti1 0.00092 -0.00002 -0.00193
Ti2 -0.00026 -0.00009 -0.00040
Ti3 0.00027 0.00020 -0.00211
Y1 -0.00004 -0.00001 0.00034
Y2 0.00002 0.00002 -0.00003
Pb1 -0.00432 0.00000 0.00325
Pb2 0.00092 0.00005 0.00123
Pb3 0.00123 -0.00003 -0.00211

Pb1 moved by -0.01500 0.00000 -0.00002; energy -51465.068815
H1 0.00001 0.00002 -0.00005
H2 0.00005 -0.00002 -0.00005
H3 0.00005 0.00006 0.00002
H4 -0.00002 -0.00005 0.00003
H5 -0.00005 0.00000 -0.00001
H6 0.00006 -0.00002 0.00002
H7 -0.00011 -0.00002 -0.00041
H8 -0.00005 0.00000 0.00007
H9 -0.00001 -0.00001 0.00007
H10 0.00001 0.00001 -0.00001
H11 0.00001 -0.00001 0.00001
H12 -0.00003 -0.00006 -0.00007
H13 -0.00006 0.00000 0.00004
H14 -0.00004 -0.00001 0.00115
H15 -0.00006 0.00000 0.00012
H16 -0.00006 0.00001 0.00006
H17 -0.00004 0.00001 -0.00004
H18 0.00002 -0.00002 0.00000
H19 -0.00015 0.00009 0.00002
H20 0.00013 -0.00008 -0.00001
H21 0.00000 -0.00003 -0.00012
H22 0.00012 0.00015 -0.00031
H23 -0.00006 0.00002 0.00006
H24 0.00008 0.00000 -0.00012
H25 0.00000 0.00003 -0.00013
H26 -0.00067 -0.00009 -0.00330
H27 0.00006 0.00003 0.00009
H28 -0.00008 -0.00009 0.00035
H29 -0.00004 0.00001 0.00002
H30 -0.00002 -0.00005 0.00001
Ti1 -0.00125 0.00001 0.00190
Ti2 0.00024 -0.00009 0.00024
Ti3 -0.00011 0.00022 0.00226
Y1 -0.00002 -0.00001 0.00018
Y2 -0.00004 0.00002 0.00007
Pb1 0.00439 -0.00006 -0.00304
Pb2 -0.00088 0.00002 -0.00118
Pb3 -0.00139 0.00001 0.00204

Pb1 moved by 0.00001 0.01500 -0.00005; energy -51465.068621
H1 0.00001 0.00002 -0.00005
H2 0.00005 -0.00002 -0.00005
H3 0.00005 0.00006 0.00002
H4 -0.00002 -0.00005 0.00003
H5 -0.00005 0.00000 -0.00001
H6 0.00006 -0.00002 0.00002
H7 0.00006 0.00146 0.00000
H8 0.00002 -0.00002 0.00004
H9 -0.00001 0.00011 -0.00005
H10 0.00001 0.00004 -0.00007
H11 0.00001 0.00000 -0.00006
H12 -0.00002 -0.00005 -0.00008
H13 -0.00001 0.00006 0.00003
H14 0.00012 0.00004 -0.00003
H15 -0.00003 0.00020 0.00002
H16 -0.00004 0.00003 -0.00001
H17 -0.00004 0.00001 -0.00004
H18 0.00002 -0.00002 0.00000
H19 -0.00015 0.00009 0.00002
H20 0.00013 -0.00008 -0.00001
H21 -0.00001 -0.00002 -0.00012
H22 0.00012 0.00015 -0.00031
H23 -0.00006 0.00002 0.00006
H24 0.00005 -0.00002 -0.00010
H25 0.00001 0.00004 -0.00011
H26 -0.00008 0.00832 -0.00022
H27 0.00007 0.00004 0.00010
H28 -0.00008 -0.00009 0.00034
H29 -0.00003 0.00005 0.00005
H30 -0.00002 -0.00004 0.00001
Ti1 -0.00013 0.00430 -0.00037
Ti2 -0.00002 -0.00044 -0.00009
Ti3 0.00010 0.00041 0.00014
Y1 -0.00003 -0.00004 0.00025
Y2 -0.00002 -0.00007 0.00003
Pb1 -0.00002 -0.01634 0.00052
Pb2 0.00002 0.00146 0.00002
Pb3 -0.00002 0.00041 0.00008

Pb1 moved by -0.00001 -0.01500 0.00005; energy -51465.068620
H1 0.00001 0.00002 -0.00005
H2 0.00005 -0.00002 -0.00005
H3 0.00005 0.00006 0.00002
H4 -0.00002 -0.00005 0.00003
H5 -0.00005 0.00000 -0.00001
H6 0.00006 -0.00002 0.00002
H7 0.00005 -0.00148 0.00000
H8 0.00002 0.00002 0.00004
H9 -0.00001 -0.00013 -0.00005
H10 0.00001 -0.00003 -0.00007
H11 0.00000 -0.00002 -0.00006
H12 -0.00002 -0.00008 -0.00009
H13 0.00000 -0.00007 0.00003
H14 0.00012 -0.00007 -0.00004
H15 -0.00003 -0.00019 0.00003
H16 -0.00004 -0.00002 -0.00001
H17 -0.00004 0.00001 -0.00004
H18 0.00002 -0.00002 0.00000
H19 -0.00015 0.00009 0.00002
H20 0.00013 -0.00008 -0.00001
H21 -0.00001 -0.00003 -0.00012
H22 0.00012 0.00015 -0.00031
H23 -0.00006 0.00002 0.00006
H24 0.00005 0.00000 -0.00007
H25 0.00001 0.00003 -0.00012
H26 -0.00006 -0.00849 -0.00016
H27 0.00007 0.00003 0.00009
H28 -0.00008 -0.00009 0.00034
H29 -0.00003 -0.00002 0.00004
H30 -0.00002 -0.00005 0.00001
Ti1 -0.00012 -0.00431 -0.00028
Ti2 -0.00001 0.00026 -0.00011
Ti3 0.00009 0.00001 0.00014
Y1 -0.00003 0.00002 0.00026
Y2 -0.00001 0.00011 0.00001
Pb1 -0.00006 0.01628 0.00039
Pb2 0.00003 -0.00139 -0.00002
Pb3 -0.00004 -0.00043 0.00009

Pb1 moved by 0.00017 0.00050 0.01499; energy -51465.068255
H1 0.00001 0.00002 -0.00005
H2 0.00005 -0.00002 -0.00005
H3 0.00005 0.00006 0.00002
H4 -0.00002 -0.00005 0.00003
H5 -0.00005 0.00000 -0.00001
H6 0.00006 -0.00002 0.00002
H7 -0.00068 0.00004 0.00310
H8 -0.00004 0.00000 0.00009
H9 -0.00005 -0.00001 -0.00005
H10 0.00003 0.00001 -0.00012
H11 -0.00001 -0.00001 -0.00011
H12 0.00003 -0.00007 -0.00010
H13 0.00019 0.00000 -0.00022
H14 0.00002 -0.00002 -0.00102
H15 -0.00013 0.00001 0.00000
H16 -0.00007 0.00001 -0.00011
H17 -0.00004 0.00001 -0.00003
H18 0.00002 -0.00002 0.00000
H19 -0.00015 0.00009 0.00002
H20 0.00013 -0.00008 -0.00001
H21 -0.00001 -0.00003 -0.00011
H22 0.00012 0.00015 -0.00031
H23 -0.00006 0.00002 0.00006
H24 0.00007 -0.00003 -0.00029
H25 0.00002 0.00003 -0.00015
H26 0.00255 0.00016 0.00876
H27 0.00007 0.00003 0.00010
H28 -0.00008 -0.00009 0.00035
H29 -0.00011 0.00005 0.00019
H30 -0.00002 -0.00004 0.00001
Ti1 -0.00535 0.00018 0.02553
Ti2 0.00060 -0.00008 -0.00040
Ti3 -0.00009 0.00021 0.00207
Y1 -0.00008 -0.00001 0.00037
Y2 0.00014 0.00002 0.00027
Pb1 0.00303 -0.00063 -0.04558
Pb2 -0.00028 0.00008 0.00005
Pb3 0.00015 0.00004 0.00767

Pb1 moved by -0.00017 -0.00050 -0.01499; energy -51465.068530
H1 0.00001 0.00002 -0.00005
H2 0.00005 -0.00002 -0.00005
H3 0.00005 0.00006 0.00002
H4 -0.00002 -0.00005 0.00003
H5 -0.00005 0.00000 -0.00001
H6 0.00006 -0.00002 0.00002
H7 0.00077 -0.00006 -0.00314
H8 0.00008 0.00000 -0.00002
H9 0.00004 -0.00001 -0.00005
H10 0.00000 0.00001 -0.00002
H11 0.00002 -0.00001 -0.00001
H12 -0.00007 -0.00006 -0.00007
H13 -0.00021 0.00000 0.00028
H14 0.00023 -0.00002 0.00092
H15 0.00007 0.00000 0.00005
H16 0.00000 0.00001 0.00009
H17 -0.00004 0.00001 -0.00004
H18 0.00002 -0.00002 0.00000
H19 -0.00015 0.00009 0.00002
H20 0.00013 -0.00008 -0.00001
H21 0.00000 -0.00003 -0.00012
H22 0.00012 0.00015 -0.00031
H23 -0.00006 0.00002 0.00006
H24 0.00004 0.00001 0.00011
H25 0.00000 0.00003 -0.00008
H26 -0.00278 -0.00035 -0.00916
H27 0.00007 0.00003 0.00009
H28 -0.00008 -0.00009 0.00034
H29 0.00004 -0.00001 -0.00010
H30 -0.00002 -0.00005 0.00001
Ti1 0.00539 -0.00022 -0.02721
Ti2 -0.00062 -0.00009 0.00025
Ti3 0.00027 0.00021 -0.00178
Y1 0.00003 -0.00001 0.00014
Y2 -0.00017 0.00002 -0.00025
Pb1 -0.00329 0.00062 0.04745
Pb2 0.00035 -0.00002 -0.00012
Pb3 -0.00025 -0.00005 -0.00731

Pb2 moved by 0.01500 0.00000 0.00002; energy -51465.068702
H1 0.00001 0.00002 -0.00005
H2 0.00005 -0.00002 -0.00005
H3 0.00005 0.00006 0.00002
H4 -0.00002 -0.00005 0.00003
H5 -0.00005 0.00000 -0.00001
H6 0.00006 -0.00002 0.00002
H7 0.00015 -0.00001 0.00002
H8 0.00004 0.00000 0.00001
H9 -0.00001 -0.00001 -0.00006
H10 0.00001 0.00001 -0.00008
H11 0.00001 -0.00001 -0.00007
H12 -0.00001 -0.00006 -0.00009
H13 -0.00002 0.00000 0.00003
H14 0.00015 -0.00002 -0.00001
H15 -0.00003 0.00000 0.00002
H16 -0.00004 0.00001 -0.00002
H17 -0.00004 0.00001 -0.00003
H18 0.00002 -0.00002 0.00000
H19 -0.00015 0.00009 0.00002
H20 0.00013 -0.00008 -0.00001
H21 -0.00001 -0.00003 -0.00012
H22 0.00012 0.00015 -0.00031
H23 -0.00006 0.00002 0.00006
H24 0.00027 0.00000 -0.00004
H25 0.00001 0.00003 -0.00011
H26 0.00069 -0.00008 0.00014
H27 0.00007 0.00003 0.00010
H28 -0.00008 -0.00009 0.00034
H29 0.00003 0.00001 0.00003
H30 -0.00002 -0.00005 0.00001
Ti1 -0.00016 0.00000 0.00025
Ti2 -0.00003 -0.00009 -0.00008
Ti3 0.00004 0.00021 -0.00007
Y1 -0.00003 -0.00001 0.00026
Y2 -0.00001 0.00002 0.00003
Pb1 0.00086 -0.00004 -0.00028
Pb2 -0.00583 0.00009 -0.00046
Pb3 0.00385 -0.00006 0.00054

Pb2 moved by -0.01500 0.00000 -0.00002; energy -51465.068696
H1 0.00001 0.00002 -0.00005
H2 0.00005 -0.00002 -0.00005
H3 0.00005 0.00006 0.00002
H4 -0.00002 -0.00005 0.00003
H5 -0.00005 0.00000 -0.00001
H6 0.00006 -0.00002 0.00002
H7 -0.00007 -0.00001 -0.00004
H8 0.00001 0.00000 0.00006
H9 -0.00001 -0.00001 -0.00005
H10 0.00001 0.00001 -0.00006
H11 0.00000 -0.00001 -0.00006
H12 -0.00003 -0.00006 -0.00008
H13 0.00001 0.00000 0.00003
H14 0.00008 -0.00002 -0.00007
H15 -0.00003 0.00000 0.00003
H16 -0.00004 0.00001 0.00000
H17 -0.00004 0.00001 -0.00004
H18 0.00002 -0.00002 0.00000
H19 -0.00015 0.00009 0.00002
H20 0.00013 -0.00008 -0.00001
H21 -0.00001 -0.00003 -0.00012
H22 0.00012 0.00015 -0.00031
H23 -0.00006 0.00002 0.00006
H24 -0.00016 -0.00002 -0.00014
H25 0.00000 0.00003 -0.00011
H26 -0.00074 -0.00009 -0.00020
H27 0.00007 0.00003 0.00009
H28 -0.00008 -0.00009 0.00034
H29 -0.00011 0.00003 0.00006
H30 -0.00002 -0.00004 0.00002
Ti1 -0.00006 -0.00001 -0.00026
Ti2 0.00000 -0.00009 -0.00008
Ti3 0.00015 0.00021 0.00027
Y1 -0.00002 -0.00001 0.00025
Y2 -0.00002 0.00002 0.00001
Pb1 -0.00094 -0.00002 0.00037
Pb2 0.00570 -0.00002 0.00084
Pb3 -0.00381 0.00004 -0.00080

Pb2 moved by 0.00001 0.01500 -0.00005; energy -51465.068696
H1 0.00001 0.00002 -0.00005
H2 0.00005 -0.00002 -0.00005
H3 0.00005 0.00006 0.00002
H4 -0.00002 -0.00005 0.00003
H5 -0.00005 0.00000 -0.00001
H6 0.00006 -0.00002 0.00002
H7 0.00004 -0.00007 -0.00001
H8 0.00002 0.00000 0.00003
H9 -0.00001 0.00004 -0.00005
H10 0.00001 0.00002 -0.00007
H11 0.00001 -0.00001 -0.00006
H12 -0.00002 -0.00005 -0.00008
H13 0.00000 0.00002 0.00003
H14 0.00012 -0.00018 -0.00004
H15 -0.00003 0.00001 0.00002
H16 -0.00004 0.00005 -0.00001
H17 -0.00004 0.00002 -0.00004
H18 0.00002 -0.00002 0.00000
H19 -0.00015 0.00009 0.00002
H20 0.00013 -0.00008 -0.00001
H21 -0.00001 -0.00002 -0.00012
H22 0.00012 0.00015 -0.00031
H23 -0.00006 0.00002 0.00006
H24 0.00008 0.00017 -0.00012
H25 0.00001 0.00004 -0.00011
H26 -0.00003 -0.00009 -0.00002
H27 0.00007 0.00004 0.00009
H28 -0.00008 -0.00009 0.00034
H29 -0.00006 0.00014 0.00010
H30 -0.00002 -0.00005 0.00001
Ti1 -0.00013 0.00051 -0.00002
Ti2 -0.00002 -0.00018 -0.00007
Ti3 0.00010 0.00025 0.00010
Y1 -0.00003 -0.00003 0.00024
Y2 -0.00002 -0.00007 0.00002
Pb1 -0.00002 0.00140 0.00003
Pb2 0.00006 -0.00634 0.00016
Pb3 -0.00010 0.00433 -0.00011

Pb2 moved by -0.00001 -0.01500 0.00005; energy -51465.068695
H1 0.00001 0.00002 -0.00005
H2 0.00005 -0.00002 -0.00005
H3 0.00005 0.00006 0.00002
H4 -0.00002 -0.00005 0.00003
H5 -0.00005 0.00000 -0.00001
H6 0.00006 -0.00002 0.00002
H7 0.00004 0.00005 -0.00001
H8 0.00002 -0.00001 0.00003
H9 -0.00001 -0.00006 -0.00005
H10 0.00001 -0.00001 -0.00007
H11 0.00000 -0.00001 -0.00006
H12 -0.00002 -0.00008 -0.00009
H13 0.00000 -0.00003 0.00003
H14 0.00012 0.00014 -0.00004
H15 -0.00003 0.00000 0.00002
H16 -0.00004 -0.00003 -0.00001
H17 -0.00004 0.00001 -0.00004
H18 0.00002 -0.00002 0.00000
H19 -0.00015 0.00009 0.00002
H20 0.00013 -0.00008 -0.00001
H21 -0.00001 -0.00003 -0.00012
H22 0.00012 0.00015 -0.00031
H23 -0.00006 0.00002 0.00006
H24 0.00003 -0.00019 -0.00005
H25 0.00001 0.00003 -0.00012
H26 -0.00002 -0.00007 -0.00001
H27 0.00007 0.00003 0.00009
H28 -0.00008 -0.00009 0.00034
H29 -0.00001 -0.00011 0.00000
H30 -0.00002 -0.00004 0.00001
Ti1 -0.00012 -0.00052 -0.00003
Ti2 -0.00002 0.00000 -0.00009
Ti3 0.00009 0.00017 0.00011
Y1 -0.00003 0.00001 0.00026
Y2 -0.00001 0.00011 0.00001
Pb1 -0.00003 -0.00145 0.00003
Pb2 -0.00005 0.00641 0.00025
Pb3 -0.00001 -0.00435 -0.00015

Pb2 moved by 0.00017 0.00050 0.01499; energy -51465.068625
H1 0.00000 0.00003 -0.00004
H2 0.00005 -0.00002 -0.00005
H3 0.00005 0.00006 0.00002
H4 -0.00002 -0.00006 0.00000
H5 -0.00005 0.00000 -0.00001
H6 0.00006 -0.00002 0.00002
H7 0.00005 -0.00002 -0.00034
H8 -0.00006 0.00000 0.00023
H9 0.00000 -0.00001 -0.00006
H10 0.00001 0.00001 -0.00012
H11 0.00001 -0.00001 -0.00010
H12 -0.00001 -0.00006 -0.00014
H13 -0.00004 0.00000 -0.00022
H14 0.00017 -0.00003 0.00010
H15 -0.00006 0.00000 0.00008
H16 -0.00004 0.00001 -0.00005
H17 0.00002 -0.00004 0.00001
H18 0.00003 -0.00003 0.00000
H19 -0.00015 0.00010 0.00002
H20 0.00013 -0.00007 -0.00001
H21 0.00000 -0.00003 -0.00012
H22 0.00012 0.00015 -0.00034
H23 -0.00006 0.00003 0.00006
H24 0.00034 -0.00027 -0.00064
H25 0.00001 0.00003 -0.00034
H26 -0.00022 -0.00009 -0.00007
H27 0.00006 0.00003 0.00010
H28 -0.00008 -0.00011 0.00038
H29 -0.00038 0.00031 0.00230
H30 -0.00008 0.00001 -0.00013
Ti1 -0.00225 0.00004 0.00093
Ti2 0.00033 -0.00009 -0.00006
Ti3 0.00002 0.00021 0.00064
Y1 -0.00004 0.00000 0.00056
Y2 -0.00002 0.00002 0.00010
Pb1 0.00111 0.00004 0.00027
Pb2 -0.00063 -0.00032 -0.03534
Pb3 0.00164 0.00021 0.03233

Pb2 moved by -0.00017 -0.00050 -0.01499; energy -51465.068330
H1 0.00003 0.00001 -0.00006
H2 0.00006 -0.00003 -0.00005
H3 0.00005 0.00006 0.00003
H4 -0.00003 -0.00005 0.00005
H5 -0.00006 0.00001 -0.00001
H6 0.00005 -0.00001 0.00002
H7 0.00005 -0.00001 0.00034
H8 0.00010 0.00000 -0.00016
H9 -0.00001 -0.00001 -0.00004
H10 0.00002 0.00001 -0.00002
H11 0.00000 -0.00001 -0.00002
H12 -0.00003 -0.00007 -0.00003
H13 0.00004 0.00000 0.00028
H14 0.00004 -0.00001 -0.00020
H15 0.00000 0.00000 -0.00003
H16 -0.00003 0.00001 0.00003
H17 -0.00010 0.00007 -0.00008
H18 0.00001 -0.00001 0.00000
H19 -0.00015 0.00008 0.00002
H20 0.00014 -0.00008 -0.00001
H21 -0.00001 -0.00003 -0.00012
H22 0.00012 0.00014 -0.00028
H23 -0.00005 0.00002 0.00006
H24 -0.00023 0.00026 0.00048
H25 0.00001 0.00003 0.00011
H26 0.00022 -0.00008 -0.00003
H27 0.00007 0.00003 0.00009
H28 -0.00009 -0.00008 0.00030
H29 0.00031 -0.00027 -0.00215
H30 0.00004 -0.00010 0.00015
Ti1 0.00199 -0.00005 -0.00105
Ti2 -0.00034 -0.00009 -0.00008
Ti3 0.00017 0.00021 -0.00037
Y1 -0.00002 -0.00001 -0.00005
Y2 -0.00001 0.00002 -0.00006
Pb1 -0.00132 -0.00010 0.00013
Pb2 0.00070 0.00041 0.03566
Pb3 -0.00171 -0.00026 -0.03288

Pb3 moved by 0.01500 0.00000 0.00002; energy -51465.068705
H1 0.00001 0.00002 -0.00005
H2 0.00005 -0.00002 -0.00005
H3 0.00005 0.00006 0.00002
H4 -0.00002 -0.00005 0.00003
H5 -0.00005 0.00000 -0.00001
H6 0.00006 -0.00002 0.00002
H7 -0.00004 -0.00001 -0.00015
H8 -0.00002 0.00000 0.00013
H9 0.00000 -0.00001 -0.00003
H10 0.00001 0.00001 -0.00006
H11 0.00000 -0.00001 -0.00005
H12 -0.00002 -0.00006 -0.00008
H13 0.00000 0.00000 0.00002
H14 0.00001 -0.00002 -0.00004
H15 -0.00002 0.00000 0.00004
H16 -0.00003 0.00001 0.00001
H17 -0.00004 0.00001 -0.00004
H18 0.00002 -0.00002 0.00000
H19 -0.00015 0.00009 0.00002
H20 0.00013 -0.00008 -0.00001
H21 0.00000 -0.00003 -0.00012
H22 0.00012 0.00015 -0.00031
H23 -0.00006 0.00002 0.00006
H24 0.00006 0.00000 -0.00010
H25 0.00001 0.00003 -0.00012
H26 -0.00069 -0.00009 0.00027
H27 0.00007 0.00003 0.00009
H28 -0.00008 -0.00009 0.00035
H29 0.00000 0.00002 0.00002
H30 -0.00002 -0.00005 0.00001
Ti1 0.00066 -0.00001 0.00045
Ti2 0.00001 -0.00009 -0.00011
Ti3 0.00011 0.00021 0.00028
Y1 -0.00002 -0.00001 0.00025
Y2 -0.00003 0.00002 0.00000
Pb1 0.00127 -0.00002 0.00021
Pb2 0.00381 -0.00001 0.00185
Pb3 -0.00513 0.00002 -0.00282

Pb3 moved by -0.01500 0.00000 -0.00002; energy -51465.068702
H1 0.00001 0.00002 -0.00005
H2 0.00005 -0.00002 -0.00005
H3 0.00005 0.00006 0.00002
H4 -0.00002 -0.00005 0.00003
H5 -0.00005 0.00000 -0.00001
H6 0.00006 -0.00002 0.00002
H7 0.00013 -0.00001 0.00013
H8 0.00007 0.00000 -0.00006
H9 -0.00001 -0.00001 -0.00007
H10 0.00001 0.00001 -0.00008
H11 0.00001 -0.00001 -0.00007
H12 -0.00002 -0.00006 -0.00009
H13 -0.00001 0.00000 0.00004
H14 0.00021 -0.00002 -0.00005
H15 -0.00004 0.00000 0.00001
H16 -0.00004 0.00001 -0.00003
H17 -0.00004 0.00001 -0.00004
H18 0.00002 -0.00002 0.00000
H19 -0.00015 0.00009 0.00002
H20 0.00013 -0.00008 -0.00001
H21 -0.00001 -0.00003 -0.00012
H22 0.00012 0.00015 -0.00031
H23 -0.00006 0.00002 0.00006
H24 0.00004 -0.00002 -0.00007
H25 0.00001 0.00003 -0.00011
H26 0.00064 -0.00008 -0.00030
H27 0.00007 0.00003 0.00010
H28 -0.00008 -0.00009 0.00034
H29 -0.00006 0.00002 0.00007
H30 -0.00002 -0.00004 0.00001
Ti1 -0.00090 0.00000 -0.00046
Ti2 -0.00004 -0.00009 -0.00006
Ti3 0.00008 0.00021 -0.00006
Y1 -0.00003 -0.00001 0.00026
Y2 0.00000 0.00002 0.00004
Pb1 -0.00135 -0.00004 -0.00018
Pb2 -0.00385 0.00008 -0.00151
Pb3 0.00510 -0.00004 0.00263

Pb3 moved by 0.00001 0.01500 -0.00005; energy -51465.068705
H1 0.00001 0.00002 -0.00005
H2 0.00005 -0.00002 -0.00005
H3 0.00005 0.00006 0.00002
H4 -0.00002 -0.00005 0.00003
H5 -0.00005 0.00000 -0.00001
H6 0.00006 -0.00002 0.00002
H7 0.00004 -0.00002 -0.00001
H8 0.00002 0.00004 0.00004
H9 -0.00001 -0.00006 -0.00005
H10 0.00001 -0.00001 -0.00007
H11 0.00000 -0.00001 -0.00006
H12 -0.00002 -0.00007 -0.00009
H13 0.00000 0.00001 0.00003
H14 0.00012 0.00015 -0.00004
H15 -0.00003 -0.00002 0.00002
H16 -0.00004 -0.00003 -0.00001
H17 -0.00004 0.00001 -0.00004
H18 0.00002 -0.00002 0.00000
H19 -0.00015 0.00009 0.00002
H20 0.00013 -0.00008 -0.00001
H21 -0.00001 -0.00003 -0.00012
H22 0.00012 0.00015 -0.00031
H23 -0.00006 0.00002 0.00006
H24 0.00005 -0.00002 -0.00009
H25 0.00001 0.00003 -0.00011
H26 -0.00004 0.00006 -0.00004
H27 0.00007 0.00003 0.00009
H28 -0.00008 -0.00009 0.00034
H29 -0.00003 0.00005 0.00004
H30 -0.00002 -0.00004 0.00001
Ti1 -0.00016 0.00047 0.00000
Ti2 -0.00001 -0.00009 -0.00009
Ti3 0.00009 -0.00020 0.00010
Y1 -0.00003 0.00001 0.00025
Y2 -0.00001 0.00009 0.00001
Pb1 0.00000 0.00039 0.00000
Pb2 -0.00001 0.00438 0.00023
Pb3 -0.00002 -0.00516 -0.00011

Pb3 moved by -0.00001 -0.01500 0.00005; energy -51465.068705
H1 0.00001 0.00002 -0.00005
H2 0.00005 -0.00002 -0.00005
H3 0.00005 0.00006 0.00002
H4 -0.00002 -0.00005 0.00003
H5 -0.00005 0.00000 -0.00001
H6 0.00006 -0.00002 0.00002
H7 0.00005 0.00000 -0.00001
H8 0.00002 -0.00005 0.00004
H9 -0.00001 0.00004 -0.00006
H10 0.00001 0.00002 -0.00007
H11 0.00001 -0.00001 -0.00006
H12 -0.00002 -0.00006 -0.00008
H13 0.00000 -0.00002 0.00003
H14 0.00012 -0.00019 -0.00004
H15 -0.00003 0.00003 0.00002
H16 -0.00004 0.00004 -0.00001
H17 -0.00004 0.00001 -0.00004
H18 0.00002 -0.00002 0.00000
H19 -0.00015 0.00009 0.00002
H20 0.00013 -0.00008 -0.00001
H21 -0.00001 -0.00002 -0.00012
H22 0.00012 0.00015 -0.00031
H23 -0.00006 0.00002 0.00006
H24 0.00005 0.00000 -0.00009
H25 0.00001 0.00003 -0.00011
H26 -0.00006 -0.00023 -0.00006
H27 0.00007 0.00004 0.00010
H28 -0.00008 -0.00009 0.00034
H29 -0.00004 -0.00001 0.00005
H30 -0.00002 -0.00005 0.00001
Ti1 -0.00019 -0.00048 0.00003
Ti2 -0.00002 -0.00009 -0.00008
Ti3 0.00009 0.00061 0.00009
Y1 -0.00003 -0.00002 0.00025
Y2 -0.00002 -0.00005 0.00003
Pb1 0.00003 -0.00045 0.00000
Pb2 0.00008 -0.00431 0.00025
Pb3 -0.00010 0.00514 -0.00015

Pb3 moved by 0.00017 0.00050 0.01499; energy -51465.068327
H1 0.00001 0.00002 -0.00005
H2 0.00005 -0.00002 -0.00005
H3 0.00005 0.00006 0.00002
H4 -0.00002 -0.00006 0.00003
H5 -0.00005 0.00000 -0.00001
H6 0.00005 -0.00001 0.00002
H7 -0.00012 -0.00001 0.00006
H8 0.00009 0.00000 -0.00011
H9 -0.00003 -0.00001 -0.00010
H10 0.00001 0.00001 -0.00002
H11 0.00000 -0.00001 -0.00004
H12 -0.00003 -0.00007 -0.00006
H13 -0.00001 0.00000 0.00019
H14 0.00013 -0.00001 0.00001
H15 -0.00001 0.00000 0.00005
H16 -0.00007 0.00001 0.00000
H17 -0.00004 0.00001 -0.00003
H18 0.00002 -0.00002 0.00000
H19 -0.00015 0.00009 0.00002
H20 0.00014 -0.00008 -0.00001
H21 -0.00001 -0.00003 -0.00012
H22 0.00012 0.00014 -0.00029
H23 -0.00005 0.00002 0.00006
H24 0.00008 0.00001 0.00038
H25 0.00000 0.00003 0.00001
H26 0.00098 -0.00008 0.00124
H27 0.00007 0.00003 0.00009
H28 -0.00008 -0.00009 0.00032
H29 0.00006 -0.00002 -0.00033
H30 -0.00002 -0.00004 -0.00001
Ti1 0.00300 -0.00001 0.00117
Ti2 -0.00026 -0.00010 -0.00001
Ti3 0.00024 0.00020 -0.00124
Y1 -0.00002 -0.00001 0.00007
Y2 -0.00001 0.00002 -0.00011
Pb1 -0.00210 0.00001 0.00754
Pb2 0.00069 0.00032 0.03302
Pb3 -0.00271 -0.00030 -0.04173

Pb3 moved by -0.00017 -0.00050 -0.01499; energy -51465.068534
H1 0.00001 0.00002 -0.00005
H2 0.00005 -0.00002 -0.00005
H3 0.00005 0.00005 0.00003
H4 -0.00003 -0.00005 0.00003
H5 -0.00005 0.00000 -0.00001
H6 0.00006 -0.00002 0.00002
H7 0.00022 -0.00001 -0.00007
H8 -0.00005 0.00000 0.00019
H9 0.00001 -0.00001 0.00000
H10 0.00001 0.00001 -0.00012
H11 0.00001 -0.00001 -0.00008
H12 -0.00001 -0.00006 -0.00011
H13 0.00000 0.00000 -0.00013
H14 0.00007 -0.00003 -0.00012
H15 -0.00006 0.00000 0.00000
H16 0.00000 0.00001 -0.00002
H17 -0.00004 0.00001 -0.00005
H18 0.00002 -0.00002 0.00000
H19 -0.00015 0.00009 0.00002
H20 0.00013 -0.00007 -0.00001
H21 0.00000 -0.00003 -0.00012
H22 0.00012 0.00015 -0.00033
H23 -0.00006 0.00003 0.00006
H24 0.00003 -0.00003 -0.00055
H25 0.00001 0.00003 -0.00024
H26 -0.00103 -0.00009 -0.00137
H27 0.00006 0.00003 0.00010
H28 -0.00008 -0.00010 0.00037
H29 -0.00013 0.00006 0.00043
H30 -0.00002 -0.00004 0.00003
Ti1 -0.00338 0.00000 -0.00125
Ti2 0.00025 -0.00008 -0.00012
Ti3 -0.00007 0.00022 0.00151
Y1 -0.00004 -0.00001 0.00044
Y2 -0.00002 0.00002 0.00014
Pb1 0.00204 -0.00006 -0.00749
Pb2 -0.00065 -0.00022 -0.03220
Pb3 0.00273 0.00026 0.04111
```

The force constants are Φ(iα, jβ) = −ΔF(jβ)/Δu(iα), with the forces at rest taken off. In the first cell the force on H1 changes by -0.12558 eV/Å along its shift, so its spring that way is 0.12558/0.015 = 8.372 eV/Å² from this one sense. The two senses are averaged, and symmetry supplies the other atoms.

An exact Φ is symmetric, and each row sums to zero over the atoms, since moving the whole crystal costs nothing. The raw one is asymmetric by 0.0022 eV/Å² in root mean square and 0.036 at most, and its sums miss zero by up to 0.00098. Both faults were taken out. That repair, weighted by the masses and applied to a mode's eigenvector, measures the mode's noise, which is taken as no less than the root-mean-square asymmetry divided by the mode's mean mass, weighted by the squared displacements. For the lowest mode its size is 0.000177 eV/Å²/amu, which is worth 521.47 × √0.000177 = 6.9 cm⁻¹. A mode whose frequency is under its own noise can't be told from zero.

Each site's own block of Φ gives the springs that hold it when all other atoms stand still, and the frequencies at which it would rattle alone:

| Site | Atoms | Principal springs (eV/Å²) | Lone frequencies (cm⁻¹) |
| --- | --- | --- | --- |
| H1 | 1 | 0.07 0.09 36.08 | 140 158 3120 |
| H2 | 1 | 0.07 0.09 36.08 | 139 156 3120 |
| H3 | 1 | 0.07 0.09 36.08 | 139 157 3120 |
| H4 | 1 | 0.07 0.09 36.07 | 141 158 3120 |
| H5 | 1 | 0.07 0.09 36.08 | 139 159 3120 |
| H6 | 1 | 0.07 0.09 36.07 | 138 160 3120 |
| H7 | 1 | 3.56 4.61 6.52 | 980 1115 1326 |
| H8 | 1 | 3.84 5.13 5.79 | 1018 1176 1249 |
| H9 | 1 | 2.75 2.80 3.15 | 862 870 921 |
| H10 | 1 | 3.57 4.98 5.12 | 982 1159 1176 |
| H11 | 1 | 3.37 4.80 5.05 | 954 1138 1167 |
| H12 | 1 | 1.57 2.52 3.11 | 651 824 915 |
| H13 | 1 | 3.93 4.69 6.13 | 1030 1125 1286 |
| H14 | 1 | 4.34 4.54 5.52 | 1082 1106 1221 |
| H15 | 1 | 3.16 5.70 6.32 | 923 1240 1305 |
| H16 | 1 | 2.85 5.78 7.02 | 876 1248 1376 |
| H17 | 1 | 0.07 0.10 36.07 | 140 161 3119 |
| H18 | 1 | 0.07 0.09 36.08 | 139 157 3120 |
| H19 | 1 | 0.07 0.10 36.07 | 133 161 3120 |
| H20 | 1 | 0.07 0.10 36.08 | 133 161 3120 |
| H21 | 1 | 0.77 1.30 30.72 | 455 593 2879 |
| H22 | 1 | 0.08 0.13 35.70 | 143 184 3103 |
| H23 | 1 | 0.07 0.09 36.08 | 138 157 3120 |
| H24 | 1 | 0.05 0.06 35.44 | 114 132 3092 |
| H25 | 1 | 2.49 4.35 4.81 | 820 1083 1139 |
| H26 | 1 | 1.23 3.74 6.27 | 575 1004 1301 |
| H27 | 1 | 0.77 1.30 30.73 | 455 592 2879 |
| H28 | 1 | 0.14 0.20 35.51 | 196 231 3095 |
| H29 | 1 | 0.07 0.08 35.60 | 136 151 3099 |
| H30 | 1 | 0.08 0.09 36.06 | 145 156 3119 |
| Ti1 | 1 | 6.69 6.98 9.32 | 195 199 230 |
| Ti2 | 1 | 8.52 9.58 11.09 | 220 233 251 |
| Ti3 | 1 | 7.67 8.43 12.82 | 209 219 270 |
| Y1 | 1 | 4.10 6.56 12.53 | 112 142 196 |
| Y2 | 1 | 6.84 7.23 13.07 | 145 149 200 |
| Pb1 | 1 | 0.27 1.09 3.12 | 19 38 64 |
| Pb2 | 1 | 0.38 0.43 2.37 | 22 24 56 |
| Pb3 | 1 | 0.33 0.34 2.77 | 21 21 60 |

### The modes

Dividing Φ by the square roots of the two masses gives the dynamical matrix, whose eigenvalues are the squared frequencies. Three are the crystal's rigid translations, which leaves 111 optical modes. The matrix was first split by the point group's representations, so that each mode has a label however close two frequencies lie. By symmetry the optical modes are 111A, allowed in both Raman and infrared spectra.

For the highest mode the eigenvalue is 71.7376 eV/Å²/amu, and 521.47 × √71.7376 = 4416.8 cm⁻¹. The number of atoms that take part is the inverse of the sum of the squares of their shares of the kinetic energy.

| Mode | cm⁻¹ | THz | Symmetry | Allowed in | Atoms taking part | Kinetic energy and motion |
| --- | --- | --- | --- | --- | --- | --- |
| 1 | 10.3 | 0.31 | A | Raman and infrared | 6.3 | Pb 39%, Y 38%, Ti 19% |
| 2 | 12.8 | 0.38 | A | Raman and infrared | 5.2 | Pb 60%, Y 26% |
| 3 | 18.9 | 0.57 | A | Raman and infrared | 13.1 | H 78%, Pb 22%; shifts H₂ groups |
| 4 | 19.7 | 0.59 | A | Raman and infrared | 3.1 | Pb 71%, H 25% |
| 5 | 23.9 | 0.72 | A | Raman and infrared | 17.4 | H 86%; shifts H₂ groups |
| 6 | 25.2 | 0.76 | A | Raman and infrared | 5.5 | Pb 62%, Y 20% |
| 7 | 27.6 | 0.83 | A | Raman and infrared | 3.3 | Pb 68%, Y 26% |
| 8 | 28.4 | 0.85 | A | Raman and infrared | 2.3 | Pb 94% |
| 9 | 30.1 | 0.90 | A | Raman and infrared | 2.7 | Pb 93% |
| 10 | 32.6 | 0.98 | A | Raman and infrared | 10.6 | H 98%; shifts H₂ groups |
| 11 | 41.1 | 1.23 | A | Raman and infrared | 3.0 | Ti 65%, Y 19% |
| 12 | 43.0 | 1.29 | A | Raman and infrared | 10.5 | H 98%; shifts H₂ groups |
| 13 | 47.2 | 1.42 | A | Raman and infrared | 12.8 | H 97%; shifts H₂ groups |
| 14 | 50.3 | 1.51 | A | Raman and infrared | 10.0 | H 99%; turns H₂ groups |
| 15 | 55.7 | 1.67 | A | Raman and infrared | 3.1 | Pb 58%, Y 30% |
| 16 | 66.0 | 1.98 | A | Raman and infrared | 11.9 | H 97%; shifts H₂ groups |
| 17 | 67.6 | 2.03 | A | Raman and infrared | 4.1 | Ti 68%, Y 18% |
| 18 | 69.9 | 2.10 | A | Raman and infrared | 11.1 | H 100%; shifts H₂ groups |
| 19 | 72.6 | 2.18 | A | Raman and infrared | 11.3 | H 100%; shifts H₂ groups |
| 20 | 76.5 | 2.29 | A | Raman and infrared | 7.7 | H 98%; turns H₂ groups |
| 21 | 79.7 | 2.39 | A | Raman and infrared | 2.4 | Pb 92% |
| 22 | 95.9 | 2.88 | A | Raman and infrared | 9.9 | H 99%; shifts H₂ groups |
| 23 | 97.3 | 2.92 | A | Raman and infrared | 15.1 | H 73%, Y 15%; shifts H₂ groups |
| 24 | 98.3 | 2.95 | A | Raman and infrared | 8.3 | H 37%, Y 35%, Ti 28% |
| 25 | 100.1 | 3.00 | A | Raman and infrared | 15.0 | H 90%; shifts H₂ groups |
| 26 | 101.4 | 3.04 | A | Raman and infrared | 3.6 | Y 69%, Ti 27% |
| 27 | 103.1 | 3.09 | A | Raman and infrared | 8.7 | H 99%; turns H₂ groups |
| 28 | 110.5 | 3.31 | A | Raman and infrared | 6.7 | Ti 45%, Y 28%, H 19% |
| 29 | 111.3 | 3.34 | A | Raman and infrared | 13.4 | H 90%; turns H₂ groups |
| 30 | 118.3 | 3.55 | A | Raman and infrared | 9.1 | H 100%; shifts H₂ groups |
| 31 | 122.1 | 3.66 | A | Raman and infrared | 8.9 | H 100%; shifts H₂ groups |
| 32 | 126.5 | 3.79 | A | Raman and infrared | 7.5 | H 100%; turns H₂ groups |
| 33 | 131.9 | 3.95 | A | Raman and infrared | 12.2 | H 58%, Ti 22%, Y 20% |
| 34 | 132.5 | 3.97 | A | Raman and infrared | 8.8 | H 42%, Ti 31%, Y 27% |
| 35 | 136.2 | 4.08 | A | Raman and infrared | 8.6 | H 100%; shifts H₂ groups |
| 36 | 144.3 | 4.33 | A | Raman and infrared | 7.1 | H 100% |
| 37 | 150.6 | 4.51 | A | Raman and infrared | 4.2 | Ti 71%, Y 27% |
| 38 | 152.9 | 4.59 | A | Raman and infrared | 7.3 | H 100%; shifts H₂ groups |
| 39 | 154.1 | 4.62 | A | Raman and infrared | 11.1 | H 100%; shifts H₂ groups |
| 40 | 157.7 | 4.73 | A | Raman and infrared | 10.7 | H 100%; shifts H₂ groups |
| 41 | 158.8 | 4.76 | A | Raman and infrared | 13.0 | H 93%; shifts H₂ groups |
| 42 | 160.4 | 4.81 | A | Raman and infrared | 7.5 | H 100% |
| 43 | 165.8 | 4.97 | A | Raman and infrared | 5.3 | Y 41%, Ti 39%, H 18% |
| 44 | 167.1 | 5.01 | A | Raman and infrared | 11.5 | H 93%; shifts H₂ groups |
| 45 | 170.6 | 5.11 | A | Raman and infrared | 9.4 | H 100%; shifts H₂ groups |
| 46 | 173.5 | 5.20 | A | Raman and infrared | 10.1 | H 100%; turns H₂ groups |
| 47 | 180.5 | 5.41 | A | Raman and infrared | 11.3 | H 99%; shifts H₂ groups |
| 48 | 183.1 | 5.49 | A | Raman and infrared | 11.9 | H 100%; turns H₂ groups |
| 49 | 194.7 | 5.84 | A | Raman and infrared | 10.7 | H 100%; turns H₂ groups |
| 50 | 197.8 | 5.93 | A | Raman and infrared | 2.4 | Ti 86% |
| 51 | 198.1 | 5.94 | A | Raman and infrared | 10.7 | H 99%; shifts H₂ groups |
| 52 | 203.8 | 6.11 | A | Raman and infrared | 7.7 | H 85%; shifts H₂ groups |
| 53 | 205.1 | 6.15 | A | Raman and infrared | 14.3 | H 93%; turns H₂ groups |
| 54 | 207.5 | 6.22 | A | Raman and infrared | 5.6 | Ti 51%, Y 28%, H 21% |
| 55 | 208.0 | 6.24 | A | Raman and infrared | 2.9 | Ti 91% |
| 56 | 211.2 | 6.33 | A | Raman and infrared | 9.7 | H 100%; turns H₂ groups |
| 57 | 224.3 | 6.72 | A | Raman and infrared | 9.3 | H 100%; turns H₂ groups |
| 58 | 225.9 | 6.77 | A | Raman and infrared | 5.1 | H 100%; turns H₂ groups |
| 59 | 239.4 | 7.18 | A | Raman and infrared | 10.1 | H 100%; turns H₂ groups |
| 60 | 267.5 | 8.02 | A | Raman and infrared | 4.8 | H 99%; turns H₂ groups |
| 61 | 291.2 | 8.73 | A | Raman and infrared | 2.5 | Ti 98% |
| 62 | 299.7 | 8.98 | A | Raman and infrared | 3.8 | H 99%; shifts H₂ groups |
| 63 | 390.7 | 11.71 | A | Raman and infrared | 2.2 | H 98%; shifts H₂ groups |
| 64 | 406.9 | 12.20 | A | Raman and infrared | 2.2 | H 98%; shifts H₂ groups |
| 65 | 553.5 | 16.59 | A | Raman and infrared | 2.0 | H 100%; turns H₂ groups |
| 66 | 570.9 | 17.12 | A | Raman and infrared | 1.0 | H 99% |
| 67 | 579.9 | 17.38 | A | Raman and infrared | 1.5 | H 99% |
| 68 | 689.6 | 20.67 | A | Raman and infrared | 3.7 | H 98% |
| 69 | 738.9 | 22.15 | A | Raman and infrared | 2.9 | H 98% |
| 70 | 745.9 | 22.36 | A | Raman and infrared | 2.7 | H 98% |
| 71 | 771.6 | 23.13 | A | Raman and infrared | 2.6 | H 100%; turns H₂ groups |
| 72 | 806.3 | 24.17 | A | Raman and infrared | 2.6 | H 98% |
| 73 | 852.0 | 25.54 | A | Raman and infrared | 1.9 | H 99% |
| 74 | 872.1 | 26.14 | A | Raman and infrared | 2.2 | H 99% |
| 75 | 910.5 | 27.30 | A | Raman and infrared | 1.8 | H 99% |
| 76 | 922.3 | 27.65 | A | Raman and infrared | 4.4 | H 98%; stretches Ti–H |
| 77 | 938.5 | 28.13 | A | Raman and infrared | 3.0 | H 98%; stretches Ti–H |
| 78 | 952.0 | 28.54 | A | Raman and infrared | 1.9 | H 99%; stretches Ti–H |
| 79 | 955.3 | 28.64 | A | Raman and infrared | 3.3 | H 100% |
| 80 | 983.6 | 29.49 | A | Raman and infrared | 2.1 | H 99% |
| 81 | 1007.8 | 30.21 | A | Raman and infrared | 2.9 | H 100% |
| 82 | 1056.3 | 31.67 | A | Raman and infrared | 3.4 | H 99%; stretches Ti–H |
| 83 | 1070.2 | 32.08 | A | Raman and infrared | 2.0 | H 99%; stretches Ti–H |
| 84 | 1074.4 | 32.21 | A | Raman and infrared | 3.1 | H 99%; stretches Ti–H |
| 85 | 1084.5 | 32.51 | A | Raman and infrared | 1.4 | H 99% |
| 86 | 1115.6 | 33.44 | A | Raman and infrared | 4.4 | H 99%; stretches Ti–H |
| 87 | 1121.3 | 33.61 | A | Raman and infrared | 3.0 | H 100% |
| 88 | 1134.1 | 34.00 | A | Raman and infrared | 2.6 | H 100%; stretches Ti–H |
| 89 | 1163.4 | 34.88 | A | Raman and infrared | 7.1 | H 99%; stretches Ti–H |
| 90 | 1164.0 | 34.90 | A | Raman and infrared | 2.8 | H 100% |
| 91 | 1178.8 | 35.34 | A | Raman and infrared | 5.9 | H 99% |
| 92 | 1207.9 | 36.21 | A | Raman and infrared | 1.8 | H 100% |
| 93 | 1217.6 | 36.50 | A | Raman and infrared | 1.4 | H 100% |
| 94 | 1231.3 | 36.91 | A | Raman and infrared | 6.6 | H 99%; stretches Ti–H |
| 95 | 1246.5 | 37.37 | A | Raman and infrared | 2.1 | H 100%; stretches Ti–H |
| 96 | 1273.7 | 38.19 | A | Raman and infrared | 3.9 | H 100%; stretches Ti–H |
| 97 | 1340.6 | 40.19 | A | Raman and infrared | 2.6 | H 100%; stretches Ti–H |
| 98 | 1345.1 | 40.33 | A | Raman and infrared | 1.4 | H 99%; stretches Ti–H |
| 99 | 1353.3 | 40.57 | A | Raman and infrared | 1.2 | H 99%; stretches Ti–H |
| 100 | 1376.9 | 41.28 | A | Raman and infrared | 2.8 | H 100%; stretches Ti–H |
| 101 | 1378.7 | 41.33 | A | Raman and infrared | 1.4 | H 100%; stretches Ti–H |
| 102 | 1445.0 | 43.32 | A | Raman and infrared | 1.3 | H 100%; stretches Ti–H |
| 103 | 4044.7 | 121.26 | A | Raman and infrared | 2.0 | H 100%; stretches H–H |
| 104 | 4374.4 | 131.14 | A | Raman and infrared | 2.1 | H 100%; stretches H–H |
| 105 | 4378.5 | 131.26 | A | Raman and infrared | 2.1 | H 100%; stretches H–H |
| 106 | 4403.0 | 132.00 | A | Raman and infrared | 10.1 | H 100%; stretches H–H |
| 107 | 4405.5 | 132.07 | A | Raman and infrared | 9.4 | H 100%; stretches H–H |
| 108 | 4409.0 | 132.18 | A | Raman and infrared | 9.1 | H 100%; stretches H–H |
| 109 | 4412.3 | 132.28 | A | Raman and infrared | 9.9 | H 100%; stretches H–H |
| 110 | 4414.9 | 132.36 | A | Raman and infrared | 9.4 | H 100%; stretches H–H |
| 111 | 4416.8 | 132.41 | A | Raman and infrared | 8.8 | H 100%; stretches H–H |

The modes at 19 cm⁻¹ (A) and 20 cm⁻¹ (A) can't be told from zero, as the noise in the force constants is worth up to 26 cm⁻¹ there.

The eigenvectors of the lowest and highest modes follow, weighted by mass and of unit length, with one partner of any degenerate set:

| Atom | 10 cm⁻¹ (A) | 13 cm⁻¹ (A) | 19 cm⁻¹ (A) | 4415 cm⁻¹ (A) | 4417 cm⁻¹ (A) |
| --- | --- | --- | --- | --- | --- |
| H1 | -0.008 0.002 -0.001 | -0.004 -0.014 -0.001 | -0.106 -0.186 -0.004 | 0.184 -0.174 -0.280 | 0.134 -0.127 -0.205 |
| H2 | -0.020 0.004 0.000 | -0.007 -0.005 -0.001 | -0.128 -0.240 -0.008 | -0.069 0.073 0.106 | 0.182 -0.193 -0.281 |
| H3 | -0.013 0.003 0.000 | -0.006 -0.010 -0.001 | -0.114 -0.212 -0.008 | -0.097 0.096 -0.146 | -0.182 0.179 -0.274 |
| H4 | -0.006 0.003 0.000 | -0.004 -0.014 -0.001 | -0.091 -0.168 -0.005 | -0.184 0.174 0.280 | -0.134 0.127 0.205 |
| H5 | -0.028 0.003 0.001 | -0.004 0.004 -0.001 | -0.093 -0.207 -0.008 | -0.158 0.187 -0.271 | 0.129 -0.152 0.221 |
| H6 | -0.025 0.005 0.001 | -0.009 -0.002 -0.002 | -0.132 -0.250 -0.015 | 0.158 -0.187 0.271 | -0.129 0.152 -0.221 |
| H7 | -0.035 0.000 0.003 | 0.000 0.025 0.000 | 0.002 0.003 -0.001 | 0.000 0.000 0.000 | 0.000 0.000 0.000 |
| H8 | -0.038 0.000 0.002 | 0.000 0.033 0.000 | 0.000 0.002 -0.002 | 0.000 0.000 0.000 | 0.000 0.000 0.000 |
| H9 | -0.045 0.000 0.002 | 0.000 0.036 0.000 | -0.003 0.001 -0.003 | 0.000 0.000 0.000 | 0.000 0.000 0.000 |
| H10 | -0.046 0.000 0.002 | 0.000 0.038 0.000 | -0.004 0.001 -0.003 | 0.000 0.000 0.000 | 0.000 0.000 0.000 |
| H11 | -0.046 0.000 0.001 | 0.000 0.038 0.000 | -0.004 0.001 -0.003 | 0.000 0.000 0.000 | 0.000 0.000 0.000 |
| H12 | -0.046 0.000 0.002 | 0.000 0.038 0.000 | -0.003 0.000 -0.004 | 0.000 0.000 0.000 | 0.000 0.000 0.000 |
| H13 | -0.042 0.000 0.002 | 0.000 0.030 0.000 | -0.001 0.002 -0.002 | 0.000 0.000 0.000 | 0.000 0.000 0.000 |
| H14 | -0.031 0.000 0.002 | 0.000 0.028 0.000 | 0.003 0.003 -0.002 | 0.000 0.000 0.000 | 0.000 0.000 0.000 |
| H15 | -0.045 0.000 0.002 | 0.000 0.035 0.000 | -0.003 0.002 -0.002 | 0.000 0.000 0.000 | 0.000 0.000 0.000 |
| H16 | -0.044 0.000 0.002 | 0.000 0.037 0.000 | -0.002 0.001 -0.002 | 0.000 0.000 0.000 | 0.000 0.000 0.000 |
| H17 | 0.000 0.002 -0.001 | -0.003 -0.018 -0.001 | -0.083 -0.141 -0.001 | 0.120 -0.108 0.211 | 0.062 -0.055 0.108 |
| H18 | -0.014 0.003 0.000 | -0.004 -0.008 -0.001 | -0.101 -0.197 -0.007 | 0.097 -0.096 0.146 | 0.182 -0.179 0.274 |
| H19 | -0.033 0.004 0.001 | -0.005 0.008 -0.003 | -0.082 -0.196 -0.020 | 0.105 -0.157 -0.233 | -0.057 0.086 0.127 |
| H20 | -0.031 0.006 0.001 | -0.009 0.002 0.000 | -0.132 -0.256 -0.001 | -0.105 0.157 0.233 | 0.057 -0.086 -0.127 |
| H21 | -0.047 0.000 0.002 | 0.000 0.037 -0.001 | -0.005 -0.004 -0.011 | 0.000 0.000 0.000 | 0.000 0.000 0.000 |
| H22 | -0.034 0.007 0.002 | -0.011 0.003 -0.003 | -0.134 -0.259 -0.025 | 0.004 -0.014 0.029 | -0.002 0.007 -0.014 |
| H23 | -0.020 0.004 0.001 | -0.005 -0.003 -0.001 | -0.101 -0.209 -0.012 | 0.069 -0.073 -0.107 | -0.182 0.193 0.281 |
| H24 | 0.007 0.002 -0.001 | -0.003 -0.023 0.000 | -0.062 -0.100 0.001 | -0.009 0.007 0.023 | -0.004 0.003 0.011 |
| H25 | -0.047 0.000 0.001 | 0.000 0.038 0.000 | -0.004 0.000 0.000 | 0.000 0.000 0.000 | 0.000 0.000 0.000 |
| H26 | -0.029 0.000 0.006 | 0.000 0.020 0.000 | 0.004 0.004 0.001 | 0.000 0.000 0.000 | 0.000 0.000 0.000 |
| H27 | -0.047 0.000 0.002 | 0.000 0.037 -0.001 | -0.005 -0.004 -0.011 | 0.000 0.000 0.000 | 0.000 0.000 0.000 |
| H28 | -0.039 0.004 0.001 | -0.005 0.017 0.003 | -0.071 -0.156 0.017 | -0.004 0.014 -0.029 | 0.002 -0.007 0.014 |
| H29 | 0.003 0.000 -0.002 | -0.002 -0.019 0.000 | -0.070 -0.108 0.001 | 0.009 -0.007 -0.023 | 0.004 -0.003 -0.011 |
| H30 | -0.001 0.001 -0.001 | -0.003 -0.017 0.000 | -0.081 -0.139 -0.001 | -0.120 0.108 -0.211 | -0.062 0.055 -0.108 |
| Ti1 | -0.191 0.000 0.023 | 0.001 0.161 -0.001 | 0.030 0.022 -0.006 | 0.000 0.000 0.000 | 0.000 0.000 0.000 |
| Ti2 | -0.299 0.000 0.012 | 0.002 0.241 -0.001 | -0.015 0.012 -0.015 | 0.000 0.000 0.000 | 0.000 0.000 0.000 |
| Ti3 | -0.255 0.000 0.017 | 0.002 0.202 -0.001 | 0.005 0.018 -0.012 | 0.000 0.000 0.000 | 0.000 0.000 0.000 |
| Y1 | -0.440 0.001 0.014 | 0.002 0.363 -0.002 | -0.040 0.010 -0.025 | 0.000 0.000 0.000 | 0.000 0.000 0.000 |
| Y2 | -0.433 0.001 0.014 | 0.002 0.355 -0.002 | -0.033 0.011 -0.023 | 0.000 0.000 0.000 | 0.000 0.000 0.000 |
| Pb1 | 0.149 0.000 0.069 | 0.006 0.246 -0.001 | 0.410 0.062 0.023 | 0.000 0.000 0.000 | 0.000 0.000 0.000 |
| Pb2 | 0.362 -0.001 -0.032 | -0.003 -0.469 0.003 | -0.155 0.017 0.022 | 0.000 0.000 0.000 | 0.000 0.000 0.000 |
| Pb3 | 0.478 -0.004 -0.082 | -0.002 -0.563 0.003 | -0.105 0.092 0.012 | 0.000 0.000 0.000 | 0.000 0.000 0.000 |

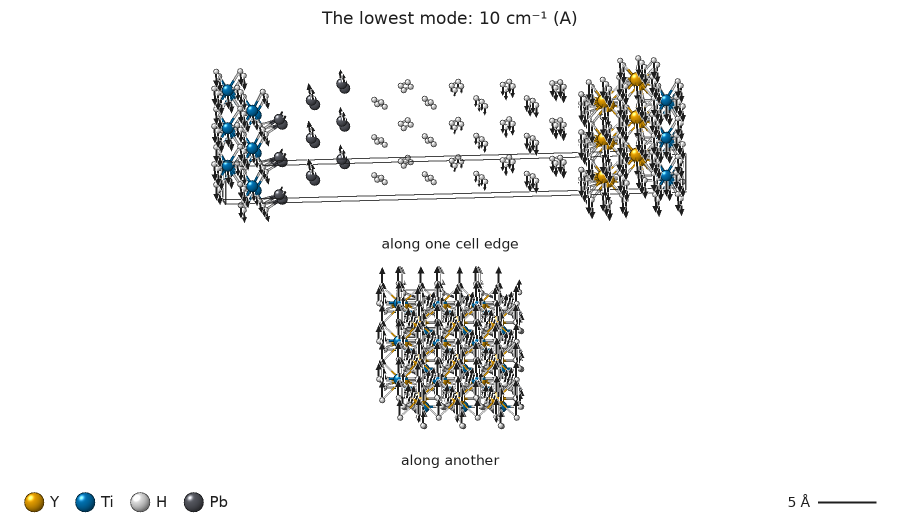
The lowest mode of polymorph S15 of Y2Ti3Pb3H30, at 10 cm⁻¹ (A). Its kinetic energy and motion: Pb 39%, Y 38%, Ti 19%. The arrows give the atoms' displacements, much enlarged and seen along two edges of the cell. Those under 15% of the largest are left out.

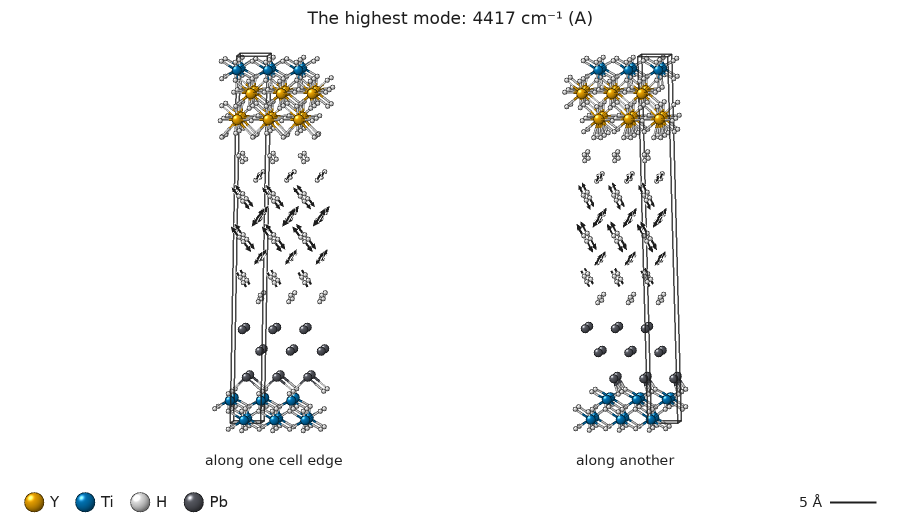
The highest mode of polymorph S15 of Y2Ti3Pb3H30, at 4417 cm⁻¹ (A). Its kinetic energy and motion: H 100%; stretches H–H. The arrows give the atoms' displacements, much enlarged and seen along two edges of the cell. Those under 15% of the largest are left out.

### Convergence and error bars

To test the settings, a mode was frozen in, by 0.03 Å for the atom that moves most, in both senses. The table has its normal coordinate Q in Å √amu, and the returned forces projected on it, in eV/(Å √amu). The frequency is 521.47 times the root of (F₋ − F₊)/2Q.

| Mode | k-mesh | Cutoff (eV) | Q | F₊ | F₋ | cm⁻¹ |
| --- | --- | --- | --- | --- | --- | --- |
| 10 cm⁻¹ (A) | 11×11×1 | 500 | 0.64268 | -0.000246 | 0.000260 | 10.34 |
| 10 cm⁻¹ (A) | 16×16×2 | 500 | 0.64268 | 0.000073 | 0.000654 | 11.08 |
| 10 cm⁻¹ (A) | 11×11×1 | 650 | 0.64268 | -0.000243 | 0.000262 | 10.34 |
| 4417 cm⁻¹ (A) | 11×11×1 | 500 | 0.07799 | -5.702281 | 5.687927 | 4456.23 |
| 4417 cm⁻¹ (A) | 16×16×2 | 500 | 0.07799 | -5.702273 | 5.687942 | 4456.23 |
| 4417 cm⁻¹ (A) | 11×11×1 | 650 | 0.07799 | -5.699184 | 5.684882 | 4455.03 |

So the mode at 10 cm⁻¹ (A) moves by 0.74 for the finer mesh, 0.01 for the higher cutoff, 0.00 for freezing the mode in place of single atoms and 2.11 for the noise in the force constants, which add in quadrature to ±2.3 cm⁻¹.

So the mode at 4417 cm⁻¹ (A) moves by 0.00 for the finer mesh, 1.20 for the higher cutoff, 39.47 for freezing the mode in place of single atoms and 0.76 for the noise in the force constants, which add in quadrature to ±39.6 cm⁻¹.

A frozen mode moves its atoms further than the force constants' step does, so in a stiff bond the change from freezing it is largely that longer step's anharmonicity, and overstates the error.

The error bars are numerical, and rounded up. They leave out the functional's own error, which is usually the larger, and all effects of temperature.

### Against the learned potential

The search kept no frequencies for this cell, so they can't be compared.

```
Our DFT code, r²SCAN+rVV10, a relaxation of the cell and the atoms: 38 atoms (P1 at rest), 11×11×1 k-points, 500 eV, 20 s on one NVIDIA H100 GPU
Our DFT code, r²SCAN+rVV10, the forces and stress at rest: 38 atoms (P1 at rest), 11×11×1 k-points, 500 eV, 4 s on one NVIDIA H100 GPU
Our DFT code, r²SCAN+rVV10, the forces of a displaced cell: 38 atoms (P1 at rest), 11×11×1 k-points, 500 eV, 4 s (median of 228 runs) on one NVIDIA H100 GPU
Our DFT code, r²SCAN+rVV10, the forces of a frozen mode: 38 atoms (P1 at rest), 11×11×1 k-points, 500 eV, 5 s (median of 4 runs) on one NVIDIA H100 GPU
Our DFT code, r²SCAN+rVV10, the forces of a frozen mode: 38 atoms (P1 at rest), 16×16×2 k-points, 500 eV, 10 s (median of 4 runs) on one NVIDIA H100 GPU
Our DFT code, r²SCAN+rVV10, the forces of a frozen mode: 38 atoms (P1 at rest), 11×11×1 k-points, 650 eV, 5 s (median of 4 runs) on one NVIDIA H100 GPU
```

### Limits

Only Γ was calculated, so these modes say nothing of distortions that enlarge the cell. They are harmonic, at 0 K.

Further known sources of error: the size of the finite steps or strains.

## Valence photoemission of Y2Ti3Pb3H30, polymorph S15

An X-ray ejects a valence electron from close to a nucleus, where its orbital is much as in the free atom. So the spectrum is the density of filled states, with each element's s, p, d and f parts weighted by that atomic shell's cross-section: I(E) = Σ (σ/s) × D(E), with s the share that is explained below. The weights fall at different rates as the photons harden, so two photon energies tell the orbitals apart.

The states are from r²SCAN, at a cutoff of 500 eV, on the structure that r²SCAN+rVV10 relaxed, and are repeated in LAK, a meta-GGA of another design, for an error bar. Their energies are Kohn–Sham levels, which put localised bands at too small a binding energy. Spin–orbit splitting, satellites, lifetimes and the angle of emission are left out. Spectra are broadened to 0.6 eV at half height.

A cross-section is for a whole electron, while D(E) counts only the part of each state that lies inside the atoms' spheres. So each cross-section is divided by the share of the free atom's orbital that lies inside the same sphere. That is rough where the share is small, as for a cation's empty outer shells.

Nothing bound by more than 34 eV is shown.

Polymorph S15 has the space group P1 and 38 atoms in its cell. Taken as metals: Y2Ti3Pb3H30, TiH2, Pb.

For reference, H2, TiH2, YH3 and Pb are relaxed in the same way and put through the same calculation. They made up the lowest mixture of competing phases at 0 K in the learned potential of the structure search. DFT may favour another mixture, so a sample that split could hold other phases, with other spectra.

The cross-sections are calculated for free atoms in their ground configurations, in the Hartree–Fock–Slater model, without relativity. For each electron of a shell l they are σ = (4π²αω/3)[l R(l − 1)² + (l + 1) R(l + 1)²]/(2l + 1), with R the radial dipole integral to the continuum. Each orbital is given the cross-section of the element's outermost shell of that kind. Where the filled s or p shell beneath is in the valence too, states within 6 eV of that deep band's peak are given the deep shell's cross-section instead. A d or f part with no such shell in the valence is mostly the neighbours' tails, and gets no weight.

| Shell | Level in the free atom (eV) | Barns per electron at 1.5 keV | Barns per electron at 6 keV | Radius set for the sphere (Å) | Share inside it |
| --- | --- | --- | --- | --- | --- |
| H 1s | -13.6 | 2.94 | 0.0263 | 0.6 | 0.396 |
| H 2p | -3.4 | 0.000827 | 0.00000186 | 0.6 | 0.00616 |
| Ti 4s | -6.2 | 237 | 10.4 | 1.45 | 0.315 |
| Ti 4p | -3.4 | 58.3 | 0.831 | 1.45 | 0.104 |
| Ti 3d | -8.6 | 90.9 | 0.285 | 1.45 | 0.938 |
| Y 5p | -3.1 | 89.2 | 2.83 | 1.45 | 0.0513 |
| Y 4p | -32.6 | 2000 | 63.6 | 1.45 | 0.981 |
| Y 4d | -5.6 | 428 | 3.37 | 1.45 | 0.743 |
| Pb 6s | -12.1 | 567 | 44.1 | 1.45 | 0.658 |
| Pb 6p | -5.8 | 339 | 24.6 | 1.45 | 0.385 |
| Pb 5d | -30.8 | 3830 | 153 | 1.45 | 0.992 |
| Y 5s | -5.5 | 206 | 13 | 1.45 | 0.189 |

### Y2Ti3Pb3H30, polymorph S15

In r²SCAN, on a 11×11×1 mesh, the Fermi level is at 1.5093 eV. The settings and the last cycles are below, and then, as a sample of VASP's projections, those of the highest filled band at the first k-point. The atoms are 30 H, 3 Ti, 2 Y, 3 Pb, in that order.

```
ENCUT = 500
ISMEAR = 0
SIGMA = 0.1
METAGGA = R2SCAN
LORBIT = 1
RWIGS = 0.6 1.45 1.45 1.45

       N       E                     dE             d eps       ncg     rms          rms(c)
DAV:  65    -0.365004132753E+03    0.75558E-04   -0.82811E-05 13344   0.696E-02    0.443E-02
DAV:  66    -0.365004127052E+03    0.57015E-05   -0.76992E-05 11256   0.399E-02
   1 F= -.36500413E+03 E0= -.36498705E+03  d E =-.341562E-01

band    66 # energy    1.41798129 # occ.  1.80348923
ion      s     py     pz     px    dxy    dyz    dz2    dxz  x2-y2  fy3x2   fxyz   fyz2    fz3   fxz2   fzx2    fx3    tot
    1  0.000  0.000  0.000  0.000  0.000  0.000  0.000  0.000  0.000  0.000  0.000  0.000  0.000  0.000  0.000  0.000  0.000
    2  0.000  0.000  0.000  0.000  0.000  0.000  0.000  0.000  0.000  0.000  0.000  0.000  0.000  0.000  0.000  0.000  0.000
    3  0.000  0.000  0.000  0.000  0.000  0.000  0.000  0.000  0.000  0.000  0.000  0.000  0.000  0.000  0.000  0.000  0.000
    4  0.000  0.000  0.000  0.000  0.000  0.000  0.000  0.000  0.000  0.000  0.000  0.000  0.000  0.000  0.000  0.000  0.000
    5  0.000  0.000  0.000  0.000  0.000  0.000  0.000  0.000  0.000  0.000  0.000  0.000  0.000  0.000  0.000  0.000  0.000
    6  0.000  0.000  0.000  0.000  0.000  0.000  0.000  0.000  0.000  0.000  0.000  0.000  0.000  0.000  0.000  0.000  0.000
    7  0.000  0.000  0.000  0.002  0.000  0.000  0.000  0.000  0.000  0.000  0.000  0.000  0.000  0.000  0.000  0.000  0.003
    8  0.001  0.000  0.000  0.004  0.000  0.000  0.000  0.000  0.000  0.000  0.000  0.000  0.000  0.000  0.000  0.000  0.004
    9  0.000  0.000  0.000  0.000  0.000  0.000  0.000  0.000  0.000  0.000  0.000  0.000  0.000  0.000  0.000  0.000  0.000
   10  0.001  0.000  0.000  0.000  0.000  0.000  0.000  0.000  0.000  0.000  0.000  0.000  0.000  0.000  0.000  0.000  0.001
   11  0.001  0.000  0.000  0.000  0.000  0.000  0.000  0.000  0.000  0.000  0.000  0.000  0.000  0.000  0.000  0.000  0.001
   12  0.000  0.000  0.000  0.000  0.000  0.000  0.000  0.000  0.000  0.000  0.000  0.000  0.000  0.000  0.000  0.000  0.000
   13  0.001  0.000  0.000  0.004  0.000  0.000  0.000  0.000  0.000  0.000  0.000  0.000  0.000  0.000  0.000  0.000  0.005
   14  0.000  0.000  0.000  0.001  0.000  0.000  0.000  0.000  0.000  0.000  0.000  0.000  0.000  0.000  0.000  0.000  0.002
   15  0.001  0.000  0.000  0.001  0.000  0.000  0.000  0.000  0.000  0.000  0.000  0.000  0.000  0.000  0.000  0.000  0.001
   16  0.000  0.000  0.000  0.003  0.000  0.000  0.000  0.000  0.000  0.000  0.000  0.000  0.000  0.000  0.000  0.000  0.003
   17  0.000  0.000  0.000  0.000  0.000  0.000  0.000  0.000  0.000  0.000  0.000  0.000  0.000  0.000  0.000  0.000  0.000
   18  0.000  0.000  0.000  0.000  0.000  0.000  0.000  0.000  0.000  0.000  0.000  0.000  0.000  0.000  0.000  0.000  0.000
   19  0.000  0.000  0.000  0.000  0.000  0.000  0.000  0.000  0.000  0.000  0.000  0.000  0.000  0.000  0.000  0.000  0.000
   20  0.000  0.000  0.000  0.000  0.000  0.000  0.000  0.000  0.000  0.000  0.000  0.000  0.000  0.000  0.000  0.000  0.000
   21  0.000  0.000  0.000  0.000  0.000  0.000  0.000  0.000  0.000  0.000  0.000  0.000  0.000  0.000  0.000  0.000  0.001
   22  0.000  0.000  0.000  0.000  0.000  0.000  0.000  0.000  0.000  0.000  0.000  0.000  0.000  0.000  0.000  0.000  0.000
   23  0.000  0.000  0.000  0.000  0.000  0.000  0.000  0.000  0.000  0.000  0.000  0.000  0.000  0.000  0.000  0.000  0.000
   24  0.000  0.000  0.000  0.000  0.000  0.000  0.000  0.000  0.000  0.000  0.000  0.000  0.000  0.000  0.000  0.000  0.000
   25  0.002  0.000  0.000  0.000  0.000  0.000  0.000  0.000  0.000  0.000  0.000  0.000  0.000  0.000  0.000  0.000  0.002
   26  0.000  0.000  0.000  0.001  0.000  0.000  0.000  0.000  0.000  0.000  0.000  0.000  0.000  0.000  0.000  0.000  0.001
   27  0.000  0.000  0.000  0.000  0.000  0.000  0.000  0.000  0.000  0.000  0.000  0.000  0.000  0.000  0.000  0.000  0.000
   28  0.000  0.000  0.000  0.000  0.000  0.000  0.000  0.000  0.000  0.000  0.000  0.000  0.000  0.000  0.000  0.000  0.000
   29  0.000  0.000  0.000  0.000  0.000  0.000  0.000  0.000  0.000  0.000  0.000  0.000  0.000  0.000  0.000  0.000  0.000
   30  0.000  0.000  0.000  0.000  0.000  0.000  0.000  0.000  0.000  0.000  0.000  0.000  0.000  0.000  0.000  0.000  0.000
   31  0.000  0.000  0.000  0.001  0.000  0.000  0.001  0.099  0.002  0.000  0.000  0.000  0.000  0.000  0.000  0.000  0.105
   32  0.000  0.000  0.000  0.001  0.000  0.000  0.000  0.379  0.005  0.000  0.000  0.000  0.000  0.000  0.000  0.000  0.385
   33  0.000  0.000  0.000  0.001  0.000  0.000  0.001  0.301  0.003  0.000  0.000  0.000  0.000  0.000  0.000  0.000  0.306
   34  0.000  0.000  0.000  0.000  0.000  0.000  0.001  0.000  0.003  0.000  0.000  0.000  0.000  0.000  0.000  0.000  0.004
   35  0.000  0.000  0.000  0.001  0.000  0.000  0.000  0.015  0.005  0.000  0.000  0.000  0.000  0.000  0.000  0.000  0.022
   36  0.000  0.000  0.002  0.001  0.000  0.000  0.000  0.000  0.000  0.000  0.000  0.000  0.000  0.000  0.000  0.000  0.003
   37  0.000  0.000  0.001  0.000  0.000  0.000  0.000  0.000  0.000  0.000  0.000  0.000  0.000  0.000  0.000  0.000  0.001
   38  0.001  0.000  0.000  0.000  0.000  0.000  0.000  0.000  0.000  0.000  0.000  0.000  0.000  0.000  0.000  0.000  0.001
tot    0.008  0.000  0.004  0.020  0.000  0.000  0.004  0.794  0.018  0.000  0.000  0.000  0.000  0.000  0.002  0.001  0.851
```

In LAK, on a 11×11×1 mesh, the Fermi level is at 1.7353 eV. The settings and the last cycles are below, and then, as a sample of VASP's projections, those of the highest filled band at the first k-point. The atoms are 30 H, 3 Ti, 2 Y, 3 Pb, in that order.

```
ENCUT = 500
ISMEAR = 0
SIGMA = 0.1
METAGGA = LAK
LORBIT = 1
RWIGS = 0.6 1.45 1.45 1.45

       N       E                     dE             d eps       ncg     rms          rms(c)
DAV:  74     0.741532015076E+02    0.63586E-04   -0.51251E-05 12112   0.661E-02    0.107E-01
DAV:  75     0.741532172822E+02    0.15775E-04   -0.51519E-05 11616   0.456E-02
   1 F= 0.74153217E+02 E0= 0.74169776E+02  d E =-.331172E-01

band    66 # energy    1.66959806 # occ.  1.64688587
ion      s     py     pz     px    dxy    dyz    dz2    dxz  x2-y2  fy3x2   fxyz   fyz2    fz3   fxz2   fzx2    fx3    tot
    1  0.000  0.000  0.000  0.000  0.000  0.000  0.000  0.000  0.000  0.000  0.000  0.000  0.000  0.000  0.000  0.000  0.000
    2  0.000  0.000  0.000  0.000  0.000  0.000  0.000  0.000  0.000  0.000  0.000  0.000  0.000  0.000  0.000  0.000  0.000
    3  0.000  0.000  0.000  0.000  0.000  0.000  0.000  0.000  0.000  0.000  0.000  0.000  0.000  0.000  0.000  0.000  0.000
    4  0.000  0.000  0.000  0.000  0.000  0.000  0.000  0.000  0.000  0.000  0.000  0.000  0.000  0.000  0.000  0.000  0.000
    5  0.000  0.000  0.000  0.000  0.000  0.000  0.000  0.000  0.000  0.000  0.000  0.000  0.000  0.000  0.000  0.000  0.000
    6  0.000  0.000  0.000  0.000  0.000  0.000  0.000  0.000  0.000  0.000  0.000  0.000  0.000  0.000  0.000  0.000  0.000
    7  0.000  0.000  0.000  0.002  0.000  0.000  0.000  0.000  0.000  0.000  0.000  0.000  0.000  0.000  0.000  0.000  0.003
    8  0.001  0.000  0.000  0.004  0.000  0.000  0.000  0.000  0.000  0.000  0.000  0.000  0.000  0.000  0.000  0.000  0.004
    9  0.000  0.000  0.000  0.000  0.000  0.000  0.000  0.000  0.000  0.000  0.000  0.000  0.000  0.000  0.000  0.000  0.000
   10  0.001  0.000  0.000  0.000  0.000  0.000  0.000  0.000  0.000  0.000  0.000  0.000  0.000  0.000  0.000  0.000  0.001
   11  0.001  0.000  0.000  0.000  0.000  0.000  0.000  0.000  0.000  0.000  0.000  0.000  0.000  0.000  0.000  0.000  0.001
   12  0.000  0.000  0.000  0.000  0.000  0.000  0.000  0.000  0.000  0.000  0.000  0.000  0.000  0.000  0.000  0.000  0.000
   13  0.001  0.000  0.000  0.004  0.000  0.000  0.000  0.000  0.000  0.000  0.000  0.000  0.000  0.000  0.000  0.000  0.005
   14  0.001  0.000  0.000  0.001  0.000  0.000  0.000  0.000  0.000  0.000  0.000  0.000  0.000  0.000  0.000  0.000  0.002
   15  0.001  0.000  0.000  0.001  0.000  0.000  0.000  0.000  0.000  0.000  0.000  0.000  0.000  0.000  0.000  0.000  0.002
   16  0.000  0.000  0.000  0.003  0.000  0.000  0.000  0.000  0.000  0.000  0.000  0.000  0.000  0.000  0.000  0.000  0.003
   17  0.000  0.000  0.000  0.000  0.000  0.000  0.000  0.000  0.000  0.000  0.000  0.000  0.000  0.000  0.000  0.000  0.000
   18  0.000  0.000  0.000  0.000  0.000  0.000  0.000  0.000  0.000  0.000  0.000  0.000  0.000  0.000  0.000  0.000  0.000
   19  0.000  0.000  0.000  0.000  0.000  0.000  0.000  0.000  0.000  0.000  0.000  0.000  0.000  0.000  0.000  0.000  0.000
   20  0.000  0.000  0.000  0.000  0.000  0.000  0.000  0.000  0.000  0.000  0.000  0.000  0.000  0.000  0.000  0.000  0.000
   21  0.001  0.000  0.000  0.000  0.000  0.000  0.000  0.000  0.000  0.000  0.000  0.000  0.000  0.000  0.000  0.000  0.001
   22  0.000  0.000  0.000  0.000  0.000  0.000  0.000  0.000  0.000  0.000  0.000  0.000  0.000  0.000  0.000  0.000  0.000
   23  0.000  0.000  0.000  0.000  0.000  0.000  0.000  0.000  0.000  0.000  0.000  0.000  0.000  0.000  0.000  0.000  0.000
   24  0.000  0.000  0.000  0.000  0.000  0.000  0.000  0.000  0.000  0.000  0.000  0.000  0.000  0.000  0.000  0.000  0.000
   25  0.002  0.000  0.000  0.000  0.000  0.000  0.000  0.000  0.000  0.000  0.000  0.000  0.000  0.000  0.000  0.000  0.002
   26  0.001  0.000  0.000  0.001  0.000  0.000  0.000  0.000  0.000  0.000  0.000  0.000  0.000  0.000  0.000  0.000  0.001
   27  0.001  0.000  0.000  0.000  0.000  0.000  0.000  0.000  0.000  0.000  0.000  0.000  0.000  0.000  0.000  0.000  0.001
   28  0.000  0.000  0.000  0.000  0.000  0.000  0.000  0.000  0.000  0.000  0.000  0.000  0.000  0.000  0.000  0.000  0.000
   29  0.000  0.000  0.000  0.000  0.000  0.000  0.000  0.000  0.000  0.000  0.000  0.000  0.000  0.000  0.000  0.000  0.000
   30  0.000  0.000  0.000  0.000  0.000  0.000  0.000  0.000  0.000  0.000  0.000  0.000  0.000  0.000  0.000  0.000  0.000
   31  0.000  0.000  0.000  0.001  0.000  0.000  0.002  0.095  0.004  0.000  0.000  0.000  0.000  0.000  0.000  0.000  0.103
   32  0.000  0.000  0.000  0.001  0.000  0.000  0.001  0.374  0.007  0.000  0.000  0.000  0.000  0.000  0.001  0.000  0.383
   33  0.000  0.000  0.000  0.001  0.000  0.000  0.002  0.288  0.005  0.000  0.000  0.000  0.000  0.000  0.000  0.000  0.297
   34  0.000  0.000  0.000  0.000  0.000  0.000  0.001  0.000  0.004  0.000  0.000  0.000  0.000  0.000  0.000  0.000  0.005
   35  0.000  0.000  0.000  0.001  0.000  0.000  0.000  0.015  0.007  0.000  0.000  0.000  0.000  0.000  0.000  0.000  0.024
   36  0.000  0.000  0.003  0.001  0.000  0.000  0.000  0.000  0.000  0.000  0.000  0.000  0.000  0.000  0.000  0.000  0.004
   37  0.000  0.000  0.002  0.000  0.000  0.000  0.000  0.000  0.000  0.000  0.000  0.000  0.000  0.000  0.000  0.000  0.002
   38  0.001  0.000  0.000  0.000  0.000  0.000  0.000  0.000  0.000  0.000  0.000  0.000  0.000  0.000  0.000  0.000  0.001
tot    0.010  0.000  0.006  0.020  0.000  0.000  0.005  0.773  0.027  0.000  0.000  0.000  0.000  0.000  0.002  0.001  0.845
```

The filled states of r²SCAN, per eV and atom, summed from VASP's projections with a Gaussian of standard deviation 0.15 eV, and the two spectra in barns per eV and atom, are below. Rows with next to no filled states are left out.

| Binding energy (eV) | H s | H p | Ti s | Ti p | Ti d | Y p | Y d | Pb s | Pb p | Pb d | At 1.5 keV | At 6 keV |
| --- | --- | --- | --- | --- | --- | --- | --- | --- | --- | --- | --- | --- |
| -0.4 | 0.000 | 0.000 | 0.000 | 0.000 | 0.001 | 0.000 | 0.000 | 0.000 | 0.000 | 0.000 | 2.3 | 0.0925 |
| -0.2 | 0.000 | 0.000 | 0.000 | 0.000 | 0.011 | 0.000 | 0.001 | 0.000 | 0.002 | 0.000 | 7.51 | 0.296 |
| 0.0 | 0.000 | 0.001 | 0.000 | 0.001 | 0.052 | 0.000 | 0.004 | 0.001 | 0.007 | 0.001 | 15.2 | 0.594 |
| 0.2 | 0.001 | 0.001 | 0.000 | 0.001 | 0.079 | 0.000 | 0.005 | 0.002 | 0.009 | 0.001 | 21.4 | 0.865 |
| 0.4 | 0.001 | 0.001 | 0.000 | 0.001 | 0.064 | 0.000 | 0.004 | 0.002 | 0.011 | 0.001 | 24.8 | 1.1 |
| 0.6 | 0.001 | 0.001 | 0.001 | 0.001 | 0.050 | 0.000 | 0.003 | 0.004 | 0.016 | 0.001 | 26.5 | 1.29 |
| 0.8 | 0.002 | 0.001 | 0.000 | 0.002 | 0.046 | 0.000 | 0.002 | 0.003 | 0.015 | 0.001 | 25.8 | 1.3 |
| 1.0 | 0.002 | 0.001 | 0.000 | 0.002 | 0.049 | 0.000 | 0.002 | 0.002 | 0.012 | 0.001 | 24 | 1.2 |
| 1.2 | 0.001 | 0.001 | 0.000 | 0.002 | 0.044 | 0.000 | 0.001 | 0.002 | 0.012 | 0.001 | 23.5 | 1.21 |
| 1.4 | 0.001 | 0.001 | 0.001 | 0.002 | 0.032 | 0.000 | 0.001 | 0.003 | 0.015 | 0.001 | 24.8 | 1.35 |
| 1.6 | 0.002 | 0.001 | 0.001 | 0.002 | 0.030 | 0.000 | 0.001 | 0.003 | 0.018 | 0.001 | 26.7 | 1.54 |
| 1.8 | 0.003 | 0.001 | 0.001 | 0.002 | 0.024 | 0.000 | 0.001 | 0.004 | 0.021 | 0.001 | 27.8 | 1.66 |
| 2.0 | 0.003 | 0.000 | 0.001 | 0.001 | 0.019 | 0.000 | 0.001 | 0.003 | 0.020 | 0.001 | 27.3 | 1.65 |
| 2.2 | 0.005 | 0.000 | 0.001 | 0.001 | 0.015 | 0.000 | 0.001 | 0.003 | 0.019 | 0.001 | 25.4 | 1.54 |
| 2.4 | 0.007 | 0.000 | 0.001 | 0.001 | 0.012 | 0.000 | 0.003 | 0.002 | 0.017 | 0.001 | 22.5 | 1.33 |
| 2.6 | 0.008 | 0.000 | 0.000 | 0.000 | 0.007 | 0.000 | 0.004 | 0.001 | 0.012 | 0.000 | 19.5 | 1.11 |
| 2.8 | 0.012 | 0.000 | 0.000 | 0.000 | 0.006 | 0.000 | 0.006 | 0.001 | 0.012 | 0.000 | 17.9 | 0.965 |
| 3.0 | 0.015 | 0.000 | 0.000 | 0.001 | 0.007 | 0.000 | 0.007 | 0.001 | 0.010 | 0.000 | 17 | 0.862 |
| 3.2 | 0.015 | 0.000 | 0.000 | 0.001 | 0.007 | 0.001 | 0.005 | 0.001 | 0.009 | 0.000 | 15.5 | 0.739 |
| 3.4 | 0.017 | 0.000 | 0.000 | 0.001 | 0.006 | 0.001 | 0.006 | 0.000 | 0.006 | 0.000 | 14.2 | 0.609 |
| 3.6 | 0.021 | 0.000 | 0.000 | 0.001 | 0.008 | 0.001 | 0.007 | 0.001 | 0.005 | 0.000 | 13.3 | 0.51 |
| 3.8 | 0.021 | 0.000 | 0.000 | 0.001 | 0.010 | 0.001 | 0.007 | 0.001 | 0.004 | 0.000 | 12.2 | 0.429 |
| 4.0 | 0.017 | 0.000 | 0.000 | 0.001 | 0.009 | 0.001 | 0.005 | 0.001 | 0.001 | 0.000 | 12.1 | 0.403 |
| 4.2 | 0.022 | 0.000 | 0.000 | 0.002 | 0.013 | 0.001 | 0.006 | 0.002 | 0.002 | 0.000 | 14.7 | 0.502 |
| 4.4 | 0.034 | 0.000 | 0.000 | 0.003 | 0.019 | 0.002 | 0.010 | 0.004 | 0.004 | 0.000 | 18.5 | 0.649 |
| 4.6 | 0.034 | 0.000 | 0.000 | 0.003 | 0.018 | 0.002 | 0.010 | 0.004 | 0.003 | 0.000 | 20.1 | 0.696 |
| 4.8 | 0.030 | 0.000 | 0.000 | 0.004 | 0.014 | 0.002 | 0.008 | 0.002 | 0.003 | 0.000 | 19.6 | 0.651 |
| 5.0 | 0.034 | 0.000 | 0.000 | 0.005 | 0.018 | 0.002 | 0.008 | 0.002 | 0.003 | 0.000 | 19.3 | 0.6 |
| 5.2 | 0.035 | 0.000 | 0.001 | 0.005 | 0.019 | 0.003 | 0.008 | 0.002 | 0.002 | 0.000 | 19 | 0.54 |
| 5.4 | 0.033 | 0.000 | 0.000 | 0.005 | 0.017 | 0.002 | 0.009 | 0.001 | 0.001 | 0.000 | 18.5 | 0.469 |
| 5.6 | 0.040 | 0.000 | 0.001 | 0.007 | 0.022 | 0.003 | 0.010 | 0.001 | 0.001 | 0.000 | 18.8 | 0.428 |
| 5.8 | 0.040 | 0.000 | 0.001 | 0.009 | 0.020 | 0.003 | 0.009 | 0.001 | 0.000 | 0.000 | 19 | 0.423 |
| 6.0 | 0.034 | 0.000 | 0.001 | 0.009 | 0.015 | 0.003 | 0.006 | 0.001 | 0.000 | 0.000 | 19.8 | 0.482 |
| 6.2 | 0.040 | 0.000 | 0.002 | 0.010 | 0.017 | 0.003 | 0.007 | 0.003 | 0.000 | 0.000 | 22.7 | 0.65 |
| 6.4 | 0.066 | 0.001 | 0.002 | 0.013 | 0.022 | 0.003 | 0.008 | 0.006 | 0.000 | 0.000 | 26.4 | 0.899 |
| 6.6 | 0.115 | 0.003 | 0.003 | 0.011 | 0.019 | 0.002 | 0.006 | 0.011 | 0.000 | 0.000 | 28.3 | 1.14 |
| 6.8 | 0.173 | 0.006 | 0.003 | 0.007 | 0.009 | 0.002 | 0.004 | 0.015 | 0.001 | 0.000 | 27.8 | 1.27 |
| 7.0 | 0.235 | 0.008 | 0.003 | 0.005 | 0.006 | 0.002 | 0.004 | 0.011 | 0.000 | 0.000 | 27 | 1.32 |
| 7.2 | 0.247 | 0.009 | 0.003 | 0.004 | 0.005 | 0.002 | 0.004 | 0.014 | 0.001 | 0.000 | 28.4 | 1.47 |
| 7.4 | 0.199 | 0.007 | 0.004 | 0.004 | 0.005 | 0.002 | 0.003 | 0.020 | 0.001 | 0.000 | 31.3 | 1.71 |
| 7.6 | 0.139 | 0.005 | 0.006 | 0.004 | 0.005 | 0.002 | 0.002 | 0.020 | 0.001 | 0.000 | 33.6 | 1.93 |
| 7.8 | 0.095 | 0.003 | 0.006 | 0.003 | 0.004 | 0.002 | 0.001 | 0.024 | 0.001 | 0.000 | 35.9 | 2.16 |
| 8.0 | 0.068 | 0.002 | 0.005 | 0.003 | 0.003 | 0.002 | 0.001 | 0.030 | 0.001 | 0.001 | 38 | 2.4 |
| 8.2 | 0.049 | 0.001 | 0.005 | 0.003 | 0.002 | 0.001 | 0.001 | 0.032 | 0.001 | 0.001 | 38.6 | 2.52 |
| 8.4 | 0.034 | 0.001 | 0.004 | 0.002 | 0.002 | 0.001 | 0.001 | 0.032 | 0.001 | 0.001 | 36.8 | 2.44 |
| 8.6 | 0.021 | 0.000 | 0.004 | 0.002 | 0.001 | 0.001 | 0.000 | 0.026 | 0.001 | 0.001 | 33.8 | 2.25 |
| 8.8 | 0.015 | 0.000 | 0.004 | 0.002 | 0.001 | 0.001 | 0.000 | 0.025 | 0.001 | 0.001 | 31.5 | 2.09 |
| 9.0 | 0.023 | 0.001 | 0.004 | 0.002 | 0.001 | 0.001 | 0.001 | 0.024 | 0.001 | 0.001 | 30.1 | 1.99 |
| 9.2 | 0.028 | 0.001 | 0.004 | 0.002 | 0.001 | 0.001 | 0.001 | 0.024 | 0.001 | 0.000 | 27.5 | 1.8 |
| 9.4 | 0.027 | 0.001 | 0.003 | 0.001 | 0.000 | 0.001 | 0.001 | 0.016 | 0.001 | 0.000 | 23.1 | 1.49 |
| 9.6 | 0.025 | 0.001 | 0.003 | 0.001 | 0.000 | 0.001 | 0.001 | 0.012 | 0.001 | 0.000 | 19.1 | 1.23 |
| 9.8 | 0.019 | 0.001 | 0.002 | 0.001 | 0.000 | 0.001 | 0.000 | 0.013 | 0.001 | 0.000 | 17.4 | 1.13 |
| 10.0 | 0.015 | 0.000 | 0.003 | 0.000 | 0.000 | 0.001 | 0.000 | 0.014 | 0.001 | 0.000 | 17.1 | 1.14 |
| 10.2 | 0.012 | 0.000 | 0.003 | 0.000 | 0.000 | 0.000 | 0.000 | 0.014 | 0.001 | 0.000 | 16.2 | 1.1 |
| 10.4 | 0.010 | 0.000 | 0.002 | 0.000 | 0.000 | 0.000 | 0.000 | 0.011 | 0.001 | 0.000 | 14.2 | 0.976 |
| 10.6 | 0.005 | 0.000 | 0.001 | 0.000 | 0.000 | 0.000 | 0.000 | 0.010 | 0.000 | 0.000 | 12.6 | 0.883 |
| 10.8 | 0.003 | 0.000 | 0.001 | 0.000 | 0.000 | 0.000 | 0.000 | 0.012 | 0.001 | 0.000 | 12 | 0.867 |
| 11.0 | 0.001 | 0.000 | 0.001 | 0.000 | 0.000 | 0.000 | 0.000 | 0.013 | 0.001 | 0.000 | 11.1 | 0.822 |
| 11.2 | 0.001 | 0.000 | 0.001 | 0.000 | 0.000 | 0.000 | 0.000 | 0.009 | 0.000 | 0.000 | 9.17 | 0.684 |
| 11.4 | 0.000 | 0.000 | 0.000 | 0.000 | 0.000 | 0.000 | 0.000 | 0.006 | 0.000 | 0.000 | 7.22 | 0.545 |
| 11.6 | 0.000 | 0.000 | 0.000 | 0.000 | 0.000 | 0.000 | 0.000 | 0.007 | 0.000 | 0.000 | 6.07 | 0.463 |
| 11.8 | 0.000 | 0.000 | 0.000 | 0.000 | 0.000 | 0.000 | 0.000 | 0.005 | 0.000 | 0.000 | 5.12 | 0.393 |
| 12.0 | 0.000 | 0.000 | 0.000 | 0.000 | 0.000 | 0.000 | 0.000 | 0.005 | 0.000 | 0.000 | 3.9 | 0.3 |
| 12.2 | 0.000 | 0.000 | 0.000 | 0.000 | 0.000 | 0.000 | 0.000 | 0.002 | 0.000 | 0.000 | 2.34 | 0.18 |
| 16.8 | 0.000 | 0.000 | 0.000 | 0.000 | 0.000 | 0.000 | 0.000 | 0.000 | 0.000 | 0.001 | 149 | 5.93 |
| 17.0 | 0.000 | 0.000 | 0.000 | 0.000 | 0.000 | 0.000 | 0.000 | 0.000 | 0.000 | 0.040 | 695 | 27.6 |
| 17.2 | 0.000 | 0.000 | 0.000 | 0.000 | 0.000 | 0.000 | 0.000 | 0.000 | 0.000 | 0.372 | 1960 | 78.1 |
| 17.4 | 0.000 | 0.000 | 0.000 | 0.000 | 0.000 | 0.000 | 0.000 | 0.000 | 0.000 | 1.131 | 3440 | 137 |
| 17.6 | 0.000 | 0.000 | 0.000 | 0.000 | 0.000 | 0.000 | 0.000 | 0.000 | 0.000 | 1.300 | 3850 | 153 |
| 17.8 | 0.000 | 0.000 | 0.000 | 0.000 | 0.000 | 0.000 | 0.000 | 0.000 | 0.000 | 0.764 | 2810 | 112 |
| 18.0 | 0.000 | 0.000 | 0.000 | 0.000 | 0.000 | 0.000 | 0.000 | 0.000 | 0.000 | 0.191 | 1340 | 53.1 |
| 18.2 | 0.000 | 0.000 | 0.000 | 0.000 | 0.000 | 0.000 | 0.000 | 0.000 | 0.000 | 0.015 | 405 | 16.1 |
| 23.4 | 0.000 | 0.000 | 0.000 | 0.000 | 0.000 | 0.001 | 0.000 | 0.000 | 0.000 | 0.000 | 30.8 | 0.982 |
| 23.6 | 0.000 | 0.000 | 0.000 | 0.000 | 0.000 | 0.020 | 0.000 | 0.000 | 0.000 | 0.000 | 127 | 4.04 |
| 23.8 | 0.000 | 0.000 | 0.000 | 0.000 | 0.000 | 0.136 | 0.000 | 0.000 | 0.000 | 0.000 | 326 | 10.4 |
| 24.0 | 0.000 | 0.000 | 0.000 | 0.000 | 0.000 | 0.326 | 0.000 | 0.000 | 0.000 | 0.000 | 551 | 17.6 |
| 24.2 | 0.001 | 0.000 | 0.000 | 0.000 | 0.000 | 0.373 | 0.000 | 0.000 | 0.000 | 0.000 | 658 | 21 |
| 24.4 | 0.001 | 0.000 | 0.000 | 0.000 | 0.000 | 0.325 | 0.000 | 0.000 | 0.000 | 0.000 | 597 | 19 |
| 24.6 | 0.001 | 0.000 | 0.000 | 0.000 | 0.000 | 0.219 | 0.000 | 0.000 | 0.000 | 0.000 | 419 | 13.3 |
| 24.8 | 0.000 | 0.000 | 0.000 | 0.000 | 0.000 | 0.075 | 0.000 | 0.000 | 0.000 | 0.000 | 214 | 6.82 |
| 25.0 | 0.000 | 0.000 | 0.000 | 0.000 | 0.000 | 0.008 | 0.000 | 0.000 | 0.000 | 0.000 | 73.5 | 2.34 |

The peaks at 1.5 keV are below. A peak's place in LAK is the energy that has the same share of the electrons above it.

| Phase | Binding energy (eV) | In LAK (eV) | Height (b/eV per atom) | Made of |
| --- | --- | --- | --- | --- |
| S15 | 0.6 ± <0.1 | 0.6 | 26.5 | Pb p 46%, Ti d 20%, Pb d 13% |
| S15 | 1.8 ± 0.1 | 1.9 | 27.8 | Pb p 61%, Pb d 12%, Pb s 10% |
| S15 | 8.1 ± 0.3 | 8.4 | 38.6 | Pb s 67% |
| S15 | 17.6 ± 0.3 | 17.9 | 3850 | Pb d 100% |
| S15 | 24.2 ± 0.3 | 24.5 | 658 | Y p 100% |

### H2, a competing phase

In r²SCAN, on a 8×8×6 mesh, the highest filled level is at -8.9296 eV. The settings and the last cycles are below, and then, as a sample of VASP's projections, those of the highest filled band at the first k-point. The atoms are 4 H, in that order.

```
ENCUT = 500
ISMEAR = 0
SIGMA = 0.03
METAGGA = R2SCAN
LORBIT = 1
RWIGS = 0.6

       N       E                     dE             d eps       ncg     rms          rms(c)
DAV:   4    -0.137834986445E+02    0.36724E-05   -0.27281E-06  1966   0.124E-02    0.235E-03
DAV:   5    -0.137834963735E+02    0.22710E-05   -0.71676E-07  1732   0.595E-03
   1 F= -.13783496E+02 E0= -.13783496E+02  d E =-.925078E-12

band     2 # energy   -8.99858157 # occ.  2.00000000
ion      s     py     pz     px    dxy    dyz    dz2    dxz  x2-y2    tot
    1  0.151  0.003  0.003  0.000  0.000  0.001  0.000  0.000  0.000  0.158
    2  0.151  0.003  0.003  0.000  0.000  0.001  0.000  0.000  0.000  0.158
    3  0.151  0.003  0.003  0.000  0.000  0.001  0.000  0.000  0.000  0.158
    4  0.151  0.003  0.003  0.000  0.000  0.001  0.000  0.000  0.000  0.158
tot    0.606  0.012  0.012  0.000  0.000  0.003  0.000  0.000  0.001  0.634
```

In LAK, on a 8×8×6 mesh, the highest filled level is at -9.0309 eV. The settings and the last cycles are below, and then, as a sample of VASP's projections, those of the highest filled band at the first k-point. The atoms are 4 H, in that order.

```
ENCUT = 500
ISMEAR = 0
SIGMA = 0.03
METAGGA = LAK
LORBIT = 1
RWIGS = 0.6

       N       E                     dE             d eps       ncg     rms          rms(c)
DAV:   5    -0.139258094549E+02   -0.11798E-04   -0.77871E-06  1722   0.196E-02    0.118E-03
DAV:   6    -0.139258111119E+02   -0.16571E-05   -0.31284E-07  1336   0.336E-03
   1 F= -.13925811E+02 E0= -.13925811E+02  d E =-.121267E-15

band     2 # energy   -9.10078582 # occ.  2.00000000
ion      s     py     pz     px    dxy    dyz    dz2    dxz  x2-y2    tot
    1  0.151  0.003  0.003  0.000  0.000  0.001  0.000  0.000  0.000  0.158
    2  0.151  0.003  0.003  0.000  0.000  0.001  0.000  0.000  0.000  0.158
    3  0.151  0.003  0.003  0.000  0.000  0.001  0.000  0.000  0.000  0.158
    4  0.151  0.003  0.003  0.000  0.000  0.001  0.000  0.000  0.000  0.158
tot    0.606  0.013  0.012  0.000  0.000  0.002  0.000  0.000  0.001  0.634
```

The filled states of r²SCAN, per eV and atom, summed from VASP's projections with a Gaussian of standard deviation 0.15 eV, and the two spectra in barns per eV and atom, are below. Rows with next to no filled states are left out.

| Binding energy (eV) | H s | H p | At 1.5 keV | At 6 keV |
| --- | --- | --- | --- | --- |
| -0.4 | 0.002 | 0.000 | 0.232 | 0.00208 |
| -0.2 | 0.043 | 0.002 | 0.926 | 0.00829 |
| 0.0 | 0.288 | 0.011 | 2.24 | 0.0201 |
| 0.2 | 0.591 | 0.023 | 3.5 | 0.0313 |
| 0.4 | 0.589 | 0.023 | 3.8 | 0.034 |
| 0.6 | 0.439 | 0.017 | 3.17 | 0.0284 |
| 0.8 | 0.269 | 0.010 | 2.27 | 0.0203 |
| 1.0 | 0.200 | 0.007 | 1.57 | 0.0141 |
| 1.2 | 0.138 | 0.005 | 1.12 | 0.01 |
| 1.4 | 0.105 | 0.004 | 0.816 | 0.00731 |
| 1.6 | 0.080 | 0.003 | 0.589 | 0.00527 |
| 1.8 | 0.050 | 0.002 | 0.384 | 0.00344 |
| 2.0 | 0.024 | 0.001 | 0.206 | 0.00185 |
| 2.2 | 0.004 | 0.000 | 0.0816 | 0.000731 |

The peaks at 1.5 keV are below. A peak's place in LAK is the energy that has the same share of the electrons above it.

| Phase | Binding energy (eV) | In LAK (eV) | Height (b/eV per atom) | Made of |
| --- | --- | --- | --- | --- |
| H2 | 0.4 ± <0.1 | 0.4 | 3.8 | H s 100% |

### TiH2, a competing phase

In r²SCAN, on a 15×15×15 mesh, the Fermi level is at 8.0699 eV. The settings and the last cycles are below, and then, as a sample of VASP's projections, those of the highest filled band at the first k-point. The atoms are 2 H, 1 Ti, in that order.

```
ENCUT = 500
ISMEAR = 0
SIGMA = 0.1
METAGGA = R2SCAN
LORBIT = 1
RWIGS = 0.6 1.45

       N       E                     dE             d eps       ncg     rms          rms(c)
DAV:   4    -0.236983378864E+02   -0.21475E-03   -0.22227E-04  5340   0.220E-01    0.180E-02
DAV:   5    -0.236983398414E+02   -0.19550E-05   -0.15382E-05  5580   0.924E-02
   1 F= -.23698340E+02 E0= -.23693466E+02  d E =-.974851E-02

band     8 # energy    7.80051619 # occ.  1.99986045
ion      s     py     pz     px    dxy    dyz    dz2    dxz  x2-y2  fy3x2   fxyz   fyz2    fz3   fxz2   fzx2    fx3    tot
    1  0.000  0.003  0.007  0.000  0.000  0.000  0.000  0.000  0.000  0.000  0.000  0.000  0.000  0.000  0.000  0.000  0.010
    2  0.000  0.003  0.007  0.000  0.000  0.000  0.000  0.000  0.000  0.000  0.000  0.000  0.000  0.000  0.000  0.000  0.010
    3 -0.000  0.000  0.000  0.000  0.562  0.034  0.000  0.259  0.000  0.000  0.000  0.000  0.000  0.000  0.000  0.000  0.856
tot   -0.000  0.006  0.013  0.001  0.563  0.034  0.000  0.259  0.000  0.000  0.000  0.000  0.000  0.000  0.000  0.000  0.876
```

In LAK, on a 15×15×15 mesh, the Fermi level is at 8.3793 eV. The settings and the last cycles are below, and then, as a sample of VASP's projections, those of the highest filled band at the first k-point. The atoms are 2 H, 1 Ti, in that order.

```
ENCUT = 500
ISMEAR = 0
SIGMA = 0.1
METAGGA = LAK
LORBIT = 1
RWIGS = 0.6 1.45

       N       E                     dE             d eps       ncg     rms          rms(c)
DAV:   5    -0.119716797706E+02   -0.25768E-04   -0.68177E-05  5484   0.214E-01    0.120E-02
DAV:   6    -0.119716821171E+02   -0.23466E-05   -0.59537E-06  4554   0.409E-02
   1 F= -.11971682E+02 E0= -.11966947E+02  d E =-.946950E-02

band     9 # energy    8.30946048 # occ.  1.67662724
ion      s     py     pz     px    dxy    dyz    dz2    dxz  x2-y2  fy3x2   fxyz   fyz2    fz3   fxz2   fzx2    fx3    tot
    1  0.264  0.000  0.000  0.000  0.000  0.000  0.000  0.000  0.000  0.000  0.000  0.000  0.000  0.000  0.000  0.000  0.264
    2  0.264  0.000  0.000  0.000  0.000  0.000  0.000  0.000  0.000  0.000  0.000  0.000  0.000  0.000  0.000  0.000  0.264
    3  0.000  0.000  0.000  0.000  0.000  0.000  0.000  0.000  0.000  0.000  0.210  0.000  0.000  0.000  0.000  0.000  0.210
tot    0.528  0.000  0.000  0.000  0.000  0.000  0.000  0.000  0.000  0.000  0.210  0.000  0.000  0.000  0.000  0.000  0.738
```

The filled states of r²SCAN, per eV and atom, summed from VASP's projections with a Gaussian of standard deviation 0.15 eV, and the two spectra in barns per eV and atom, are below. Rows with next to no filled states are left out.

| Binding energy (eV) | H s | H p | Ti s | Ti p | Ti d | Ti f | At 1.5 keV | At 6 keV |
| --- | --- | --- | --- | --- | --- | --- | --- | --- |
| -0.4 | 0.000 | 0.000 | 0.000 | 0.000 | 0.004 | 0.000 | 3 | 0.0107 |
| -0.2 | 0.000 | 0.001 | 0.000 | 0.000 | 0.059 | 0.000 | 9.21 | 0.0332 |
| 0.0 | 0.000 | 0.004 | 0.000 | 0.002 | 0.211 | 0.001 | 17.4 | 0.0639 |
| 0.2 | 0.001 | 0.005 | 0.000 | 0.002 | 0.259 | 0.001 | 21.9 | 0.0833 |
| 0.4 | 0.001 | 0.003 | 0.000 | 0.003 | 0.195 | 0.002 | 21.3 | 0.0862 |
| 0.6 | 0.001 | 0.003 | 0.000 | 0.004 | 0.172 | 0.002 | 19.4 | 0.085 |
| 0.8 | 0.002 | 0.003 | 0.000 | 0.004 | 0.156 | 0.002 | 18.3 | 0.088 |
| 1.0 | 0.002 | 0.003 | 0.000 | 0.005 | 0.160 | 0.002 | 18.2 | 0.095 |
| 1.2 | 0.003 | 0.003 | 0.000 | 0.006 | 0.148 | 0.002 | 18.4 | 0.105 |
| 1.4 | 0.004 | 0.003 | 0.000 | 0.007 | 0.153 | 0.003 | 18.7 | 0.117 |
| 1.6 | 0.003 | 0.003 | 0.001 | 0.008 | 0.143 | 0.002 | 19 | 0.131 |
| 1.8 | 0.003 | 0.003 | 0.001 | 0.009 | 0.142 | 0.002 | 19.2 | 0.148 |
| 2.0 | 0.003 | 0.003 | 0.002 | 0.009 | 0.135 | 0.002 | 19 | 0.164 |
| 2.2 | 0.004 | 0.003 | 0.002 | 0.009 | 0.127 | 0.002 | 17.7 | 0.172 |
| 2.4 | 0.005 | 0.002 | 0.003 | 0.006 | 0.100 | 0.002 | 14.9 | 0.166 |
| 2.6 | 0.004 | 0.002 | 0.003 | 0.004 | 0.069 | 0.001 | 11.4 | 0.147 |
| 2.8 | 0.002 | 0.001 | 0.003 | 0.002 | 0.045 | 0.001 | 8.2 | 0.12 |
| 3.0 | 0.006 | 0.001 | 0.002 | 0.001 | 0.036 | 0.001 | 5.74 | 0.0884 |
| 3.2 | 0.007 | 0.001 | 0.001 | 0.001 | 0.024 | 0.002 | 3.77 | 0.0542 |
| 3.4 | 0.007 | 0.000 | 0.000 | 0.000 | 0.013 | 0.002 | 2.37 | 0.0267 |
| 3.6 | 0.007 | 0.000 | 0.000 | 0.000 | 0.012 | 0.002 | 1.87 | 0.0136 |
| 3.8 | 0.010 | 0.000 | 0.000 | 0.001 | 0.016 | 0.002 | 2.11 | 0.0121 |
| 4.0 | 0.014 | 0.000 | 0.000 | 0.001 | 0.022 | 0.003 | 2.6 | 0.0149 |
| 4.2 | 0.014 | 0.000 | 0.000 | 0.001 | 0.022 | 0.002 | 3.12 | 0.019 |
| 4.4 | 0.016 | 0.000 | 0.000 | 0.002 | 0.025 | 0.003 | 3.93 | 0.0258 |
| 4.6 | 0.024 | 0.000 | 0.000 | 0.003 | 0.035 | 0.004 | 5.12 | 0.0362 |
| 4.8 | 0.026 | 0.000 | 0.000 | 0.004 | 0.037 | 0.004 | 6.69 | 0.0514 |
| 5.0 | 0.034 | 0.000 | 0.000 | 0.006 | 0.047 | 0.004 | 9.21 | 0.0779 |
| 5.2 | 0.044 | 0.001 | 0.000 | 0.011 | 0.058 | 0.005 | 13.8 | 0.13 |
| 5.4 | 0.061 | 0.001 | 0.000 | 0.019 | 0.072 | 0.006 | 22.8 | 0.241 |
| 5.6 | 0.098 | 0.001 | 0.000 | 0.043 | 0.094 | 0.008 | 38.7 | 0.444 |
| 5.8 | 0.168 | 0.001 | 0.000 | 0.088 | 0.132 | 0.011 | 57.2 | 0.685 |
| 6.0 | 0.216 | 0.001 | 0.001 | 0.112 | 0.168 | 0.012 | 65.2 | 0.798 |
| 6.2 | 0.160 | 0.000 | 0.002 | 0.071 | 0.145 | 0.007 | 56.7 | 0.719 |
| 6.4 | 0.111 | 0.000 | 0.005 | 0.037 | 0.121 | 0.003 | 42.8 | 0.605 |
| 6.6 | 0.084 | 0.000 | 0.009 | 0.028 | 0.085 | 0.002 | 34.5 | 0.595 |
| 6.8 | 0.068 | 0.000 | 0.013 | 0.029 | 0.051 | 0.002 | 31.5 | 0.66 |
| 7.0 | 0.057 | 0.000 | 0.015 | 0.024 | 0.040 | 0.002 | 31 | 0.741 |
| 7.2 | 0.060 | 0.000 | 0.020 | 0.025 | 0.039 | 0.002 | 31.7 | 0.83 |
| 7.4 | 0.055 | 0.000 | 0.021 | 0.022 | 0.034 | 0.001 | 32.8 | 0.917 |
| 7.6 | 0.058 | 0.000 | 0.026 | 0.021 | 0.036 | 0.001 | 33.6 | 0.989 |
| 7.8 | 0.054 | 0.000 | 0.027 | 0.019 | 0.032 | 0.001 | 33.2 | 1.02 |
| 8.0 | 0.045 | 0.000 | 0.025 | 0.016 | 0.023 | 0.001 | 31.4 | 0.994 |
| 8.2 | 0.042 | 0.000 | 0.026 | 0.016 | 0.017 | 0.001 | 28.9 | 0.936 |
| 8.4 | 0.032 | 0.000 | 0.021 | 0.013 | 0.010 | 0.001 | 25.7 | 0.852 |
| 8.6 | 0.027 | 0.000 | 0.020 | 0.011 | 0.006 | 0.000 | 23.4 | 0.795 |
| 8.8 | 0.028 | 0.000 | 0.022 | 0.011 | 0.006 | 0.000 | 22.1 | 0.769 |
| 9.0 | 0.023 | 0.000 | 0.019 | 0.009 | 0.004 | 0.000 | 20.2 | 0.717 |
| 9.2 | 0.018 | 0.000 | 0.016 | 0.007 | 0.002 | 0.000 | 18.4 | 0.667 |
| 9.4 | 0.021 | 0.000 | 0.020 | 0.007 | 0.002 | 0.000 | 17.5 | 0.649 |
| 9.6 | 0.017 | 0.000 | 0.017 | 0.006 | 0.001 | 0.000 | 16.2 | 0.609 |
| 9.8 | 0.013 | 0.000 | 0.014 | 0.004 | 0.001 | 0.000 | 14.5 | 0.558 |
| 10.0 | 0.014 | 0.000 | 0.016 | 0.004 | 0.001 | 0.000 | 13.5 | 0.528 |
| 10.2 | 0.012 | 0.000 | 0.014 | 0.003 | 0.000 | 0.000 | 12.2 | 0.486 |
| 10.4 | 0.010 | 0.000 | 0.012 | 0.002 | 0.000 | 0.000 | 10.8 | 0.435 |
| 10.6 | 0.010 | 0.000 | 0.012 | 0.002 | 0.000 | 0.000 | 9.43 | 0.387 |
| 10.8 | 0.007 | 0.000 | 0.009 | 0.001 | 0.000 | 0.000 | 7.87 | 0.328 |
| 11.0 | 0.006 | 0.000 | 0.008 | 0.001 | 0.000 | 0.000 | 6.01 | 0.254 |
| 11.2 | 0.004 | 0.000 | 0.005 | 0.000 | 0.000 | 0.000 | 3.92 | 0.167 |
| 11.4 | 0.001 | 0.000 | 0.002 | 0.000 | 0.000 | 0.000 | 1.95 | 0.084 |

The peaks at 1.5 keV are below. A peak's place in LAK is the energy that has the same share of the electrons above it.

| Phase | Binding energy (eV) | In LAK (eV) | Height (b/eV per atom) | Made of |
| --- | --- | --- | --- | --- |
| TiH2 | 0.3 ± <0.1 | 0.3 | 22.1 | Ti d 93% |
| TiH2 | 6.0 ± 0.3 | 6.3 | 65.2 | Ti p 75%, Ti d 22% |

### YH3, a competing phase

In r²SCAN, on a 5×5×4 mesh, the highest filled level is at 2.7086 eV. The settings and the last cycles are below, and then, as a sample of VASP's projections, those of the highest filled band at the first k-point. The atoms are 18 H, 6 Y, in that order.

```
ENCUT = 500
ISMEAR = 0
SIGMA = 0.03
METAGGA = R2SCAN
LORBIT = 1
RWIGS = 0.6 1.45

       N       E                     dE             d eps       ncg     rms          rms(c)
DAV:   6    -0.201134891341E+03    0.42823E-03   -0.82909E-04  2264   0.105E-01    0.212E-01
DAV:   7    -0.201134883310E+03    0.80317E-05   -0.12874E-04  2368   0.390E-02
   1 F= -.20113488E+03 E0= -.20113488E+03  d E =-.460431E-05

band    42 # energy    2.70862908 # occ.  1.99662940
ion      s     py     pz     px    dxy    dyz    dz2    dxz  x2-y2  fy3x2   fxyz   fyz2    fz3   fxz2   fzx2    fx3    tot
    1  0.035  0.000  0.000  0.000  0.000  0.000  0.000  0.000  0.000  0.000  0.000  0.000  0.000  0.000  0.000  0.000  0.035
    2  0.035  0.000  0.000  0.000  0.000  0.000  0.000  0.000  0.000  0.000  0.000  0.000  0.000  0.000  0.000  0.000  0.035
    3  0.035  0.000  0.000  0.000  0.000  0.000  0.000  0.000  0.000  0.000  0.000  0.000  0.000  0.000  0.000  0.000  0.035
    4  0.035  0.000  0.000  0.000  0.000  0.000  0.000  0.000  0.000  0.000  0.000  0.000  0.000  0.000  0.000  0.000  0.035
    5  0.035  0.000  0.000  0.000  0.000  0.000  0.000  0.000  0.000  0.000  0.000  0.000  0.000  0.000  0.000  0.000  0.035
    6  0.035  0.000  0.000  0.000  0.000  0.000  0.000  0.000  0.000  0.000  0.000  0.000  0.000  0.000  0.000  0.000  0.035
    7  0.034  0.000  0.000  0.000  0.000  0.000  0.000  0.000  0.000  0.000  0.000  0.000  0.000  0.000  0.000  0.000  0.034
    8  0.034  0.000  0.000  0.000  0.000  0.000  0.000  0.000  0.000  0.000  0.000  0.000  0.000  0.000  0.000  0.000  0.034
    9  0.034  0.000  0.000  0.000  0.000  0.000  0.000  0.000  0.000  0.000  0.000  0.000  0.000  0.000  0.000  0.000  0.034
   10  0.034  0.000  0.000  0.000  0.000  0.000  0.000  0.000  0.000  0.000  0.000  0.000  0.000  0.000  0.000  0.000  0.034
   11  0.034  0.000  0.000  0.000  0.000  0.000  0.000  0.000  0.000  0.000  0.000  0.000  0.000  0.000  0.000  0.000  0.034
   12  0.034  0.000  0.000  0.000  0.000  0.000  0.000  0.000  0.000  0.000  0.000  0.000  0.000  0.000  0.000  0.000  0.034
   13  0.002  0.000  0.000  0.000  0.000  0.000  0.000  0.000  0.000  0.000  0.000  0.000  0.000  0.000  0.000  0.000  0.002
   14  0.002  0.000  0.000  0.000  0.000  0.000  0.000  0.000  0.000  0.000  0.000  0.000  0.000  0.000  0.000  0.000  0.002
   15  0.001  0.000  0.000  0.000  0.000  0.000  0.000  0.000  0.000  0.000  0.000  0.000  0.000  0.000  0.000  0.000  0.001
   16  0.001  0.000  0.000  0.000  0.000  0.000  0.000  0.000  0.000  0.000  0.000  0.000  0.000  0.000  0.000  0.000  0.001
   17  0.001  0.000  0.000  0.000  0.000  0.000  0.000  0.000  0.000  0.000  0.000  0.000  0.000  0.000  0.000  0.000  0.001
   18  0.001  0.000  0.000  0.000  0.000  0.000  0.000  0.000  0.000  0.000  0.000  0.000  0.000  0.000  0.000  0.000  0.001
   19  0.000  0.001  0.000  0.000  0.000  0.000  0.000  0.000  0.000  0.000  0.000  0.000  0.007  0.000  0.000  0.000  0.009
   20  0.000  0.000  0.000  0.001  0.000  0.000  0.000  0.000  0.001  0.000  0.000  0.000  0.007  0.000  0.000  0.000  0.009
   21  0.000  0.001  0.000  0.000  0.000  0.000  0.000  0.000  0.000  0.000  0.000  0.000  0.007  0.000  0.000  0.000  0.009
   22  0.000  0.001  0.000  0.000  0.000  0.000  0.000  0.000  0.000  0.000  0.000  0.000  0.007  0.000  0.000  0.000  0.009
   23  0.000  0.000  0.000  0.001  0.000  0.000  0.000  0.000  0.001  0.000  0.000  0.000  0.007  0.000  0.000  0.000  0.009
   24  0.000  0.001  0.000  0.000  0.000  0.000  0.000  0.000  0.000  0.000  0.000  0.000  0.007  0.000  0.000  0.000  0.009
tot    0.420  0.002  0.003  0.002  0.002  0.001  0.000  0.001  0.002  0.000  0.000  0.001  0.041  0.001  0.000  0.000  0.476
```

In LAK, on a 5×5×4 mesh, the highest filled level is at 2.7401 eV. The settings and the last cycles are below, and then, as a sample of VASP's projections, those of the highest filled band at the first k-point. The atoms are 18 H, 6 Y, in that order.

```
ENCUT = 500
ISMEAR = 0
SIGMA = 0.03
METAGGA = LAK
LORBIT = 1
RWIGS = 0.6 1.45

       N       E                     dE             d eps       ncg     rms          rms(c)
DAV:   7     0.186351495155E+02   -0.92682E-05   -0.32451E-04  2512   0.702E-02    0.551E-02
DAV:   8     0.186351267245E+02   -0.22791E-04   -0.13815E-05  1600   0.155E-02
   1 F= 0.18635127E+02 E0= 0.18635127E+02  d E =-.112394E-19

band    42 # energy    2.74008785 # occ.  2.00000000
ion      s     py     pz     px    dxy    dyz    dz2    dxz  x2-y2  fy3x2   fxyz   fyz2    fz3   fxz2   fzx2    fx3    tot
    1  0.035  0.000  0.000  0.000  0.000  0.000  0.000  0.000  0.000  0.000  0.000  0.000  0.000  0.000  0.000  0.000  0.035
    2  0.035  0.000  0.000  0.000  0.000  0.000  0.000  0.000  0.000  0.000  0.000  0.000  0.000  0.000  0.000  0.000  0.035
    3  0.035  0.000  0.000  0.000  0.000  0.000  0.000  0.000  0.000  0.000  0.000  0.000  0.000  0.000  0.000  0.000  0.035
    4  0.035  0.000  0.000  0.000  0.000  0.000  0.000  0.000  0.000  0.000  0.000  0.000  0.000  0.000  0.000  0.000  0.035
    5  0.035  0.000  0.000  0.000  0.000  0.000  0.000  0.000  0.000  0.000  0.000  0.000  0.000  0.000  0.000  0.000  0.035
    6  0.035  0.000  0.000  0.000  0.000  0.000  0.000  0.000  0.000  0.000  0.000  0.000  0.000  0.000  0.000  0.000  0.035
    7  0.034  0.000  0.000  0.000  0.000  0.000  0.000  0.000  0.000  0.000  0.000  0.000  0.000  0.000  0.000  0.000  0.034
    8  0.034  0.000  0.000  0.000  0.000  0.000  0.000  0.000  0.000  0.000  0.000  0.000  0.000  0.000  0.000  0.000  0.034
    9  0.034  0.000  0.000  0.000  0.000  0.000  0.000  0.000  0.000  0.000  0.000  0.000  0.000  0.000  0.000  0.000  0.034
   10  0.034  0.000  0.000  0.000  0.000  0.000  0.000  0.000  0.000  0.000  0.000  0.000  0.000  0.000  0.000  0.000  0.034
   11  0.034  0.000  0.000  0.000  0.000  0.000  0.000  0.000  0.000  0.000  0.000  0.000  0.000  0.000  0.000  0.000  0.034
   12  0.034  0.000  0.000  0.000  0.000  0.000  0.000  0.000  0.000  0.000  0.000  0.000  0.000  0.000  0.000  0.000  0.034
   13  0.002  0.000  0.000  0.000  0.000  0.000  0.000  0.000  0.000  0.000  0.000  0.000  0.000  0.000  0.000  0.000  0.002
   14  0.002  0.000  0.000  0.000  0.000  0.000  0.000  0.000  0.000  0.000  0.000  0.000  0.000  0.000  0.000  0.000  0.002
   15  0.001  0.000  0.000  0.000  0.000  0.000  0.000  0.000  0.000  0.000  0.000  0.000  0.000  0.000  0.000  0.000  0.001
   16  0.001  0.000  0.000  0.000  0.000  0.000  0.000  0.000  0.000  0.000  0.000  0.000  0.000  0.000  0.000  0.000  0.001
   17  0.001  0.000  0.000  0.000  0.000  0.000  0.000  0.000  0.000  0.000  0.000  0.000  0.000  0.000  0.000  0.000  0.001
   18  0.001  0.000  0.000  0.000  0.000  0.000  0.000  0.000  0.000  0.000  0.000  0.000  0.000  0.000  0.000  0.000  0.001
   19  0.000  0.001  0.000  0.000  0.000  0.000  0.000  0.000  0.000  0.000  0.000  0.000  0.007  0.000  0.000  0.000  0.009
   20  0.000  0.000  0.000  0.001  0.000  0.000  0.000  0.000  0.000  0.000  0.000  0.000  0.007  0.000  0.000  0.000  0.009
   21  0.000  0.001  0.000  0.000  0.000  0.000  0.000  0.000  0.000  0.000  0.000  0.000  0.007  0.000  0.000  0.000  0.009
   22  0.000  0.001  0.000  0.000  0.000  0.000  0.000  0.000  0.000  0.000  0.000  0.000  0.007  0.000  0.000  0.000  0.009
   23  0.000  0.000  0.000  0.001  0.000  0.000  0.000  0.000  0.000  0.000  0.000  0.000  0.007  0.000  0.000  0.000  0.009
   24  0.000  0.001  0.000  0.000  0.000  0.000  0.000  0.000  0.000  0.000  0.000  0.000  0.007  0.000  0.000  0.000  0.009
tot    0.419  0.002  0.003  0.002  0.001  0.001  0.000  0.001  0.001  0.000  0.000  0.001  0.041  0.001  0.000  0.000  0.474
```

The filled states of r²SCAN, per eV and atom, summed from VASP's projections with a Gaussian of standard deviation 0.15 eV, and the two spectra in barns per eV and atom, are below. Rows with next to no filled states are left out.

| Binding energy (eV) | H s | Y s | Y p | Y d | Y f | At 1.5 keV | At 6 keV |
| --- | --- | --- | --- | --- | --- | --- | --- |
| 0.2 | 0.002 | 0.000 | 0.000 | 0.000 | 0.000 | 0.33 | 0.004 |
| 0.4 | 0.006 | 0.000 | 0.000 | 0.001 | 0.001 | 0.557 | 0.00636 |
| 0.6 | 0.004 | 0.000 | 0.000 | 0.001 | 0.000 | 0.804 | 0.00845 |
| 0.8 | 0.003 | 0.000 | 0.000 | 0.001 | 0.000 | 1.46 | 0.0142 |
| 1.0 | 0.013 | 0.000 | 0.000 | 0.005 | 0.001 | 2.53 | 0.0242 |
| 1.2 | 0.013 | 0.000 | 0.000 | 0.005 | 0.001 | 3.46 | 0.0334 |
| 1.4 | 0.012 | 0.000 | 0.000 | 0.006 | 0.001 | 4.74 | 0.0475 |
| 1.6 | 0.020 | 0.000 | 0.000 | 0.011 | 0.002 | 7.09 | 0.0741 |
| 1.8 | 0.031 | 0.000 | 0.001 | 0.017 | 0.002 | 9.57 | 0.103 |
| 2.0 | 0.028 | 0.000 | 0.001 | 0.015 | 0.002 | 11.6 | 0.131 |
| 2.2 | 0.032 | 0.000 | 0.001 | 0.018 | 0.002 | 15.2 | 0.181 |
| 2.4 | 0.054 | 0.001 | 0.002 | 0.033 | 0.003 | 20.6 | 0.256 |
| 2.6 | 0.059 | 0.001 | 0.002 | 0.037 | 0.003 | 26.1 | 0.349 |
| 2.8 | 0.056 | 0.001 | 0.003 | 0.034 | 0.003 | 35.9 | 0.542 |
| 3.0 | 0.102 | 0.001 | 0.009 | 0.060 | 0.004 | 54.3 | 0.908 |
| 3.2 | 0.157 | 0.002 | 0.018 | 0.089 | 0.005 | 73.2 | 1.28 |
| 3.4 | 0.156 | 0.001 | 0.019 | 0.087 | 0.004 | 80.9 | 1.45 |
| 3.6 | 0.144 | 0.001 | 0.016 | 0.082 | 0.004 | 79.9 | 1.46 |
| 3.8 | 0.130 | 0.001 | 0.019 | 0.070 | 0.003 | 78.8 | 1.54 |
| 4.0 | 0.136 | 0.001 | 0.026 | 0.065 | 0.002 | 78.6 | 1.67 |
| 4.2 | 0.118 | 0.001 | 0.027 | 0.050 | 0.002 | 73 | 1.66 |
| 4.4 | 0.087 | 0.001 | 0.022 | 0.033 | 0.001 | 61.9 | 1.48 |
| 4.6 | 0.079 | 0.003 | 0.017 | 0.033 | 0.001 | 50.5 | 1.25 |
| 4.8 | 0.061 | 0.004 | 0.011 | 0.025 | 0.000 | 40.6 | 1.06 |
| 5.0 | 0.045 | 0.005 | 0.008 | 0.016 | 0.000 | 34.1 | 0.979 |
| 5.2 | 0.048 | 0.006 | 0.010 | 0.014 | 0.000 | 32.2 | 1.01 |
| 5.4 | 0.052 | 0.008 | 0.010 | 0.014 | 0.000 | 31.3 | 1.05 |
| 5.6 | 0.040 | 0.007 | 0.007 | 0.010 | 0.000 | 29.5 | 1.04 |
| 5.8 | 0.042 | 0.008 | 0.008 | 0.008 | 0.000 | 27.9 | 1.04 |
| 6.0 | 0.042 | 0.009 | 0.008 | 0.007 | 0.000 | 25.6 | 0.996 |
| 6.2 | 0.029 | 0.007 | 0.005 | 0.005 | 0.000 | 21.3 | 0.858 |
| 6.4 | 0.020 | 0.006 | 0.004 | 0.003 | 0.000 | 18.1 | 0.766 |
| 6.6 | 0.029 | 0.009 | 0.005 | 0.003 | 0.000 | 17.2 | 0.759 |
| 6.8 | 0.024 | 0.008 | 0.004 | 0.002 | 0.000 | 15 | 0.678 |
| 7.0 | 0.012 | 0.004 | 0.002 | 0.001 | 0.000 | 11.3 | 0.531 |
| 7.2 | 0.013 | 0.005 | 0.002 | 0.000 | 0.000 | 9.63 | 0.471 |
| 7.4 | 0.017 | 0.006 | 0.002 | 0.000 | 0.000 | 9.06 | 0.457 |
| 7.6 | 0.011 | 0.004 | 0.001 | 0.000 | 0.000 | 7.38 | 0.382 |
| 7.8 | 0.007 | 0.003 | 0.001 | 0.000 | 0.000 | 5.43 | 0.291 |
| 8.0 | 0.007 | 0.003 | 0.000 | 0.000 | 0.000 | 4.13 | 0.23 |
| 8.2 | 0.005 | 0.002 | 0.000 | 0.000 | 0.000 | 2.9 | 0.166 |
| 8.4 | 0.002 | 0.001 | 0.000 | 0.000 | 0.000 | 1.56 | 0.0907 |
| 8.6 | 0.000 | 0.000 | 0.000 | 0.000 | 0.000 | 0.585 | 0.0346 |
| 22.4 | 0.000 | 0.000 | 0.004 | 0.000 | 0.000 | 262 | 8.36 |
| 22.6 | 0.000 | 0.000 | 0.155 | 0.000 | 0.000 | 1090 | 34.8 |
| 22.8 | 0.001 | 0.000 | 1.272 | 0.000 | 0.000 | 2650 | 84.3 |
| 23.0 | 0.003 | 0.000 | 2.656 | 0.000 | 0.000 | 3860 | 123 |
| 23.2 | 0.006 | 0.000 | 2.075 | 0.000 | 0.000 | 3500 | 112 |
| 23.4 | 0.004 | 0.000 | 0.800 | 0.000 | 0.000 | 2030 | 64.8 |
| 23.6 | 0.001 | 0.000 | 0.099 | 0.000 | 0.000 | 752 | 24 |
| 23.8 | 0.000 | 0.000 | 0.003 | 0.000 | 0.000 | 171 | 5.46 |

The peaks at 1.5 keV are below. A peak's place in LAK is the energy that has the same share of the electrons above it.

| Phase | Binding energy (eV) | In LAK (eV) | Height (b/eV per atom) | Made of |
| --- | --- | --- | --- | --- |
| YH3 | 3.4 ± 0.1 | 3.3 | 80.9 | Y d 59%, Y p 37% |
| YH3 | 23.1 ± 0.1 | 23.2 | 3890 | Y p 100% |

### Pb, a competing phase

In r²SCAN, on a 13×13×13 mesh, the Fermi level is at 3.7157 eV. The settings and the last cycles are below, and then, as a sample of VASP's projections, those of the highest filled band at the first k-point. The atoms are 1 Pb, in that order.

```
ENCUT = 500
ISMEAR = 0
SIGMA = 0.1
METAGGA = R2SCAN
LORBIT = 1
RWIGS = 1.45

       N       E                     dE             d eps       ncg     rms          rms(c)
DAV:   6    -0.560478655149E+02   -0.20123E-05   -0.41151E-07  2760   0.127E-02    0.625E-04
DAV:   7    -0.560478663838E+02   -0.86895E-06   -0.92172E-08  1856   0.382E-03
   1 F= -.56047866E+02 E0= -.56046453E+02  d E =-.282617E-02

band     7 # energy   -8.60675709 # occ.  2.00000000
ion      s     py     pz     px    dxy    dyz    dz2    dxz  x2-y2  fy3x2   fxyz   fyz2    fz3   fxz2   fzx2    fx3    tot
    1  0.534  0.000  0.000  0.000  0.000  0.000  0.000  0.000  0.000  0.000  0.000  0.000  0.000  0.000  0.000  0.000  0.534
```

In LAK, on a 13×13×13 mesh, the Fermi level is at 4.1337 eV. The settings and the last cycles are below, and then, as a sample of VASP's projections, those of the highest filled band at the first k-point. The atoms are 1 Pb, in that order.

```
ENCUT = 500
ISMEAR = 0
SIGMA = 0.1
METAGGA = LAK
LORBIT = 1
RWIGS = 1.45

       N       E                     dE             d eps       ncg     rms          rms(c)
DAV:   8     0.543987261571E+02    0.18028E-05   -0.38584E-07  2160   0.994E-03    0.299E-04
DAV:   9     0.543987269377E+02    0.78067E-06   -0.16968E-07  1600   0.110E-02
   1 F= 0.54398727E+02 E0= 0.54400453E+02  d E =-.345284E-02

band     7 # energy   -8.39794423 # occ.  2.00000000
ion      s     py     pz     px    dxy    dyz    dz2    dxz  x2-y2  fy3x2   fxyz   fyz2    fz3   fxz2   fzx2    fx3    tot
    1  0.543  0.000  0.000  0.000  0.000  0.000  0.000  0.000  0.000  0.000  0.000  0.000  0.000  0.000  0.000  0.000  0.543
```

The filled states of r²SCAN, per eV and atom, summed from VASP's projections with a Gaussian of standard deviation 0.15 eV, and the two spectra in barns per eV and atom, are below. Rows with next to no filled states are left out.

| Binding energy (eV) | Pb s | Pb p | Pb d | At 1.5 keV | At 6 keV |
| --- | --- | --- | --- | --- | --- |
| -0.4 | 0.000 | 0.002 | 0.000 | 16.2 | 1.07 |
| -0.2 | 0.005 | 0.022 | 0.001 | 51.9 | 3.41 |
| 0.0 | 0.016 | 0.090 | 0.007 | 104 | 6.82 |
| 0.2 | 0.016 | 0.121 | 0.011 | 147 | 9.59 |
| 0.4 | 0.018 | 0.124 | 0.010 | 175 | 11.6 |
| 0.6 | 0.040 | 0.154 | 0.009 | 205 | 13.7 |
| 0.8 | 0.039 | 0.188 | 0.013 | 231 | 15.5 |
| 1.0 | 0.033 | 0.199 | 0.014 | 233 | 15.6 |
| 1.2 | 0.039 | 0.165 | 0.009 | 201 | 13.7 |
| 1.4 | 0.029 | 0.091 | 0.004 | 174 | 12 |
| 1.6 | 0.043 | 0.131 | 0.005 | 191 | 13.3 |
| 1.8 | 0.056 | 0.216 | 0.009 | 233 | 16.1 |
| 2.0 | 0.043 | 0.195 | 0.009 | 258 | 17.8 |
| 2.2 | 0.037 | 0.223 | 0.010 | 280 | 19.3 |
| 2.4 | 0.045 | 0.290 | 0.012 | 298 | 20.5 |
| 2.6 | 0.036 | 0.258 | 0.010 | 281 | 19.3 |
| 2.8 | 0.020 | 0.193 | 0.008 | 240 | 16.5 |
| 3.0 | 0.016 | 0.197 | 0.007 | 202 | 13.9 |
| 3.2 | 0.015 | 0.152 | 0.005 | 161 | 11.1 |
| 3.4 | 0.009 | 0.099 | 0.003 | 119 | 8.28 |
| 3.6 | 0.004 | 0.077 | 0.002 | 90.5 | 6.3 |
| 3.8 | 0.005 | 0.080 | 0.002 | 72.8 | 5.09 |
| 4.0 | 0.002 | 0.055 | 0.001 | 53.8 | 3.79 |
| 4.2 | 0.001 | 0.030 | 0.000 | 33.3 | 2.36 |
| 4.4 | 0.000 | 0.017 | 0.000 | 17.1 | 1.22 |
| 4.6 | 0.000 | 0.002 | 0.000 | 6.59 | 0.473 |
| 6.6 | 0.001 | 0.000 | 0.000 | 21.8 | 1.66 |
| 6.8 | 0.035 | 0.000 | 0.000 | 84.7 | 6.47 |
| 7.0 | 0.216 | 0.001 | 0.002 | 202 | 15.4 |
| 7.2 | 0.430 | 0.004 | 0.004 | 317 | 24.1 |
| 7.4 | 0.419 | 0.006 | 0.004 | 368 | 28 |
| 7.6 | 0.393 | 0.008 | 0.005 | 379 | 28.7 |
| 7.8 | 0.419 | 0.011 | 0.006 | 384 | 29 |
| 8.0 | 0.418 | 0.011 | 0.007 | 380 | 28.6 |
| 8.2 | 0.349 | 0.011 | 0.007 | 374 | 28 |
| 8.4 | 0.414 | 0.014 | 0.009 | 377 | 28.1 |
| 8.6 | 0.409 | 0.015 | 0.009 | 357 | 26.6 |
| 8.8 | 0.290 | 0.013 | 0.006 | 300 | 22.4 |
| 9.0 | 0.219 | 0.011 | 0.004 | 252 | 18.8 |
| 9.2 | 0.253 | 0.014 | 0.005 | 233 | 17.4 |
| 9.4 | 0.227 | 0.013 | 0.004 | 217 | 16.3 |
| 9.6 | 0.204 | 0.012 | 0.003 | 191 | 14.4 |
| 9.8 | 0.149 | 0.009 | 0.002 | 167 | 12.6 |
| 10.0 | 0.161 | 0.009 | 0.002 | 159 | 12 |
| 10.2 | 0.187 | 0.010 | 0.002 | 155 | 11.8 |
| 10.4 | 0.138 | 0.007 | 0.001 | 138 | 10.5 |
| 10.6 | 0.113 | 0.006 | 0.001 | 121 | 9.27 |
| 10.8 | 0.133 | 0.006 | 0.001 | 116 | 8.87 |
| 11.0 | 0.127 | 0.005 | 0.001 | 107 | 8.24 |
| 11.2 | 0.090 | 0.003 | 0.000 | 93.8 | 7.22 |
| 11.4 | 0.097 | 0.003 | 0.000 | 83.6 | 6.45 |
| 11.6 | 0.086 | 0.002 | 0.000 | 73.4 | 5.68 |
| 11.8 | 0.065 | 0.001 | 0.000 | 59.8 | 4.64 |
| 12.0 | 0.055 | 0.001 | 0.000 | 44.5 | 3.45 |
| 12.2 | 0.030 | 0.000 | 0.000 | 27.4 | 2.13 |
| 12.4 | 0.008 | 0.000 | 0.000 | 12.4 | 0.967 |
| 12.6 | 0.001 | 0.000 | 0.000 | 3.8 | 0.295 |
| 17.0 | 0.000 | 0.000 | 0.027 | 3360 | 134 |
| 17.2 | 0.000 | 0.000 | 1.046 | 14100 | 562 |
| 17.4 | 0.001 | 0.001 | 8.485 | 34900 | 1390 |
| 17.6 | 0.004 | 0.003 | 18.807 | 51700 | 2060 |
| 17.8 | 0.006 | 0.003 | 15.427 | 46700 | 1860 |
| 18.0 | 0.002 | 0.001 | 4.255 | 25500 | 1020 |
| 18.2 | 0.000 | 0.000 | 0.305 | 8360 | 332 |
| 18.4 | 0.000 | 0.000 | 0.005 | 1600 | 63.8 |

The peaks at 1.5 keV are below. A peak's place in LAK is the energy that has the same share of the electrons above it.

| Phase | Binding energy (eV) | In LAK (eV) | Height (b/eV per atom) | Made of |
| --- | --- | --- | --- | --- |
| Pb | 0.9 ± <0.1 | 0.9 | 236 | Pb p 67%, Pb d 19%, Pb s 13% |
| Pb | 2.4 ± <0.1 | 2.4 | 298 | Pb p 75%, Pb d 14%, Pb s 11% |
| Pb | 7.8 ± 0.3 | 8.1 | 384 | Pb s 92% |
| Pb | 17.7 ± 0.3 | 18.0 | 52300 | Pb d 100% |

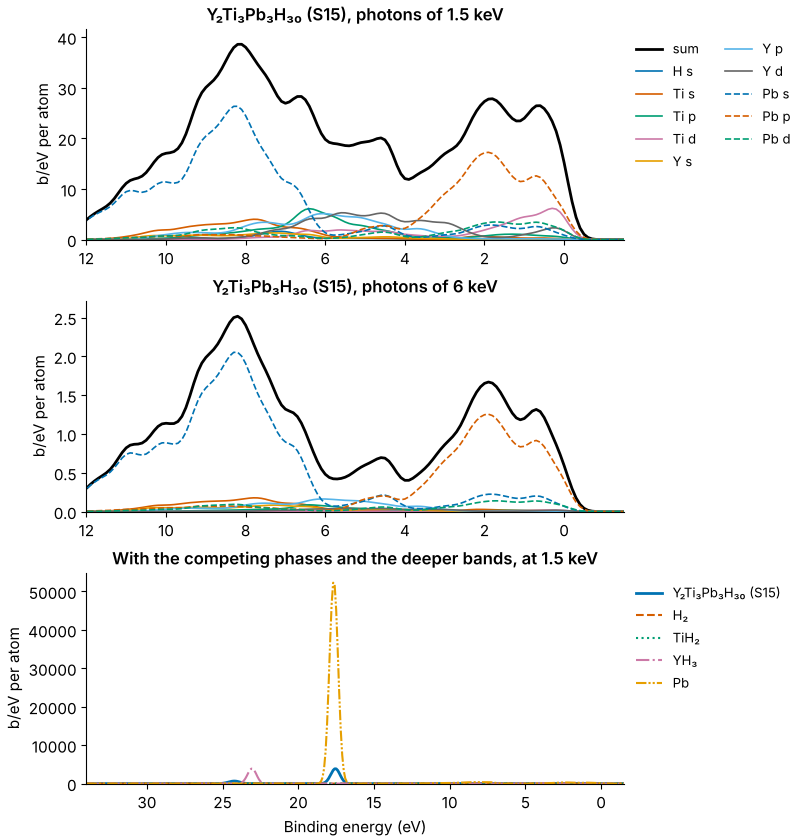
The valence photoemission of Y2Ti3Pb3H30 (S15) in r²SCAN without spin–orbit coupling, by orbital at two photon energies, and beside its competing phases. Each crystal's energies are counted from its own valence top, or Fermi level if it has no gap, and lines are drawn 0.6 eV wide. The first two panels are scaled to the upper band, so a deeper peak may run off them.

Each is the whole time from the start to the converged result. Like runs can differ several times over from one machine to another.

```
```

## Native point defects in polymorph S15 of Y₂Ti₃Pb₃H₃₀

### The set-up

The host is state S15. Its space group is P1, with 38 atoms in its smallest cell.

Each defect is put in a supercell of 76 atoms, whose edges are 4.71, 4.71 and 40.21 Å and whose angles are 88.1°, 91.1° and 91.3°. A defect lies 4.71 Å from its nearest image. The supercell's vectors are the rows (1, −1, 0), (1, 1, 0) and (0, 0, 1) in the small cell's. The cell is held at the perfect crystal's size and shape, as suits a dilute defect, and all the atoms move, with no symmetry imposed.

The energies are from VASP in r²SCAN+rVV10, with plane waves to 330 eV and lighter PAW datasets than the crystal's own relaxation had, as is usual for supercells. The supercell's k-mesh is 5×5×1, with a Gaussian smearing of 0.1 eV. The atoms are relaxed on it. A mesh with one more point along each axis then gives the energies that are used, and the difference measures their error. VASP's output for the small cell, with these settings, ended as follows.

```
       N       E                     dE             d eps       ncg     rms          rms(c)
...
DAV:  31    -0.355570083324E+03    0.95727E-02   -0.37419E-03 12990   0.272E-01    0.879E-02
DAV:  32    -0.355566956031E+03    0.31273E-02   -0.30560E-03 13270   0.234E-01    0.513E-02
DAV:  33    -0.355566716648E+03    0.23938E-03   -0.21949E-03 10820   0.957E-02    0.474E-02
DAV:  34    -0.355566311327E+03    0.40532E-03   -0.14392E-04 12920   0.571E-02    0.434E-02
DAV:  35    -0.355566131897E+03    0.17943E-03   -0.17917E-04 11170   0.371E-02    0.413E-02
DAV:  36    -0.355565748815E+03    0.38308E-03   -0.13834E-04 11940   0.831E-02    0.268E-02
DAV:  37    -0.355565651807E+03    0.97009E-04   -0.13548E-04 11640   0.477E-02    0.269E-02
DAV:  38    -0.355565650798E+03    0.10081E-05   -0.86176E-05 10510   0.215E-02
   1 F= -.35556565E+03 E0= -.35555064E+03  d E =-.300239E-01

  free  energy   TOTEN  =      -355.56565080 eV
  energy  without entropy=     -355.53562695  energy(sigma->0) =     -355.55063887
```

VASP's last iterations for it, and its energy in eV, were these.

```
       N       E                     dE             d eps       ncg     rms          rms(c)
...
DAV:   6    -0.711218947915E+03    0.17334E-01   -0.11956E-01  5760   0.126E+00    0.455E-01
DAV:   7    -0.711220875476E+03   -0.19276E-02   -0.26651E-02  5456   0.592E-01    0.381E-01
DAV:   8    -0.711220818595E+03    0.56880E-04   -0.14166E-02  5568   0.536E-01    0.381E-01
DAV:   9    -0.711219708937E+03    0.11097E-02   -0.57392E-03  5252   0.321E-01    0.163E-01
DAV:  10    -0.711219712772E+03   -0.38353E-05   -0.16192E-03  4456   0.170E-01    0.796E-02
DAV:  11    -0.711219796698E+03   -0.83926E-04   -0.10222E-03  4320   0.140E-01
   1 F= -.71121980E+03 E0= -.71119114E+03  d E =-.573095E-01

  free  energy   TOTEN  =      -711.21979670 eV
  energy  without entropy=     -711.16248724  energy(sigma->0) =     -711.19114197
```

With the second sampling of k, which measures the error of the first, it gave this.

```
   1 F= -.71115564E+03 E0= -.71112277E+03  d E =-.657296E-01
```

With these settings the largest force in the small cell was 0.024 eV/Å, so its atoms were relaxed again, which left 0.073 eV/Å on a 10×10×1 mesh. The perfect supercell's energy is −711.1911 eV, or −9.3578 eV per atom, against −355.5506/38 = −9.3566 from the small cell on that mesh. On the denser mesh the supercell's is −711.1228 eV, which is the one that the defects are compared with. The runs have no spin.

A defect's formation energy is

E_f = E_defect − E_perfect − Σ n_i μ_i,

where n_i atoms of element i are added from a reservoir at the chemical potential μ_i. With no gap to speak of in these runs, the electrons screen any charge, so only neutral cells are needed.

### The chemical potentials

The potentials must add up to the crystal's energy, and mustn't be so high that another phase would grow instead. From the competing phases that the structure search had relaxed in its learned potential, those that bound this region were picked, with the pure elements, and calculated with the supercells' settings. Each takes the form that that potential puts lowest at 0 K, or a nearly equal one, so molecular elements are solids or lone molecules with no thermal energy. A phase whose cell had already been relaxed in DFT, for the crystal's stability, keeps that cell, and only its atoms move.

VASP's last line for each phase is this, with the cell that it's for.

```
Y2              1 F= -.40087421E+02 E0= -.40079581E+02  d E =-.156800E-01
H2Ti1           1 F= -.21170366E+02 E0= -.21165597E+02  d E =-.953911E-02
H18Y6           1 F= -.19943032E+03 E0= -.19943032E+03  d E =-.596925E-05
Ti2             1 F= -.25398549E+02 E0= -.25394158E+02  d E =-.878273E-02
Pb1             1 F= -.55903597E+02 E0= -.55900415E+02  d E =-.636290E-02
H4              1 F= -.13595970E+02 E0= -.13595970E+02  d E =-.152886E-25
```

A phase's energy is its E0 over its atoms, and its formation energy is that less the pure elements' in the same proportions. For the crystal that is −9.3566 − (0.0526 × (−20.0398) + 0.0789 × (−12.6971) + 0.0789 × (−55.9004) + 0.7895 × (−3.3990)) = −0.203 eV per atom.

| Phase | Space group | Energy (eV/atom) | Formation energy (eV/atom) | In the learned potential | Source |
|---|---|---|---|---|---|
| Y | P6_3/mmc | −20.0398 | 0.000 | 0.000 | DFT |
| TiH₂ | I4/mmm | −7.0552 | −0.557 | −0.476 | DFT |
| YH₃ | P6_3cm | −8.3096 | −0.750 | −0.675 | DFT |
| Ti | P6_3/mmc | −12.6971 | 0.000 | 0.000 | DFT |
| Pb | Fm-3m | −55.9004 | 0.000 | 0.000 | DFT |
| H | P6_3/mmc | −3.3990 | 0.000 | 0.000 | DFT |
| Y₂Ti₃Pb₃H₃₀ | P1 | −9.3566 | −0.203 |  | DFT |

With these settings the crystal lies 87 meV per atom above a mixture of TiH₂, YH₃, Pb and H, so no chemical potentials make it stable. A choice has to be made, and the one made here is to raise every other phase by those 87 meV per atom. The crystal then just touches that mixture, and the potentials can move only as far as the mixture's own can. This describes a metastable crystal that is kept from splitting, and a potential can exceed its pure element's by that much.

Writing Δμ for a potential less the pure element's, the crystal requires 0.0526 Δμ(Y) + 0.0789 Δμ(Ti) + 0.0789 Δμ(Pb) + 0.7895 Δμ(H) = −0.203 eV. The region's corners are these, in eV.

| Δμ(Y) | Δμ(Ti) | Δμ(Pb) | Phases that it touches |
|---|---|---|---|
| −2.91 | −1.58 | 0.09 | TiH₂, YH₃, Pb, H |

So the neighbouring phases leave the potentials no room, and there is only one condition, fixed by those rival phases.

### Choosing each defect's site

The small cell has 38 distinct sites, and the widest corners of the atoms' Voronoi cells give 8 distinct voids. Its vectors are (3.292, −0.014, 0.009), (0.015, 3.368, −0.009) and (0.298, 1.559, 40.183) Å.

| Site | Fractional coordinates | In the small cell | Nearest atom (Å) |
|---|---|---|---|
| Y1 | 0.368 0.118 0.833 | 1 |  |
| Y2 | 0.860 0.586 0.907 | 1 |  |
| Ti1 | 0.379 0.017 0.066 | 1 |  |
| Ti2 | 0.358 0.061 0.966 | 1 |  |
| Ti3 | 0.867 0.539 0.016 | 1 |  |
| Pb1 | 0.024 0.491 0.127 | 1 |  |
| Pb2 | 0.952 0.431 0.263 | 1 |  |
| Pb3 | 0.464 0.958 0.202 | 1 |  |
| H1 | 0.319 0.896 0.455 | 1 |  |
| H2 | 0.278 0.862 0.562 | 1 |  |
| H3 | 0.801 0.387 0.494 | 1 |  |
| H4 | 0.432 0.811 0.440 | 1 |  |
| H5 | 0.872 0.244 0.619 | 1 |  |
| H6 | 0.759 0.351 0.606 | 1 |  |
| H7 | 0.369 0.527 0.044 | 1 |  |
| H8 | 0.368 0.550 0.991 | 1 |  |
| H9 | 0.361 0.084 0.913 | 1 |  |
| H10 | 0.864 0.102 0.872 | 1 |  |
| H11 | 0.364 0.602 0.870 | 1 |  |
| H12 | 0.870 0.619 0.833 | 1 |  |
| H13 | 0.858 0.050 0.991 | 1 |  |
| H14 | 0.875 0.028 0.041 | 1 |  |
| H15 | 0.357 0.571 0.943 | 1 |  |
| H16 | 0.859 0.071 0.943 | 1 |  |
| H17 | 0.939 0.332 0.403 | 1 |  |
| H18 | 0.909 0.282 0.508 | 1 |  |
| H19 | 0.360 0.728 0.664 | 1 |  |
| H20 | 0.251 0.816 0.678 | 1 |  |
| H21 | 0.256 0.641 0.786 | 1 |  |
| H22 | 0.756 0.288 0.720 | 1 |  |
| H23 | 0.395 0.767 0.549 | 1 |  |
| H24 | 0.443 0.867 0.336 | 1 |  |
| H25 | 0.872 0.133 0.799 | 1 |  |
| H26 | 0.873 0.008 0.088 | 1 |  |
| H27 | 0.489 0.643 0.786 | 1 |  |
| H28 | 0.821 0.216 0.737 | 1 |  |
| H29 | 0.359 0.922 0.353 | 1 |  |
| H30 | 0.839 0.418 0.388 | 1 |  |
| void 1 | 0.965 0.464 0.187 | 1 | 2.42 |
| void 2 | 0.522 0.985 0.141 | 1 | 2.42 |
| void 3 | 0.450 0.925 0.276 | 1 | 2.41 |
| void 4 | 0.929 0.373 0.322 | 1 | 2.38 |
| void 5 | 0.519 0.474 0.165 | 1 | 2.24 |
| void 6 | 0.968 0.976 0.164 | 1 | 2.24 |
| void 7 | 0.947 0.916 0.299 | 1 | 2.22 |
| void 8 | 0.447 0.382 0.300 | 1 | 2.22 |

Every vacancy, interstitial and antisite was first relaxed, shaken and neutral, in the potential PET-MAD, with the far atoms held, and the lowest site of each kind went on to DFT. Cations and anions were put on one another's sites only where their electronegativities are close. The table gives the energy that it returned for each, in eV, with a star where the relaxation hadn't ended. The perfect supercell's was −317.733.

| Defect | Sites | Chosen |
|---|---|---|
| Y vacancy | Y1 −310.161*; Y2 −308.796 | Y1 |
| Y interstitial | void 1 −322.673*; void 2 −323.026*; void 3 −321.090*; void 4 −322.317*; void 5 −322.935*; void 6 −323.138*; void 7 −322.522*; void 8 −322.496* | void 6 |
| Y-on-Ti antisite | Ti1 −316.596*; Ti2 −315.920; Ti3 −315.773 | Ti1 |
| Y-on-Pb antisite | Pb1 −321.056; Pb2 −319.720*; Pb3 −320.868 | Pb1 |
| Ti vacancy | Ti1 −308.891; Ti2 −307.710; Ti3 −307.884 | Ti1 |
| Ti interstitial | void 1 −323.238; void 2 −323.861; void 3 −322.648*; void 4 −322.971*; void 5 −323.685; void 6 −323.855; void 7 −323.274*; void 8 −323.248* | void 2 |
| Ti-on-Y antisite | Y1 −318.577; Y2 −318.482 | Y1 |
| Ti-on-Pb antisite | Pb1 −321.311*; Pb2 −319.560; Pb3 −320.576* | Pb1 |
| Pb vacancy | Pb1 −313.668; Pb2 −313.469; Pb3 −313.411 | Pb1 |
| Pb interstitial | void 1 −320.143; void 2 −320.365*; void 3 −320.738*; void 4 −320.491*; void 5 −320.226; void 6 −320.338; void 7 −320.702*; void 8 −320.755* | void 8 |
| Pb-on-Y antisite | Y1 −312.710*; Y2 −311.983 | Y1 |
| Pb-on-Ti antisite | Ti1 −312.192*; Ti2 −309.486; Ti3 −310.173 | Ti1 |
| Pb-on-H antisite | H1 −315.739*; H2 −315.700*; H3 −315.759*; H4 −315.769*; H5 −315.637*; H6 −315.673*; H7 −313.968; H8 −314.053*; H9 −312.649*; H10 −314.693*; H11 −315.136*; H12 −316.203*; H13 −313.121*; H14 −313.918*; H15 −312.720*; H16 −313.108*; H17 −315.673*; H18 −315.728*; H19 −315.570*; H20 −315.661*; H21 −317.233*; H22 −316.234*; H23 −315.710*; H24 −316.741*; H25 −316.015*; H26 −316.229*; H27 −317.234; H28 −316.218*; H29 −316.854; H30 −315.626* | H27 |
| H vacancy | H1 −312.976*; H2 −311.202*; H3 −311.061*; H4 −310.565; H5 −311.188*; H6 −310.511; H7 −313.228; H8 −313.341; H9 −313.981; H10 −313.375; H11 −313.375; H12 −313.801; H13 −313.375; H14 −313.436; H15 −313.661; H16 −313.679; H17 −313.049*; H18 −311.278*; H19 −313.188*; H20 −311.256*; H21 −313.702; H22 −311.241*; H23 −310.502; H24 −313.356; H25 −314.009*; H26 −314.280; H27 −313.702; H28 −310.891*; H29 −313.282; H30 −313.202* | H26 |
| H interstitial | void 1 −320.449; void 2 −320.963; void 3 −320.396; void 4 −320.298; void 5 −320.444; void 6 −320.421; void 7 −320.530; void 8 −320.489 | void 2 |
| H-on-Pb antisite | Pb1 −317.702; Pb2 −316.538; Pb3 −316.378* | Pb1 |

Together these 119 relaxations took 7 min of wall time on 60 CPU cores.

### The defects, one by one

Each energy's error bar adds these in quadrature, in this order: its change with the second sampling of k, and the energy that the optimiser still expected to gain, or that of the last three steps where a large force was left. The sum goes up to the next 0.01 eV, unless it's within 0.003 eV of the one below, and is never under 0.01 eV. In VASP's lines F is the free energy and E0 the energy without smearing, which is the one used, and the count of steps starts again whenever the program did.

#### The Y vacancy, on site Y1

##### Charge 0

VASP printed this energy after each step of the relaxation, in eV, and then these last iterations.

```
   1 F= -.68847170E+03 E0= -.68843907E+03  d E =-.652611E-01
   1 F= -.68844864E+03 E0= -.68841654E+03  d E =-.688449E+03
   2 F= -.68854940E+03 E0= -.68851715E+03  d E =-.688549E+03
   3 F= -.68861064E+03 E0= -.68857786E+03  d E =-.688611E+03
   4 F= -.68862113E+03 E0= -.68858813E+03  d E =-.688621E+03
   5 F= -.68863912E+03 E0= -.68860654E+03  d E =-.688639E+03
   6 F= -.68861632E+03 E0= -.68858522E+03  d E =-.688616E+03
   7 F= -.68863853E+03 E0= -.68860718E+03  d E =-.688639E+03
   8 F= -.68863180E+03 E0= -.68860107E+03  d E =-.688632E+03
   9 F= -.68864627E+03 E0= -.68861473E+03  d E =-.688646E+03
  10 F= -.68865205E+03 E0= -.68861918E+03  d E =-.688652E+03
  11 F= -.68865480E+03 E0= -.68862212E+03  d E =-.688655E+03
  12 F= -.68865733E+03 E0= -.68862483E+03  d E =-.688657E+03
  13 F= -.68865922E+03 E0= -.68862666E+03  d E =-.688659E+03
  14 F= -.68866321E+03 E0= -.68863067E+03  d E =-.688663E+03
  15 F= -.68866878E+03 E0= -.68863570E+03  d E =-.688669E+03
  16 F= -.68866916E+03 E0= -.68863584E+03  d E =-.688669E+03
  17 F= -.68867203E+03 E0= -.68863878E+03  d E =-.688672E+03
  18 F= -.68867430E+03 E0= -.68864138E+03  d E =-.688674E+03
  19 F= -.68868097E+03 E0= -.68864780E+03  d E =-.688681E+03
  20 F= -.68868206E+03 E0= -.68864856E+03  d E =-.688682E+03
  21 F= -.68869043E+03 E0= -.68865734E+03  d E =-.688690E+03
  22 F= -.68869557E+03 E0= -.68866260E+03  d E =-.688696E+03
  23 F= -.68870355E+03 E0= -.68867065E+03  d E =-.688704E+03
  24 F= -.68871094E+03 E0= -.68867828E+03  d E =-.688711E+03
  25 F= -.68870452E+03 E0= -.68867242E+03  d E =-.688705E+03
  26 F= -.68871835E+03 E0= -.68868608E+03  d E =-.688718E+03
  27 F= -.68871966E+03 E0= -.68868738E+03  d E =-.688720E+03
  28 F= -.68872149E+03 E0= -.68868929E+03  d E =-.688721E+03
  29 F= -.68870828E+03 E0= -.68867613E+03  d E =-.688708E+03
  30 F= -.68872214E+03 E0= -.68868998E+03  d E =-.688722E+03
  31 F= -.68872169E+03 E0= -.68868951E+03  d E =-.688722E+03
   1 F= -.68872432E+03 E0= -.68869218E+03  d E =-.642752E-01

       N       E                     dE             d eps       ncg     rms          rms(c)
...
DAV:   9    -0.688725723899E+03    0.31979E-03   -0.39547E-03  5320   0.299E-01    0.173E-01
DAV:  10    -0.688725142341E+03    0.58156E-03   -0.12957E-03  4784   0.188E-01    0.667E-02
DAV:  11    -0.688724822104E+03    0.32024E-03   -0.29617E-04  3592   0.127E-01    0.661E-02
DAV:  12    -0.688724603580E+03    0.21852E-03   -0.34718E-04  3824   0.108E-01    0.379E-02
DAV:  13    -0.688724347747E+03    0.25583E-03   -0.12710E-04  3096   0.870E-02    0.244E-02
DAV:  14    -0.688724315670E+03    0.32077E-04   -0.33157E-04  3120   0.518E-02
   1 F= -.68872432E+03 E0= -.68869218E+03  d E =-.642752E-01

  free  energy   TOTEN  =      -688.72431567 eV
  energy  without entropy=     -688.66004049  energy(sigma->0) =     -688.69217808
```

It started from PET-MAD's structure, slightly shaken. In 33 steps F fell by 0.25 eV, E0 ended at −688.6922 eV, and the largest force ended at 0.099 eV/Å.

Its atoms are H 1 to 60, Ti 61 to 66, Y 67 to 69 and Pb 70 to 75. These are the relaxed atoms nearest to the defect, and any others that moved far.

| Atom | From the defect (Å) | Offset x, y, z (Å) | Moved (Å) |
|---|---|---|---|
| H42 | 2.03 | 1.37 −0.34 −1.46 | 2.04 |
| H25 | 2.11 | 1.43 0.42 −1.49 | 0.51 |
| H55 | 2.16 | −1.58 1.41 −0.42 | 1.70 |
| H12 | 2.31 | −1.62 −1.63 0.19 | 0.18 |
| H10 | 2.34 | 1.66 −0.11 1.63 | 0.11 |
| H11 | 2.37 | −0.08 1.73 1.62 | 0.13 |
| H40 | 2.44 | −1.77 0.01 1.67 | 0.14 |
| H41 | 2.47 | 0.02 −1.85 1.64 | 0.19 |
| H51 | 2.79 | −0.56 −1.28 −2.41 | 0.70 |
| H21 | 2.92 | 0.02 2.08 −2.06 | 0.60 |
| Y68 | 3.26 | 3.25 −0.10 0.20 | 0.19 |
| H9 | 3.29 | −0.04 −0.05 3.29 | 0.06 |
| H57 | 3.30 | −0.08 −1.58 −2.90 | 1.13 |
| H27 | 3.54 | 0.45 2.65 −2.31 | 1.07 |
| H28 | 4.39 | 1.45 0.02 −4.15 | 0.35 |
| H58 | 4.45 | −1.48 0.35 −4.18 | 0.53 |
| H22 | 4.98 | 1.39 0.43 −4.77 | 0.31 |
| H56 | 10.42 | −1.64 0.33 10.29 | 0.31 |
| H26 | 10.44 | 1.64 −0.36 10.30 | 0.36 |

E_defect − E_perfect = −688.6922 − (−711.1911) = 22.499 eV.

With the second sampling of k the same atoms gave this.

```
   1 F= -.68869533E+03 E0= -.68866298E+03  d E =-.646997E-01
```

There the difference is −688.6630 − (−711.1228) = 22.460 eV, which is the one used, as that mesh is denser. The error bar is √(0.039² + 0.003²), which is rounded to 0.04 eV.

Against the pure elements, E_f = 22.460 + (−20.040) = 2.42 ± 0.04 eV. It becomes 2.42 + (−2.91) = −0.49 eV when fixed by the rival phases.

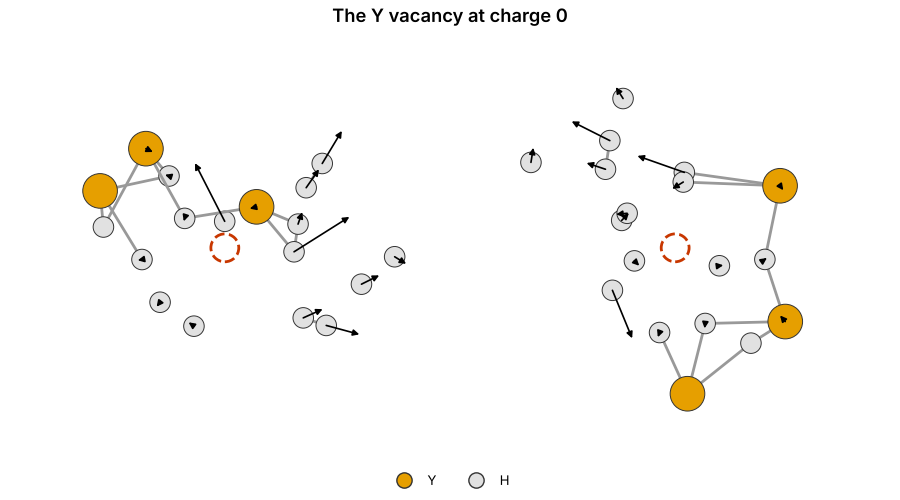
The relaxed atoms within 4.5 Å of the Y vacancy at charge 0, in two views. The dashed ring is the site that was emptied. An arrow starts at an atom's new place and shows the move that brought it there, at true scale, where that is over 0.1 Å.

#### The Y interstitial, from void 6

##### Charge 0

VASP printed this energy after each step of the relaxation, in eV, and then these last iterations.

```
   1 F= -.73138109E+03 E0= -.73134333E+03  d E =-.755117E-01
   1 F= -.73184596E+03 E0= -.73180578E+03  d E =-.803682E-01
   1 F= -.73197726E+03 E0= -.73193584E+03  d E =-.828373E-01
   1 F= -.73203214E+03 E0= -.73198990E+03  d E =-.844897E-01
   1 F= -.73215033E+03 E0= -.73210932E+03  d E =-.820291E-01
   1 F= -.73221584E+03 E0= -.73217522E+03  d E =-.812433E-01
   1 F= -.73224950E+03 E0= -.73220840E+03  d E =-.821962E-01
   1 F= -.73227548E+03 E0= -.73223355E+03  d E =-.838596E-01
   1 F= -.73229391E+03 E0= -.73225184E+03  d E =-.841537E-01
   1 F= -.73230092E+03 E0= -.73225799E+03  d E =-.858578E-01
   1 F= -.73230493E+03 E0= -.73226211E+03  d E =-.856438E-01
   1 F= -.73231964E+03 E0= -.73227717E+03  d E =-.849375E-01
   1 F= -.73232964E+03 E0= -.73228603E+03  d E =-.872119E-01
   1 F= -.73232720E+03 E0= -.73228393E+03  d E =-.865464E-01
   1 F= -.73232900E+03 E0= -.73228688E+03  d E =-.842379E-01
   1 F= -.73234367E+03 E0= -.73230187E+03  d E =-.835929E-01
   1 F= -.73234593E+03 E0= -.73230226E+03  d E =-.873379E-01
   1 F= -.73234191E+03 E0= -.73229873E+03  d E =-.863746E-01
   1 F= -.73235011E+03 E0= -.73230680E+03  d E =-.866301E-01
   1 F= -.73234357E+03 E0= -.73230130E+03  d E =-.845368E-01
   1 F= -.73240053E+03 E0= -.73235708E+03  d E =-.869009E-01
   1 F= -.73235565E+03 E0= -.73231279E+03  d E =-.857309E-01
   1 F= -.73235394E+03 E0= -.73231162E+03  d E =-.846386E-01
   1 F= -.73235357E+03 E0= -.73231108E+03  d E =-.849927E-01
   1 F= -.73234454E+03 E0= -.73230223E+03  d E =-.732345E+03
   2 F= -.73235430E+03 E0= -.73231163E+03  d E =-.732354E+03
   3 F= -.73227035E+03 E0= -.73222646E+03  d E =-.732270E+03
   4 F= -.73235159E+03 E0= -.73230895E+03  d E =-.732352E+03
   5 F= -.73235475E+03 E0= -.73231215E+03  d E =-.732355E+03
   6 F= -.73235633E+03 E0= -.73231378E+03  d E =-.732356E+03
   7 F= -.73235807E+03 E0= -.73231546E+03  d E =-.732358E+03
   1 F= -.73236127E+03 E0= -.73231873E+03  d E =-.850725E-01
   1 F= -.73228272E+03 E0= -.73224098E+03  d E =-.834785E-01
   1 F= -.73235854E+03 E0= -.73231617E+03  d E =-.847286E-01
   1 F= -.73236167E+03 E0= -.73231903E+03  d E =-.852934E-01
   1 F= -.73236417E+03 E0= -.73232123E+03  d E =-.858781E-01

       N       E                     dE             d eps       ncg     rms          rms(c)
...
DAV:  12    -0.732380264112E+03    0.13917E-01   -0.19715E-02  5616   0.527E-01    0.615E-01
DAV:  13    -0.732375573570E+03    0.46905E-02   -0.10235E-02  5680   0.402E-01    0.528E-01
DAV:  14    -0.732369043836E+03    0.65297E-02   -0.69196E-03  5408   0.336E-01    0.370E-01
DAV:  15    -0.732364907058E+03    0.41368E-02   -0.81306E-03  5048   0.304E-01    0.203E-01
DAV:  16    -0.732364219593E+03    0.68746E-03   -0.29357E-03  4864   0.214E-01    0.163E-01
DAV:  17    -0.732364172771E+03    0.46822E-04   -0.15338E-03  4864   0.136E-01
   1 F= -.73236417E+03 E0= -.73232123E+03  d E =-.858781E-01

  free  energy   TOTEN  =      -732.36417277 eV
  energy  without entropy=     -732.27829472  energy(sigma->0) =     -732.32123375
```

It started from PET-MAD's structure, slightly shaken. In 36 steps F fell by 0.98 eV, E0 ended at −732.3212 eV, and the largest force ended at 0.033 eV/Å.

Its atoms are H 1 to 60, Ti 61 to 66, Y 67 to 71 and Pb 72 to 77. These are the relaxed atoms nearest to the defect, and any others that moved far.

| Atom | From the defect (Å) | Offset x, y, z (Å) | Moved (Å) |
|---|---|---|---|
| Y71 (the defect's) | 0.00 | 0.00 0.00 0.00 |  |
| Pb75 | 3.19 | 1.63 −1.70 −2.15 | 1.05 |
| Pb72 | 3.19 | 1.65 1.68 −2.16 | 1.04 |
| Pb74 | 3.24 | −1.63 1.70 2.23 | 2.07 |
| Pb77 | 3.24 | −1.65 −1.67 2.24 | 2.07 |
| H56 | 3.78 | −0.01 −0.01 −3.78 | 0.32 |
| Ti61 | 4.91 | 1.63 −0.01 −4.63 | 0.29 |
| Ti64 | 4.92 | −1.65 0.00 −4.64 | 0.29 |
| H26 | 4.97 | 3.28 −0.02 −3.73 | 0.28 |
| Pb76 | 5.26 | 0.02 1.69 4.98 | 1.53 |
| Pb73 | 5.27 | 0.00 −1.69 4.99 | 1.53 |
| H44 | 5.71 | −0.01 −0.01 −5.71 | 0.33 |
| H37 | 6.03 | 1.63 −1.70 −5.55 | 0.31 |
| H7 | 6.03 | 1.64 1.67 −5.56 | 0.31 |
| H14 | 6.57 | 3.28 −0.02 −5.69 | 0.31 |
| Ti63 | 6.91 | −0.02 −1.70 −6.70 | 0.33 |
| Ti66 | 6.91 | 0.00 1.67 −6.71 | 0.33 |
| H24 | 7.60 | −1.42 −0.05 7.47 | 1.02 |
| H54 | 7.69 | 1.80 −0.06 7.48 | 1.03 |
| H43 | 7.70 | −0.02 −0.01 −7.70 | 0.33 |
| H38 | 8.04 | 1.63 −1.71 −7.69 | 0.33 |
| H8 | 8.05 | 1.64 1.66 −7.70 | 0.33 |
| H59 | 8.30 | 1.55 0.14 8.15 | 1.04 |
| H29 | 8.32 | −1.66 0.16 8.15 | 1.04 |

These pairs are much closer than any of their kind in the perfect crystal: Pb–Y at 3.19 Å, Pb–Y at 3.19 Å, Pb–Y at 3.24 Å and Pb–Y at 3.24 Å.

E_defect − E_perfect = −732.3212 − (−711.1911) = −21.130 eV.

With the second sampling of k the same atoms gave this.

```
   1 F= -.73244701E+03 E0= -.73241276E+03  d E =-.684898E-01
```

There the difference is −732.4128 − (−711.1228) = −21.290 eV, which is the one used, as that mesh is denser. The error bar is √(0.160² + 0.001²), which is rounded to 0.16 eV.

Against the pure elements, E_f = −21.290 − (−20.040) = −1.25 ± 0.16 eV. It becomes −1.25 − (−2.91) = 1.66 eV when fixed by the rival phases.

#### The Y-on-Ti antisite, on site Ti1

##### Charge 0

VASP printed this energy after each step of the relaxation, in eV, and then these last iterations.

```
   1 F= -.71940870E+03 E0= -.71937537E+03  d E =-.666676E-01
   1 F= -.71954830E+03 E0= -.71951479E+03  d E =-.719548E+03
   2 F= -.71963569E+03 E0= -.71960360E+03  d E =-.719636E+03
   3 F= -.71964506E+03 E0= -.71961283E+03  d E =-.719645E+03
   4 F= -.71970186E+03 E0= -.71967061E+03  d E =-.719702E+03
   5 F= -.71972403E+03 E0= -.71969253E+03  d E =-.719724E+03
   6 F= -.71974222E+03 E0= -.71971108E+03  d E =-.719742E+03
   7 F= -.71975604E+03 E0= -.71972586E+03  d E =-.719756E+03
   8 F= -.71976375E+03 E0= -.71973394E+03  d E =-.719764E+03
   9 F= -.71976675E+03 E0= -.71973709E+03  d E =-.719767E+03
  10 F= -.71976890E+03 E0= -.71973930E+03  d E =-.719769E+03
  11 F= -.71977050E+03 E0= -.71974083E+03  d E =-.719771E+03
  12 F= -.71977204E+03 E0= -.71974243E+03  d E =-.719772E+03
   1 F= -.71977377E+03 E0= -.71974433E+03  d E =-.588807E-01

       N       E                     dE             d eps       ncg     rms          rms(c)
...
DAV:  11    -0.719782137837E+03    0.16274E-03   -0.25394E-02  5640   0.684E-01    0.564E-01
DAV:  12    -0.719777315681E+03    0.48222E-02   -0.12189E-02  5644   0.523E-01    0.355E-01
DAV:  13    -0.719775034514E+03    0.22812E-02   -0.26478E-03  5016   0.279E-01    0.252E-01
DAV:  14    -0.719774064505E+03    0.97001E-03   -0.14427E-03  4888   0.155E-01    0.221E-01
DAV:  15    -0.719773752102E+03    0.31240E-03   -0.51578E-04  4408   0.988E-02    0.199E-01
DAV:  16    -0.719773766573E+03   -0.14471E-04   -0.16167E-04  2832   0.511E-02
   1 F= -.71977377E+03 E0= -.71974433E+03  d E =-.588807E-01

  free  energy   TOTEN  =      -719.77376657 eV
  energy  without entropy=     -719.71488585  energy(sigma->0) =     -719.74432621
```

It started from PET-MAD's structure, slightly shaken. In 14 steps F fell by 0.37 eV, E0 ended at −719.7443 eV, and the largest force ended at 0.036 eV/Å.

Its atoms are H 1 to 60, Ti 61 to 65, Y 66 to 70 and Pb 71 to 76. These are the relaxed atoms nearest to the defect, and any others that moved far.

| Atom | From the defect (Å) | Offset x, y, z (Å) | Moved (Å) |
|---|---|---|---|
| Y66 (the defect's) | 0.00 | 0.00 0.00 0.00 | 0.47 |
| H56 | 2.15 | −2.07 −0.21 0.54 | 0.59 |
| H44 | 2.22 | −1.57 0.06 −1.57 | 0.09 |
| H37 | 2.22 | 0.04 −1.59 −1.56 | 0.20 |
| H14 | 2.25 | 1.63 0.05 −1.55 | 0.10 |
| H7 | 2.27 | 0.07 1.73 −1.47 | 0.12 |
| H26 | 2.37 | −0.93 −2.15 0.35 | 1.31 |
| Pb71 | 3.23 | −1.26 1.97 2.23 | 0.44 |
| Ti63 | 3.34 | 0.03 −3.25 −0.78 | 0.33 |
| Ti65 | 3.47 | 1.69 −1.63 −2.55 | 0.08 |
| Ti62 | 3.48 | −1.61 −1.62 −2.63 | 0.15 |
| Pb74 | 3.49 | −1.30 −1.60 2.81 | 0.88 |
| H43 | 3.90 | −1.55 0.07 −3.58 | 0.11 |
| H38 | 3.94 | 0.06 −1.59 −3.60 | 0.12 |
| Pb76 | 5.41 | 0.26 0.08 5.41 | 0.54 |
| Pb73 | 6.11 | −3.02 0.08 5.30 | 0.45 |
| Pb75 | 8.07 | −1.36 1.80 7.75 | 0.40 |
| Pb72 | 8.17 | −1.35 −1.56 7.90 | 0.52 |

These pairs are much closer than any of their kind in the perfect crystal: Y–Pb at 3.23 Å and Y–Pb at 3.49 Å.

E_defect − E_perfect = −719.7443 − (−711.1911) = −8.553 eV.

With the second sampling of k the same atoms gave this.

```
   1 F= -.71972081E+03 E0= -.71969142E+03  d E =-.587743E-01
```

There the difference is −719.6914 − (−711.1228) = −8.569 eV, which is the one used, as that mesh is denser. The error bar is √(0.015² + 0.001²), which is rounded to 0.02 eV.

Against the pure elements, E_f = −8.569 − (−20.040) + (−12.697) = −1.23 ± 0.02 eV. It becomes −1.23 − (−2.91) + (−1.58) = 0.11 eV when fixed by the rival phases.

#### The Y-on-Pb antisite, on site Pb1

##### Charge 0

VASP printed this energy after each step of the relaxation, in eV, and then these last iterations.

```
   1 F= -.67752009E+03 E0= -.67749442E+03  d E =-.513508E-01
   1 F= -.67759085E+03 E0= -.67756622E+03  d E =-.677591E+03
   2 F= -.67762574E+03 E0= -.67760187E+03  d E =-.677626E+03
   3 F= -.67764805E+03 E0= -.67762411E+03  d E =-.677648E+03
   4 F= -.67764474E+03 E0= -.67762072E+03  d E =-.677645E+03
   5 F= -.67765837E+03 E0= -.67763428E+03  d E =-.677658E+03
   6 F= -.67765825E+03 E0= -.67763424E+03  d E =-.677658E+03
   7 F= -.67758535E+03 E0= -.67756255E+03  d E =-.677585E+03
   8 F= -.67764041E+03 E0= -.67761672E+03  d E =-.677640E+03
   9 F= -.67765485E+03 E0= -.67763062E+03  d E =-.677655E+03
  10 F= -.67765510E+03 E0= -.67763047E+03  d E =-.677655E+03
  11 F= -.67765996E+03 E0= -.67763547E+03  d E =-.677660E+03
  12 F= -.67765782E+03 E0= -.67763394E+03  d E =-.677658E+03
   1 F= -.67766197E+03 E0= -.67763782E+03  d E =-.482988E-01

       N       E                     dE             d eps       ncg     rms          rms(c)
...
DAV:   7    -0.677667203991E+03    0.62508E-02   -0.52291E-02  5672   0.947E-01    0.745E-01
DAV:   8    -0.677665357081E+03    0.18469E-02   -0.22817E-02  5584   0.649E-01    0.447E-01
DAV:   9    -0.677663157295E+03    0.21998E-02   -0.25908E-02  5520   0.508E-01    0.276E-01
DAV:  10    -0.677662357431E+03    0.79986E-03   -0.58327E-03  5256   0.311E-01    0.189E-01
DAV:  11    -0.677662010463E+03    0.34697E-03   -0.22633E-03  5064   0.214E-01    0.132E-01
DAV:  12    -0.677661969778E+03    0.40685E-04   -0.63367E-04  4200   0.117E-01
   1 F= -.67766197E+03 E0= -.67763782E+03  d E =-.482988E-01

  free  energy   TOTEN  =      -677.66196978 eV
  energy  without entropy=     -677.61367097  energy(sigma->0) =     -677.63782037
```

It started from PET-MAD's structure, slightly shaken. In 14 steps F fell by 0.14 eV, E0 ended at −677.6378 eV, and the largest force ended at 0.049 eV/Å.

Its atoms are H 1 to 60, Ti 61 to 66, Y 67 to 71 and Pb 72 to 76. These are the relaxed atoms nearest to the defect, and any others that moved far.

| Atom | From the defect (Å) | Offset x, y, z (Å) | Moved (Å) |
|---|---|---|---|
| Y69 (the defect's) | 0.00 | 0.00 0.00 0.00 | 0.59 |
| H56 | 2.08 | −0.01 −1.13 −1.74 | 0.56 |
| H26 | 2.08 | 0.00 1.12 −1.75 | 0.58 |
| Pb74 | 3.33 | −3.29 0.01 −0.49 | 0.69 |
| Ti64 | 3.45 | 1.65 1.67 −2.53 | 0.07 |
| Ti61 | 3.45 | 1.63 −1.70 −2.52 | 0.07 |
| Pb73 | 3.47 | −1.62 −1.67 2.57 | 0.43 |
| Pb76 | 3.48 | −1.61 1.72 2.56 | 0.43 |
| H7 | 3.79 | 1.58 −0.02 −3.44 | 0.03 |
| H37 | 3.82 | −1.65 0.00 −3.45 | 0.07 |
| H44 | 3.93 | −0.02 −1.72 −3.54 | 0.09 |
| H14 | 3.93 | 0.00 1.70 −3.55 | 0.08 |
| Ti66 | 4.58 | −0.05 −0.01 −4.58 | 0.03 |
| Pb75 | 5.13 | 0.12 0.02 5.13 | 0.28 |
| Pb72 | 5.92 | −3.19 0.04 4.99 | 0.38 |

These pairs are much closer than any of their kind in the perfect crystal: Y–Pb at 3.33 Å, Y–Pb at 3.47 Å and Y–Pb at 3.48 Å.

E_defect − E_perfect = −677.6378 − (−711.1911) = 33.553 eV.

With the second sampling of k the same atoms gave this.

```
   1 F= -.67766126E+03 E0= -.67762952E+03  d E =-.634861E-01
```

There the difference is −677.6295 − (−711.1228) = 33.493 eV, which is the one used, as that mesh is denser. The error bar is √(0.060² + 0.003²), which is rounded to 0.06 eV.

Against the pure elements, E_f = 33.493 − (−20.040) + (−55.900) = −2.37 ± 0.06 eV. It becomes −2.37 − (−2.91) + (0.09) = 0.63 eV when fixed by the rival phases.

#### The Ti vacancy, on site Ti1

##### Charge 0

VASP printed this energy after each step of the relaxation, in eV, and then these last iterations.

```
   1 F= -.69657369E+03 E0= -.69654289E+03  d E =-.615968E-01
   1 F= -.69664031E+03 E0= -.69660982E+03  d E =-.696640E+03
   2 F= -.69670336E+03 E0= -.69667236E+03  d E =-.696703E+03
   3 F= -.69671810E+03 E0= -.69668688E+03  d E =-.696718E+03
   4 F= -.69672300E+03 E0= -.69669169E+03  d E =-.696723E+03
   5 F= -.69673565E+03 E0= -.69670410E+03  d E =-.696736E+03
   6 F= -.69673942E+03 E0= -.69670730E+03  d E =-.696739E+03
   7 F= -.69674445E+03 E0= -.69671273E+03  d E =-.696744E+03
   8 F= -.69674494E+03 E0= -.69671344E+03  d E =-.696745E+03
   9 F= -.69675052E+03 E0= -.69671889E+03  d E =-.696751E+03
  10 F= -.69675404E+03 E0= -.69672252E+03  d E =-.696754E+03
  11 F= -.69675697E+03 E0= -.69672552E+03  d E =-.696757E+03
  12 F= -.69625677E+03 E0= -.69622717E+03  d E =-.696257E+03
  13 F= -.69675579E+03 E0= -.69672425E+03  d E =-.696756E+03
  14 F= -.69675858E+03 E0= -.69672710E+03  d E =-.696759E+03
  15 F= -.69674848E+03 E0= -.69671726E+03  d E =-.696748E+03
  16 F= -.69676011E+03 E0= -.69672890E+03  d E =-.696760E+03
  17 F= -.69675592E+03 E0= -.69672450E+03  d E =-.696756E+03
  18 F= -.69676220E+03 E0= -.69673082E+03  d E =-.696762E+03
   1 F= -.69676218E+03 E0= -.69673082E+03  d E =-.627164E-01

       N       E                     dE             d eps       ncg     rms          rms(c)
...
DAV:   2    -0.697110064056E+03   -0.34081E+00   -0.14130E+00  5280   0.240E+00    0.343E+00
DAV:   3    -0.696749637320E+03    0.36043E+00   -0.12608E+00  5936   0.297E+00    0.472E-01
DAV:   4    -0.696761732829E+03   -0.12096E-01   -0.49276E-02  5264   0.694E-01    0.165E-01
DAV:   5    -0.696762419349E+03   -0.68652E-03   -0.29109E-03  4464   0.197E-01    0.118E-01
DAV:   6    -0.696762156761E+03    0.26259E-03   -0.81006E-04  4240   0.102E-01    0.374E-02
DAV:   7    -0.696762175981E+03   -0.19219E-04   -0.12956E-04  3192   0.549E-02
   1 F= -.69676218E+03 E0= -.69673082E+03  d E =-.627164E-01

  free  energy   TOTEN  =      -696.76217598 eV
  energy  without entropy=     -696.69945959  energy(sigma->0) =     -696.73081779
```

It started from PET-MAD's structure, slightly shaken. In 20 steps F fell by 0.19 eV, E0 ended at −696.7308 eV, and the largest force ended at 0.044 eV/Å.

Its atoms are H 1 to 60, Ti 61 to 65, Y 66 to 69 and Pb 70 to 75. These are the relaxed atoms nearest to the defect, and any others that moved far.

| Atom | From the defect (Å) | Offset x, y, z (Å) | Moved (Å) |
|---|---|---|---|
| H44 | 1.85 | −1.55 0.01 −1.00 | 0.12 |
| H7 | 1.85 | −0.03 1.61 −0.92 | 0.07 |
| H14 | 1.86 | 1.60 −0.06 −0.95 | 0.10 |
| H37 | 1.88 | 0.06 −1.65 −0.91 | 0.10 |
| H56 | 2.24 | −1.98 0.46 0.95 | 0.56 |
| H26 | 2.60 | 2.29 −0.35 1.18 | 0.80 |
| Pb73 | 2.87 | 1.60 1.67 1.69 | 1.03 |
| Ti62 | 3.01 | 1.67 1.64 −1.89 | 0.15 |
| Ti65 | 3.08 | −1.62 1.67 −2.02 | 0.05 |
| Ti63 | 3.27 | −3.26 −0.01 −0.32 | 0.31 |
| Pb70 | 3.38 | 1.45 −1.66 2.56 | 0.83 |
| H13 | 3.39 | 1.60 −0.02 −2.98 | 0.04 |
| H43 | 3.39 | −1.59 −0.04 −3.00 | 0.11 |
| H8 | 3.41 | 0.05 1.60 −3.01 | 0.10 |
| Pb75 | 5.39 | 0.00 0.11 5.39 | 0.45 |
| Pb72 | 6.37 | −3.29 0.09 5.45 | 0.44 |
| Pb71 | 8.18 | −1.62 −1.61 7.86 | 0.35 |
| Pb74 | 8.23 | 1.67 −1.61 7.89 | 0.36 |

E_defect − E_perfect = −696.7308 − (−711.1911) = 14.460 eV.

With the second sampling of k the same atoms gave this.

```
   1 F= -.69680406E+03 E0= -.69678267E+03  d E =-.427729E-01
```

There the difference is −696.7827 − (−711.1228) = 14.340 eV, which is the one used, as that mesh is denser. The error bar is √(0.120² + 0.002²), which is rounded to 0.12 eV.

Against the pure elements, E_f = 14.340 + (−12.697) = 1.64 ± 0.12 eV. It becomes 1.64 + (−1.58) = 0.06 eV when fixed by the rival phases.

#### The Ti interstitial, from void 2

##### Charge 0

VASP printed this energy after each step of the relaxation, in eV, and then these last iterations.

```
   1 F= -.72237329E+03 E0= -.72233411E+03  d E =-.783587E-01
   1 F= -.72269047E+03 E0= -.72265082E+03  d E =-.793123E-01
   1 F= -.72276707E+03 E0= -.72272630E+03  d E =-.815495E-01
   1 F= -.72279779E+03 E0= -.72275658E+03  d E =-.824160E-01
   1 F= -.72308765E+03 E0= -.72304668E+03  d E =-.819235E-01
   1 F= -.72283375E+03 E0= -.72279164E+03  d E =-.842138E-01
   1 F= -.72284041E+03 E0= -.72279694E+03  d E =-.869342E-01
   1 F= -.72287273E+03 E0= -.72282941E+03  d E =-.866437E-01
   1 F= -.72289991E+03 E0= -.72285523E+03  d E =-.893643E-01
   1 F= -.72294511E+03 E0= -.72289670E+03  d E =-.968298E-01
   1 F= -.72298018E+03 E0= -.72293245E+03  d E =-.954570E-01
   1 F= -.72305323E+03 E0= -.72300768E+03  d E =-.910980E-01
   1 F= -.72312607E+03 E0= -.72307896E+03  d E =-.942192E-01
   1 F= -.72322208E+03 E0= -.72317798E+03  d E =-.881908E-01
   1 F= -.72328475E+03 E0= -.72323941E+03  d E =-.906867E-01
   1 F= -.72331753E+03 E0= -.72327604E+03  d E =-.829853E-01
   1 F= -.72336353E+03 E0= -.72332486E+03  d E =-.773540E-01
   1 F= -.72340853E+03 E0= -.72337055E+03  d E =-.759628E-01
   1 F= -.72344706E+03 E0= -.72340905E+03  d E =-.760268E-01
   1 F= -.72344781E+03 E0= -.72340964E+03  d E =-.763397E-01
   1 F= -.72346596E+03 E0= -.72342743E+03  d E =-.723466E+03
   2 F= -.72349070E+03 E0= -.72345193E+03  d E =-.723491E+03
   3 F= -.72348440E+03 E0= -.72344453E+03  d E =-.723484E+03
   4 F= -.72351044E+03 E0= -.72347116E+03  d E =-.723510E+03
   5 F= -.72351146E+03 E0= -.72347249E+03  d E =-.723511E+03
   6 F= -.72351518E+03 E0= -.72347612E+03  d E =-.723515E+03
   7 F= -.72350911E+03 E0= -.72346968E+03  d E =-.723509E+03
   8 F= -.72351731E+03 E0= -.72347814E+03  d E =-.723517E+03
   1 F= -.72351859E+03 E0= -.72347949E+03  d E =-.782080E-01

       N       E                     dE             d eps       ncg     rms          rms(c)
...
DAV:  13    -0.723520039704E+03    0.48587E-03   -0.35562E-04  4040   0.845E-02    0.567E-02
DAV:  14    -0.723519700920E+03    0.33878E-03   -0.24995E-04  3808   0.652E-02    0.333E-02
DAV:  15    -0.723519189282E+03    0.51164E-03   -0.26504E-04  3728   0.635E-02    0.266E-02
DAV:  16    -0.723518872365E+03    0.31692E-03   -0.44639E-04  4032   0.684E-02    0.276E-02
DAV:  17    -0.723518717730E+03    0.15463E-03   -0.30304E-04  3656   0.533E-02    0.165E-02
DAV:  18    -0.723518594594E+03    0.12314E-03   -0.90255E-05  2704   0.303E-02
   1 F= -.72351859E+03 E0= -.72347949E+03  d E =-.782080E-01

  free  energy   TOTEN  =      -723.51859459 eV
  energy  without entropy=     -723.44038661  energy(sigma->0) =     -723.47949060
```

It started from PET-MAD's structure, slightly shaken. In 29 steps F fell by 1.15 eV, E0 ended at −723.4795 eV, and the largest force ended at 0.022 eV/Å.

Its atoms are H 1 to 60, Ti 61 to 67, Y 68 to 71 and Pb 72 to 77. These are the relaxed atoms nearest to the defect, and any others that moved far.

| Atom | From the defect (Å) | Offset x, y, z (Å) | Moved (Å) |
|---|---|---|---|
| Ti67 (the defect's) | 0.00 | 0.00 0.00 0.00 |  |
| Pb72 | 2.93 | 1.65 1.67 −1.75 | 1.00 |
| Pb75 | 2.93 | 1.63 −1.70 −1.74 | 0.99 |
| Pb77 | 2.97 | −1.65 −1.66 1.83 | 1.77 |
| Pb74 | 2.98 | 1.65 −1.67 1.84 | 1.77 |
| H56 | 3.37 | 0.00 −0.01 −3.37 | 0.19 |
| Ti61 | 4.53 | 1.64 −0.03 −4.23 | 0.17 |
| Ti64 | 4.54 | −1.64 −0.02 −4.23 | 0.17 |
| H26 | 4.66 | 3.29 −0.04 −3.31 | 0.15 |
| Pb73 | 4.93 | 0.01 −1.67 4.63 | 0.94 |
| Pb76 | 4.94 | 0.02 1.74 4.63 | 0.94 |
| H44 | 5.29 | 0.00 −0.03 −5.29 | 0.20 |
| H7 | 5.64 | 1.65 1.65 −5.14 | 0.18 |
| H37 | 5.65 | 1.64 −1.72 −5.13 | 0.18 |
| H24 | 7.40 | −1.39 0.12 7.26 | 0.57 |
| H54 | 7.53 | 1.89 0.09 7.29 | 0.58 |
| H29 | 8.12 | −1.60 0.29 7.96 | 0.58 |
| H59 | 8.13 | 1.62 0.25 7.96 | 0.59 |
| H30 | 9.26 | −0.02 −1.39 9.16 | 0.35 |
| H60 | 9.36 | 0.01 1.99 9.15 | 0.35 |
| H17 | 9.92 | 0.31 −1.65 9.77 | 0.36 |
| H47 | 9.92 | 0.33 1.73 9.77 | 0.36 |

E_defect − E_perfect = −723.4795 − (−711.1911) = −12.288 eV.

With the second sampling of k the same atoms gave this.

```
   1 F= -.72353571E+03 E0= -.72349585E+03  d E =-.797203E-01
```

There the difference is −723.4959 − (−711.1228) = −12.373 eV, which is the one used, as that mesh is denser. The error bar is √(0.085² + 0.001²), which is rounded to 0.09 eV.

Against the pure elements, E_f = −12.373 − (−12.697) = 0.32 ± 0.09 eV. It becomes 0.32 − (−1.58) = 1.91 eV when fixed by the rival phases.

#### The Ti-on-Y antisite, on site Y1

##### Charge 0

VASP printed this energy after each step of the relaxation, in eV, and then these last iterations.

```
   1 F= -.70217433E+03 E0= -.70212862E+03  d E =-.914269E-01
   1 F= -.70219949E+03 E0= -.70215192E+03  d E =-.702199E+03
   2 F= -.70229391E+03 E0= -.70224719E+03  d E =-.702294E+03
   3 F= -.70230779E+03 E0= -.70226191E+03  d E =-.702308E+03
   4 F= -.70232026E+03 E0= -.70227379E+03  d E =-.702320E+03
   5 F= -.70232722E+03 E0= -.70228029E+03  d E =-.702327E+03
   6 F= -.70232970E+03 E0= -.70228275E+03  d E =-.702330E+03
   7 F= -.70233111E+03 E0= -.70228438E+03  d E =-.702331E+03
   8 F= -.70233282E+03 E0= -.70228632E+03  d E =-.702333E+03
   9 F= -.70233435E+03 E0= -.70228773E+03  d E =-.702334E+03
  10 F= -.70233509E+03 E0= -.70228786E+03  d E =-.702335E+03
  11 F= -.70233671E+03 E0= -.70228942E+03  d E =-.702337E+03
  12 F= -.70230490E+03 E0= -.70225858E+03  d E =-.702305E+03
  13 F= -.70233701E+03 E0= -.70229013E+03  d E =-.702337E+03
  14 F= -.70233732E+03 E0= -.70229085E+03  d E =-.702337E+03
  15 F= -.70230264E+03 E0= -.70225737E+03  d E =-.702303E+03
   1 F= -.70233757E+03 E0= -.70229116E+03  d E =-.928288E-01

       N       E                     dE             d eps       ncg     rms          rms(c)
...
DAV:  46    -0.702340637097E+03    0.45813E-02   -0.31818E-03  5152   0.287E-01    0.100E+00
DAV:  47    -0.702339978749E+03    0.65835E-03   -0.14706E-03  4448   0.149E-01    0.889E-01
DAV:  48    -0.702339457644E+03    0.52111E-03   -0.36910E-04  3024   0.646E-02    0.798E-01
DAV:  49    -0.702338121816E+03    0.13358E-02   -0.10757E-03  4856   0.133E-01    0.566E-01
DAV:  50    -0.702337616567E+03    0.50525E-03   -0.63548E-04  4056   0.104E-01    0.444E-01
DAV:  51    -0.702337570666E+03    0.45901E-04   -0.44668E-04  2840   0.627E-02
   1 F= -.70233757E+03 E0= -.70229116E+03  d E =-.928288E-01

  free  energy   TOTEN  =      -702.33757067 eV
  energy  without entropy=     -702.24474188  energy(sigma->0) =     -702.29115627
```

It started from PET-MAD's structure, slightly shaken. In 17 steps F fell by 0.16 eV, E0 ended at −702.2912 eV, and the largest force ended at 0.073 eV/Å.

Its atoms are H 1 to 60, Ti 61 to 67, Y 68 to 70 and Pb 71 to 76. These are the relaxed atoms nearest to the defect, and any others that moved far.

| Atom | From the defect (Å) | Offset x, y, z (Å) | Moved (Å) |
|---|---|---|---|
| Ti64 (the defect's) | 0.00 | 0.00 0.00 0.00 | 0.40 |
| H55 | 1.80 | −0.94 0.00 −1.53 | 0.52 |
| H42 | 1.85 | −1.14 1.42 −0.32 | 0.39 |
| H12 | 1.85 | −1.16 −1.41 −0.30 | 0.40 |
| H25 | 1.87 | 1.39 0.00 −1.25 | 0.65 |
| H40 | 1.91 | −1.48 0.01 1.21 | 0.05 |
| H11 | 1.95 | 0.20 1.57 1.14 | 0.11 |
| H41 | 1.95 | 0.19 −1.57 1.15 | 0.13 |
| H10 | 2.03 | 1.74 −0.01 1.06 | 0.22 |
| H51 | 2.81 | 0.11 −1.73 −2.21 | 0.30 |
| H21 | 2.82 | 0.13 1.73 −2.23 | 0.30 |
| H9 | 2.98 | 0.22 0.01 2.98 | 0.07 |
| Y69 | 3.16 | −3.13 0.01 −0.44 | 0.11 |
| Y70 | 3.44 | −1.47 1.71 2.60 | 0.05 |
| H57 | 3.53 | 0.31 −2.36 −2.61 | 0.82 |
| H27 | 3.55 | 0.31 2.36 −2.64 | 0.85 |
| H28 | 4.23 | 1.47 0.03 −3.97 | 0.33 |
| H58 | 4.48 | −1.30 0.15 −4.29 | 0.33 |

E_defect − E_perfect = −702.2912 − (−711.1911) = 8.900 eV.

With the second sampling of k the same atoms gave this.

```
   1 F= -.70230192E+03 E0= -.70225939E+03  d E =-.850483E-01
```

There the difference is −702.2594 − (−711.1228) = 8.863 eV, which is the one used, as that mesh is denser. The error bar is √(0.037² + 0.002²), which is rounded to 0.04 eV.

Against the pure elements, E_f = 8.863 + (−20.040) − (−12.697) = 1.52 ± 0.04 eV. It becomes 1.52 + (−2.91) − (−1.58) = 0.19 eV when fixed by the rival phases.

#### The Ti-on-Pb antisite, on site Pb1

##### Charge 0

VASP printed this energy after each step of the relaxation, in eV, and then these last iterations.

```
   1 F= -.66812695E+03 E0= -.66809153E+03  d E =-.708480E-01
   1 F= -.66831744E+03 E0= -.66828195E+03  d E =-.668317E+03
   2 F= -.66841615E+03 E0= -.66838196E+03  d E =-.668416E+03
   3 F= -.66844816E+03 E0= -.66841432E+03  d E =-.668448E+03
   4 F= -.66844153E+03 E0= -.66840872E+03  d E =-.668442E+03
   5 F= -.66847705E+03 E0= -.66844387E+03  d E =-.668477E+03
   6 F= -.66847628E+03 E0= -.66844331E+03  d E =-.668476E+03
   7 F= -.66848431E+03 E0= -.66845210E+03  d E =-.668484E+03
   8 F= -.66847752E+03 E0= -.66844740E+03  d E =-.668478E+03
   9 F= -.66850202E+03 E0= -.66847134E+03  d E =-.668502E+03
  10 F= -.66850957E+03 E0= -.66847867E+03  d E =-.668510E+03
  11 F= -.66851840E+03 E0= -.66848823E+03  d E =-.668518E+03
  12 F= -.66850819E+03 E0= -.66848081E+03  d E =-.668508E+03
  13 F= -.66853114E+03 E0= -.66850243E+03  d E =-.668531E+03
  14 F= -.66853239E+03 E0= -.66850381E+03  d E =-.668532E+03
  15 F= -.66850873E+03 E0= -.66847996E+03  d E =-.668509E+03
  16 F= -.66853332E+03 E0= -.66850495E+03  d E =-.668533E+03
  17 F= -.66853401E+03 E0= -.66850558E+03  d E =-.668534E+03
  18 F= -.66853779E+03 E0= -.66850938E+03  d E =-.668538E+03
  19 F= -.66853063E+03 E0= -.66850199E+03  d E =-.668531E+03
  20 F= -.66854079E+03 E0= -.66851228E+03  d E =-.668541E+03
  21 F= -.66851107E+03 E0= -.66848147E+03  d E =-.668511E+03
  22 F= -.66854162E+03 E0= -.66851307E+03  d E =-.668542E+03
  23 F= -.66854354E+03 E0= -.66851493E+03  d E =-.668544E+03
  24 F= -.66851709E+03 E0= -.66848902E+03  d E =-.668517E+03
  25 F= -.66854572E+03 E0= -.66851734E+03  d E =-.668546E+03
  26 F= -.66854418E+03 E0= -.66851590E+03  d E =-.668544E+03
  27 F= -.66854783E+03 E0= -.66851937E+03  d E =-.668548E+03
  28 F= -.66853817E+03 E0= -.66850938E+03  d E =-.668538E+03
  29 F= -.66854629E+03 E0= -.66851767E+03  d E =-.668546E+03
  30 F= -.66854490E+03 E0= -.66851678E+03  d E =-.668545E+03
   1 F= -.66854488E+03 E0= -.66851677E+03  d E =-.562199E-01

       N       E                     dE             d eps       ncg     rms          rms(c)
...
DAV:   3    -0.668486447088E+03    0.19039E+01   -0.88473E+00  6272   0.510E+00    0.179E+00
DAV:   4    -0.668542482173E+03   -0.56035E-01   -0.27498E-01  5648   0.211E+00    0.439E-01
DAV:   5    -0.668545676313E+03   -0.31941E-02   -0.32060E-02  5480   0.609E-01    0.264E-01
DAV:   6    -0.668545166089E+03    0.51022E-03   -0.54284E-03  5400   0.265E-01    0.125E-01
DAV:   7    -0.668545025819E+03    0.14027E-03   -0.32001E-03  4720   0.214E-01    0.803E-02
DAV:   8    -0.668544875572E+03    0.15025E-03   -0.67419E-04  3928   0.907E-02
   1 F= -.66854488E+03 E0= -.66851677E+03  d E =-.562199E-01

  free  energy   TOTEN  =      -668.54487557 eV
  energy  without entropy=     -668.48865572  energy(sigma->0) =     -668.51676565
```

It started from PET-MAD's structure, slightly shaken. In 32 steps F fell by 0.42 eV, E0 ended at −668.5168 eV, and the largest force ended at 0.095 eV/Å.

Its atoms are H 1 to 60, Ti 61 to 67, Y 68 to 71 and Pb 72 to 76. These are the relaxed atoms nearest to the defect, and any others that moved far.

| Atom | From the defect (Å) | Offset x, y, z (Å) | Moved (Å) |
|---|---|---|---|
| Ti64 (the defect's) | 0.00 | 0.00 0.00 0.00 | 0.64 |
| H26 | 1.77 | −0.01 1.13 −1.36 | 0.55 |
| H56 | 1.78 | −0.02 −1.16 −1.35 | 0.53 |
| Ti61 | 3.14 | 1.62 −1.69 −2.09 | 0.13 |
| Ti65 | 3.14 | 1.64 1.67 −2.10 | 0.13 |
| Pb74 | 3.28 | 3.28 −0.02 −0.15 | 0.72 |
| Pb73 | 3.30 | 1.62 1.68 2.33 | 0.93 |
| Pb76 | 3.30 | 1.61 −1.68 2.34 | 0.93 |
| H7 | 3.43 | 1.60 −0.01 −3.03 | 0.09 |
| H37 | 3.46 | −1.66 0.00 −3.04 | 0.10 |
| H14 | 3.56 | −0.01 1.71 −3.13 | 0.15 |
| H44 | 3.56 | −0.02 −1.72 −3.12 | 0.14 |
| Ti67 | 4.15 | −0.04 −0.01 −4.15 | 0.09 |
| Pb75 | 5.03 | −0.04 −0.01 5.03 | 0.72 |
| Pb72 | 5.90 | 3.26 −0.01 4.92 | 0.83 |
| H54 | 8.34 | −1.28 1.57 8.09 | 0.50 |
| H24 | 8.39 | −1.29 −1.81 8.09 | 0.50 |
| H29 | 9.03 | −1.56 −1.59 8.75 | 0.50 |
| H59 | 9.07 | −1.55 1.78 8.75 | 0.49 |

E_defect − E_perfect = −668.5168 − (−711.1911) = 42.674 eV.

With the second sampling of k the same atoms gave this.

```
   1 F= -.66858706E+03 E0= -.66856389E+03  d E =-.463579E-01
```

There the difference is −668.5639 − (−711.1228) = 42.559 eV, which is the one used, as that mesh is denser. The error bar is √(0.115² + 0.009²), which is rounded to 0.12 eV.

Against the pure elements, E_f = 42.559 − (−12.697) + (−55.900) = −0.64 ± 0.12 eV. It becomes −0.64 − (−1.58) + (0.09) = 1.03 eV when fixed by the rival phases.

#### The Pb vacancy, on site Pb1

##### Charge 0

VASP printed this energy after each step of the relaxation, in eV, and then these last iterations.

```
   1 F= -.65493189E+03 E0= -.65490926E+03  d E =-.452622E-01
   1 F= -.65503274E+03 E0= -.65501111E+03  d E =-.655033E+03
   2 F= -.65508359E+03 E0= -.65506304E+03  d E =-.655084E+03
   3 F= -.65510888E+03 E0= -.65508933E+03  d E =-.655109E+03
   4 F= -.65512289E+03 E0= -.65510287E+03  d E =-.655123E+03
   5 F= -.65511800E+03 E0= -.65509684E+03  d E =-.655118E+03
   6 F= -.65513115E+03 E0= -.65511006E+03  d E =-.655131E+03
   7 F= -.65488535E+03 E0= -.65486488E+03  d E =-.654885E+03
   8 F= -.65513080E+03 E0= -.65511138E+03  d E =-.655131E+03
   9 F= -.65514850E+03 E0= -.65512916E+03  d E =-.655149E+03
  10 F= -.65517732E+03 E0= -.65515833E+03  d E =-.655177E+03
  11 F= -.65519219E+03 E0= -.65517356E+03  d E =-.655192E+03
  12 F= -.65519817E+03 E0= -.65517964E+03  d E =-.655198E+03
  13 F= -.65520612E+03 E0= -.65518788E+03  d E =-.655206E+03
  14 F= -.65518854E+03 E0= -.65517072E+03  d E =-.655189E+03
  15 F= -.65521386E+03 E0= -.65519595E+03  d E =-.655214E+03
  16 F= -.65521569E+03 E0= -.65519763E+03  d E =-.655216E+03
  17 F= -.65521901E+03 E0= -.65520104E+03  d E =-.655219E+03
  18 F= -.65521656E+03 E0= -.65519842E+03  d E =-.655217E+03
  19 F= -.65522621E+03 E0= -.65520787E+03  d E =-.655226E+03
  20 F= -.65522335E+03 E0= -.65520519E+03  d E =-.655223E+03
  21 F= -.65523114E+03 E0= -.65521301E+03  d E =-.655231E+03
  22 F= -.65522900E+03 E0= -.65521134E+03  d E =-.655229E+03
  23 F= -.65523510E+03 E0= -.65521758E+03  d E =-.655235E+03
  24 F= -.65522563E+03 E0= -.65520776E+03  d E =-.655226E+03
  25 F= -.65523312E+03 E0= -.65521525E+03  d E =-.655233E+03
  26 F= -.65515802E+03 E0= -.65514098E+03  d E =-.655158E+03
  27 F= -.65523550E+03 E0= -.65521775E+03  d E =-.655236E+03
  28 F= -.65523496E+03 E0= -.65521713E+03  d E =-.655235E+03
   1 F= -.65523586E+03 E0= -.65521819E+03  d E =-.353351E-01

       N       E                     dE             d eps       ncg     rms          rms(c)
...
DAV:   7    -0.655248147923E+03   -0.43522E-02   -0.12507E-01  5454   0.130E+00    0.101E+00
DAV:   8    -0.655235832706E+03    0.12315E-01   -0.43996E-02  5344   0.116E+00    0.472E-01
DAV:   9    -0.655236063855E+03   -0.23115E-03   -0.90029E-03  5656   0.371E-01    0.286E-01
DAV:  10    -0.655236655040E+03   -0.59118E-03   -0.56114E-03  4512   0.414E-01    0.255E-01
DAV:  11    -0.655236001296E+03    0.65374E-03   -0.28622E-03  4896   0.287E-01    0.111E-01
DAV:  12    -0.655235859673E+03    0.14162E-03   -0.85767E-04  4160   0.165E-01
   1 F= -.65523586E+03 E0= -.65521819E+03  d E =-.353351E-01

  free  energy   TOTEN  =      -655.23585967 eV
  energy  without entropy=     -655.20052462  energy(sigma->0) =     -655.21819214
```

It started from PET-MAD's structure, slightly shaken. In 30 steps F fell by 0.30 eV, E0 ended at −655.2182 eV, and the largest force ended at 0.064 eV/Å.

Its atoms are H 1 to 60, Ti 61 to 66, Y 67 to 70 and Pb 71 to 75. These are the relaxed atoms nearest to the defect, and any others that moved far.

| Atom | From the defect (Å) | Offset x, y, z (Å) | Moved (Å) |
|---|---|---|---|
| H56 | 1.99 | −0.65 −1.24 −1.42 | 0.48 |
| H26 | 2.02 | −0.64 1.27 −1.43 | 0.44 |
| Pb73 | 2.69 | 2.64 0.01 −0.51 | 0.82 |
| Pb75 | 2.93 | 1.02 −1.68 2.17 | 0.86 |
| Pb72 | 2.94 | 1.03 1.69 2.16 | 0.86 |
| Ti61 | 3.05 | 0.99 −1.67 −2.36 | 0.11 |
| Ti64 | 3.08 | 1.01 1.70 −2.37 | 0.11 |
| H7 | 3.37 | 0.94 0.01 −3.24 | 0.14 |
| H44 | 3.81 | −0.65 −1.68 −3.35 | 0.15 |
| H14 | 3.83 | −0.64 1.70 −3.37 | 0.15 |
| H37 | 3.94 | −2.22 0.02 −3.25 | 0.15 |
| Ti66 | 4.42 | −0.64 0.01 −4.38 | 0.12 |
| Pb74 | 4.69 | −0.61 0.02 4.65 | 0.83 |
| Ti63 | 5.03 | 2.65 0.00 −4.28 | 0.21 |
| Pb71 | 5.39 | 2.67 0.01 4.68 | 0.81 |
| H24 | 7.99 | 1.39 1.56 7.71 | 0.63 |
| H54 | 8.04 | 1.38 −1.80 7.72 | 0.63 |
| H59 | 8.60 | 1.10 −1.59 8.38 | 0.63 |
| H29 | 8.62 | 1.12 1.79 8.36 | 0.64 |

E_defect − E_perfect = −655.2182 − (−711.1911) = 55.973 eV.

With the second sampling of k the same atoms gave this.

```
   1 F= -.65521026E+03 E0= -.65518323E+03  d E =-.540624E-01
```

There the difference is −655.1832 − (−711.1228) = 55.940 eV, which is the one used, as that mesh is denser. The error bar is √(0.033² + 0.002²), which is rounded to 0.04 eV.

Against the pure elements, E_f = 55.940 + (−55.900) = 0.04 ± 0.04 eV. It becomes 0.04 + (0.09) = 0.13 eV when fixed by the rival phases.

#### The Pb interstitial, from void 8

##### Charge 0

VASP printed this energy after each step of the relaxation, in eV, and then these last iterations.

```
   1 F= -.76599438E+03 E0= -.76596475E+03  d E =-.592545E-01
   1 F= -.76625120E+03 E0= -.76622048E+03  d E =-.766251E+03
   2 F= -.76632070E+03 E0= -.76629117E+03  d E =-.766321E+03
   3 F= -.76641727E+03 E0= -.76638651E+03  d E =-.766417E+03
   4 F= -.76640544E+03 E0= -.76637268E+03  d E =-.766405E+03
   5 F= -.76647957E+03 E0= -.76644703E+03  d E =-.766480E+03
   6 F= -.76650716E+03 E0= -.76647367E+03  d E =-.766507E+03
   7 F= -.76653669E+03 E0= -.76650320E+03  d E =-.766537E+03
   8 F= -.76656871E+03 E0= -.76653582E+03  d E =-.766569E+03
   9 F= -.76659058E+03 E0= -.76655796E+03  d E =-.766591E+03
  10 F= -.76659447E+03 E0= -.76656238E+03  d E =-.766594E+03
  11 F= -.76657228E+03 E0= -.76654078E+03  d E =-.766572E+03
  12 F= -.76659417E+03 E0= -.76656248E+03  d E =-.766594E+03
  13 F= -.76660579E+03 E0= -.76657455E+03  d E =-.766606E+03
  14 F= -.76661216E+03 E0= -.76658103E+03  d E =-.766612E+03
  15 F= -.76662149E+03 E0= -.76659029E+03  d E =-.766621E+03
  16 F= -.76663204E+03 E0= -.76660058E+03  d E =-.766632E+03
  17 F= -.76662902E+03 E0= -.76659602E+03  d E =-.766629E+03
  18 F= -.76665145E+03 E0= -.76661883E+03  d E =-.766651E+03
  19 F= -.76662901E+03 E0= -.76659651E+03  d E =-.766629E+03
  20 F= -.76666549E+03 E0= -.76663283E+03  d E =-.766665E+03
  21 F= -.76668060E+03 E0= -.76664668E+03  d E =-.766681E+03
  22 F= -.76669364E+03 E0= -.76665916E+03  d E =-.766694E+03
  23 F= -.76670694E+03 E0= -.76667225E+03  d E =-.766707E+03
  24 F= -.76671830E+03 E0= -.76668380E+03  d E =-.766718E+03
  25 F= -.76671364E+03 E0= -.76668077E+03  d E =-.766714E+03
  26 F= -.76673554E+03 E0= -.76670243E+03  d E =-.766736E+03
  27 F= -.76674201E+03 E0= -.76670942E+03  d E =-.766742E+03
  28 F= -.76674407E+03 E0= -.76671141E+03  d E =-.766744E+03
  29 F= -.76675185E+03 E0= -.76671919E+03  d E =-.766752E+03
  30 F= -.76675499E+03 E0= -.76672192E+03  d E =-.766755E+03
  31 F= -.76675820E+03 E0= -.76672531E+03  d E =-.766758E+03
  32 F= -.76675912E+03 E0= -.76672625E+03  d E =-.766759E+03
  33 F= -.76676400E+03 E0= -.76673110E+03  d E =-.766764E+03
  34 F= -.76676589E+03 E0= -.76673295E+03  d E =-.766766E+03
  35 F= -.76676715E+03 E0= -.76673432E+03  d E =-.766767E+03
  36 F= -.76672956E+03 E0= -.76669674E+03  d E =-.766730E+03
  37 F= -.76676957E+03 E0= -.76673688E+03  d E =-.766770E+03
  38 F= -.76677040E+03 E0= -.76673752E+03  d E =-.766770E+03
  39 F= -.76677040E+03 E0= -.76673724E+03  d E =-.766770E+03
  40 F= -.76677083E+03 E0= -.76673762E+03  d E =-.766771E+03
  41 F= -.76677177E+03 E0= -.76673864E+03  d E =-.766772E+03
   1 F= -.76677161E+03 E0= -.76673844E+03  d E =-.663421E-01

       N       E                     dE             d eps       ncg     rms          rms(c)
...
DAV:   4    -0.766772536109E+03   -0.37550E+00   -0.10735E+00  5720   0.292E+00    0.853E-01
DAV:   5    -0.766773897372E+03   -0.13613E-02   -0.12273E-01  5808   0.166E+00    0.446E-01
DAV:   6    -0.766771628550E+03    0.22688E-02   -0.27655E-02  5896   0.730E-01    0.239E-01
DAV:   7    -0.766772070951E+03   -0.44240E-03   -0.64311E-03  5704   0.338E-01    0.131E-01
DAV:   8    -0.766771677001E+03    0.39395E-03   -0.15013E-03  4824   0.156E-01    0.855E-02
DAV:   9    -0.766771611703E+03    0.65298E-04   -0.47521E-04  4248   0.111E-01
   1 F= -.76677161E+03 E0= -.76673844E+03  d E =-.663421E-01

  free  energy   TOTEN  =      -766.77161170 eV
  energy  without entropy=     -766.70526964  energy(sigma->0) =     -766.73844067
```

It started from PET-MAD's structure, slightly shaken. In 43 steps F fell by 0.78 eV, E0 ended at −766.7384 eV, and the largest force ended at 0.094 eV/Å.

Its atoms are H 1 to 60, Ti 61 to 66, Y 67 to 70 and Pb 71 to 77. These are the relaxed atoms nearest to the defect, and any others that moved far.

| Atom | From the defect (Å) | Offset x, y, z (Å) | Moved (Å) |
|---|---|---|---|
| Pb77 (the defect's) | 0.00 | 0.00 0.00 0.00 |  |
| H54 | 3.11 | −1.53 −0.86 2.56 | 1.83 |
| Pb75 | 3.18 | −1.64 1.66 −2.17 | 1.05 |
| Pb72 | 3.19 | 1.68 1.64 −2.16 | 1.07 |
| H24 | 3.25 | 2.45 −0.28 2.12 | 1.27 |
| H59 | 3.53 | −1.45 −0.46 3.18 | 1.69 |
| H29 | 3.64 | 2.26 −0.33 2.84 | 1.35 |
| H30 | 4.21 | 0.24 1.21 4.02 | 1.12 |
| H60 | 4.47 | 0.34 −1.93 4.02 | 1.07 |
| H17 | 4.77 | 0.31 0.87 4.68 | 1.23 |
| H47 | 5.05 | 0.79 −1.91 4.61 | 1.07 |
| Pb76 | 5.47 | 0.00 −0.06 −5.47 | 1.35 |
| Pb73 | 5.57 | 3.29 −0.07 −4.49 | 1.00 |
| H34 | 6.03 | −1.23 −0.78 5.85 | 0.89 |
| H4 | 6.29 | 2.39 −0.37 5.80 | 0.74 |
| H31 | 6.44 | −1.47 −0.21 6.27 | 0.65 |
| H1 | 6.69 | 1.97 −0.22 6.39 | 0.77 |
| H3 | 7.79 | 0.21 1.45 7.65 | 0.46 |
| H33 | 7.89 | 0.22 −1.78 7.69 | 0.45 |
| Pb74 | 8.04 | 1.69 1.49 −7.72 | 0.84 |
| Pb71 | 8.05 | −1.63 1.53 −7.73 | 0.82 |
| H18 | 8.31 | 0.48 1.07 8.23 | 0.50 |
| H48 | 8.50 | 0.63 −2.11 8.21 | 0.43 |
| H26 | 9.36 | 0.01 −0.18 −9.36 | 0.38 |

E_defect − E_perfect = −766.7384 − (−711.1911) = −55.547 eV.

With the second sampling of k the same atoms gave this.

```
   1 F= -.76675302E+03 E0= -.76671691E+03  d E =-.722299E-01
```

There the difference is −766.7169 − (−711.1228) = −55.594 eV, which is the one used, as that mesh is denser. The error bar is √(0.047² + 0.006²), which is rounded to 0.05 eV.

Against the pure elements, E_f = −55.594 − (−55.900) = 0.31 ± 0.05 eV. It becomes 0.31 − (0.09) = 0.22 eV when fixed by the rival phases.

#### The Pb-on-Y antisite, on site Y1

##### Charge 0

VASP printed this energy after each step of the relaxation, in eV, and then these last iterations.

```
   1 F= -.74316408E+03 E0= -.74313129E+03  d E =-.655818E-01
   1 F= -.74318738E+03 E0= -.74315400E+03  d E =-.667516E-01
   1 F= -.74355711E+03 E0= -.74352513E+03  d E =-.639651E-01
   1 F= -.74383455E+03 E0= -.74380348E+03  d E =-.621317E-01
   1 F= -.74374659E+03 E0= -.74371469E+03  d E =-.637917E-01
   1 F= -.74382295E+03 E0= -.74379099E+03  d E =-.639193E-01
   1 F= -.74386068E+03 E0= -.74382851E+03  d E =-.643337E-01
   1 F= -.74392555E+03 E0= -.74389314E+03  d E =-.648246E-01
   1 F= -.74394255E+03 E0= -.74391041E+03  d E =-.642972E-01
   1 F= -.74397309E+03 E0= -.74394072E+03  d E =-.647384E-01
   1 F= -.74396090E+03 E0= -.74392799E+03  d E =-.658206E-01
   1 F= -.74399639E+03 E0= -.74396361E+03  d E =-.655661E-01
   1 F= -.74400349E+03 E0= -.74397111E+03  d E =-.647529E-01
   1 F= -.74402034E+03 E0= -.74398792E+03  d E =-.648363E-01
   1 F= -.74403299E+03 E0= -.74400037E+03  d E =-.652416E-01
   1 F= -.74404015E+03 E0= -.74400743E+03  d E =-.654292E-01
   1 F= -.74405730E+03 E0= -.74402473E+03  d E =-.651414E-01
   1 F= -.74407105E+03 E0= -.74403861E+03  d E =-.648751E-01
   1 F= -.74408227E+03 E0= -.74404994E+03  d E =-.646462E-01
   1 F= -.74408937E+03 E0= -.74405775E+03  d E =-.632316E-01
   1 F= -.74410356E+03 E0= -.74407188E+03  d E =-.633652E-01
   1 F= -.74410116E+03 E0= -.74406888E+03  d E =-.645492E-01
   1 F= -.74411999E+03 E0= -.74408757E+03  d E =-.648330E-01
   1 F= -.74410902E+03 E0= -.74407704E+03  d E =-.639628E-01
   1 F= -.74412169E+03 E0= -.74408954E+03  d E =-.642996E-01
   1 F= -.74413511E+03 E0= -.74410307E+03  d E =-.640781E-01

       N       E                     dE             d eps       ncg     rms          rms(c)
...
DAV:  23    -0.744150785611E+03    0.73648E-02   -0.26026E-03  5104   0.232E-01    0.496E-01
DAV:  24    -0.744148365380E+03    0.24202E-02   -0.22706E-03  4480   0.128E-01    0.477E-01
DAV:  25    -0.744144891614E+03    0.34738E-02   -0.42943E-04  4312   0.118E-01    0.429E-01
DAV:  26    -0.744135694125E+03    0.91975E-02   -0.38427E-03  5712   0.379E-01    0.322E-01
DAV:  27    -0.744135076897E+03    0.61723E-03   -0.33835E-03  4264   0.113E-01    0.335E-01
DAV:  28    -0.744135111947E+03   -0.35050E-04   -0.35047E-04  3952   0.447E-02
   1 F= -.74413511E+03 E0= -.74410307E+03  d E =-.640781E-01

  free  energy   TOTEN  =      -744.13511195 eV
  energy  without entropy=     -744.07103387  energy(sigma->0) =     -744.10307291
```

It started from PET-MAD's structure, slightly shaken. In 26 steps F fell by 0.97 eV, E0 ended at −744.1031 eV, and the largest force ended at 0.068 eV/Å.

Its atoms are H 1 to 60, Ti 61 to 66, Y 67 to 69 and Pb 70 to 76. These are the relaxed atoms nearest to the defect, and any others that moved far.

| Atom | From the defect (Å) | Offset x, y, z (Å) | Moved (Å) |
|---|---|---|---|
| Pb70 (the defect's) | 0.00 | 0.00 0.00 0.00 | 1.51 |
| H55 | 1.96 | 0.15 −1.95 −0.13 | 1.32 |
| H25 | 1.96 | 1.95 −0.11 −0.14 | 1.04 |
| H42 | 2.06 | 0.74 −0.70 1.80 | 0.76 |
| H12 | 2.83 | −2.14 −1.15 1.46 | 0.15 |
| H57 | 3.08 | −0.85 −1.65 −2.46 | 2.08 |
| H51 | 3.26 | −1.04 −1.08 −2.90 | 2.32 |
| Y68 | 3.36 | 2.76 0.58 1.83 | 0.52 |
| H21 | 3.51 | 2.59 −0.78 −2.24 | 1.73 |
| H27 | 3.62 | −0.50 2.19 −2.84 | 2.29 |
| H41 | 3.63 | −0.58 −1.20 3.38 | 0.56 |
| H10 | 3.66 | 1.19 0.62 3.40 | 0.52 |
| H40 | 4.04 | −2.23 0.61 3.31 | 0.43 |
| H11 | 4.07 | −0.55 2.34 3.29 | 0.48 |
| H28 | 4.18 | 0.98 0.38 −4.04 | 1.54 |
| H58 | 4.65 | −2.12 0.93 −4.03 | 1.52 |
| H22 | 4.73 | 0.60 0.56 −4.65 | 1.49 |
| Y69 | 4.86 | 1.08 −1.08 4.61 | 0.32 |
| H9 | 5.08 | −0.56 0.61 5.01 | 0.46 |
| Y67 | 5.24 | −2.22 −1.07 4.62 | 0.34 |
| H52 | 5.24 | −2.37 0.58 −4.64 | 1.47 |
| H39 | 5.84 | 2.74 0.58 5.12 | 0.56 |
| H50 | 5.88 | −1.01 −0.98 −5.71 | 0.86 |
| H20 | 6.28 | 2.50 −0.81 −5.70 | 0.84 |

These pairs are much closer than any of their kind in the perfect crystal: Pb–Y at 3.36 Å.

E_defect − E_perfect = −744.1031 − (−711.1911) = −32.912 eV.

With the second sampling of k the same atoms gave this.

```
   1 F= -.74409398E+03 E0= -.74406398E+03  d E =-.599935E-01
```

There the difference is −744.0640 − (−711.1228) = −32.941 eV, which is the one used, as that mesh is denser. The error bar is √(0.029² + 0.003²), which is rounded to 0.03 eV.

Against the pure elements, E_f = −32.941 + (−20.040) − (−55.900) = 2.92 ± 0.03 eV. It becomes 2.92 + (−2.91) − (0.09) = −0.08 eV when fixed by the rival phases.

#### The Pb-on-Ti antisite, on site Ti1

##### Charge 0

VASP printed this energy after each step of the relaxation, in eV, and then these last iterations.

```
   1 F= -.75176734E+03 E0= -.75174032E+03  d E =-.540473E-01
   1 F= -.75194768E+03 E0= -.75191652E+03  d E =-.751948E+03
   2 F= -.75202523E+03 E0= -.75199393E+03  d E =-.752025E+03
   3 F= -.75208808E+03 E0= -.75205546E+03  d E =-.752088E+03
   4 F= -.75219184E+03 E0= -.75215968E+03  d E =-.752192E+03
   5 F= -.75223498E+03 E0= -.75220305E+03  d E =-.752235E+03
   6 F= -.75223771E+03 E0= -.75220558E+03  d E =-.752238E+03
   7 F= -.75225392E+03 E0= -.75222138E+03  d E =-.752254E+03
   8 F= -.75227123E+03 E0= -.75223817E+03  d E =-.752271E+03
   9 F= -.75227524E+03 E0= -.75224183E+03  d E =-.752275E+03
  10 F= -.75228562E+03 E0= -.75225236E+03  d E =-.752286E+03
  11 F= -.75230186E+03 E0= -.75226916E+03  d E =-.752302E+03
  12 F= -.75231025E+03 E0= -.75227717E+03  d E =-.752310E+03
  13 F= -.75232250E+03 E0= -.75228939E+03  d E =-.752322E+03
  14 F= -.75224662E+03 E0= -.75221328E+03  d E =-.752247E+03
  15 F= -.75233542E+03 E0= -.75230208E+03  d E =-.752335E+03
  16 F= -.75235084E+03 E0= -.75231743E+03  d E =-.752351E+03
  17 F= -.75235527E+03 E0= -.75232195E+03  d E =-.752355E+03
  18 F= -.75236097E+03 E0= -.75232740E+03  d E =-.752361E+03
  19 F= -.75236204E+03 E0= -.75232784E+03  d E =-.752362E+03
  20 F= -.75237382E+03 E0= -.75233971E+03  d E =-.752374E+03
  21 F= -.75238034E+03 E0= -.75234630E+03  d E =-.752380E+03
  22 F= -.75238593E+03 E0= -.75235190E+03  d E =-.752386E+03
  23 F= -.75231506E+03 E0= -.75228082E+03  d E =-.752315E+03
  24 F= -.75239374E+03 E0= -.75235957E+03  d E =-.752394E+03
  25 F= -.75239717E+03 E0= -.75236314E+03  d E =-.752397E+03
  26 F= -.75239421E+03 E0= -.75236069E+03  d E =-.752394E+03
  27 F= -.75241073E+03 E0= -.75237679E+03  d E =-.752411E+03
  28 F= -.75241960E+03 E0= -.75238564E+03  d E =-.752420E+03
  29 F= -.75242059E+03 E0= -.75238687E+03  d E =-.752421E+03
  30 F= -.75243343E+03 E0= -.75239967E+03  d E =-.752433E+03
  31 F= -.75245744E+03 E0= -.75242371E+03  d E =-.752457E+03
  32 F= -.75247172E+03 E0= -.75243835E+03  d E =-.752472E+03
  33 F= -.75249343E+03 E0= -.75246050E+03  d E =-.752493E+03
  34 F= -.75251585E+03 E0= -.75248402E+03  d E =-.752516E+03
  35 F= -.75254074E+03 E0= -.75250893E+03  d E =-.752541E+03
  36 F= -.75253549E+03 E0= -.75250409E+03  d E =-.752535E+03
  37 F= -.75258461E+03 E0= -.75255271E+03  d E =-.752585E+03
  38 F= -.75259579E+03 E0= -.75256382E+03  d E =-.752596E+03
  39 F= -.75260924E+03 E0= -.75257762E+03  d E =-.752609E+03
  40 F= -.75260476E+03 E0= -.75257393E+03  d E =-.752605E+03
  41 F= -.75261635E+03 E0= -.75258534E+03  d E =-.752616E+03
  42 F= -.75260170E+03 E0= -.75256970E+03  d E =-.752602E+03
  43 F= -.75262090E+03 E0= -.75258960E+03  d E =-.752621E+03
  44 F= -.75259838E+03 E0= -.75256827E+03  d E =-.752598E+03
  45 F= -.75262621E+03 E0= -.75259521E+03  d E =-.752626E+03
  46 F= -.75262934E+03 E0= -.75259846E+03  d E =-.752629E+03
  47 F= -.75263372E+03 E0= -.75260314E+03  d E =-.752634E+03
  48 F= -.75263949E+03 E0= -.75260907E+03  d E =-.752639E+03
  49 F= -.75262747E+03 E0= -.75259769E+03  d E =-.752627E+03
  50 F= -.75264509E+03 E0= -.75261484E+03  d E =-.752645E+03
  51 F= -.75264169E+03 E0= -.75261083E+03  d E =-.752642E+03
  52 F= -.75264612E+03 E0= -.75261554E+03  d E =-.752646E+03
  53 F= -.75263278E+03 E0= -.75260281E+03  d E =-.752633E+03
  54 F= -.75264912E+03 E0= -.75261869E+03  d E =-.752649E+03
  55 F= -.75265064E+03 E0= -.75262019E+03  d E =-.752651E+03
  56 F= -.75265202E+03 E0= -.75262142E+03  d E =-.752652E+03
  57 F= -.75265042E+03 E0= -.75261951E+03  d E =-.752650E+03
  58 F= -.75263542E+03 E0= -.75260421E+03  d E =-.752635E+03
  59 F= -.75265003E+03 E0= -.75261920E+03  d E =-.752650E+03
   1 F= -.75264986E+03 E0= -.75261908E+03  d E =-.615649E-01

       N       E                     dE             d eps       ncg     rms          rms(c)
DAV:   1    -0.752653100605E+03   -0.75265E+03   -0.11441E-02  5184   0.576E-01    0.236E-01
DAV:   2    -0.752738175375E+03   -0.85075E-01   -0.54472E-01  5640   0.237E+00    0.148E+00
DAV:   3    -0.752647156296E+03    0.91019E-01   -0.35172E-01  5496   0.155E+00    0.332E-01
DAV:   4    -0.752649821845E+03   -0.26655E-02   -0.68780E-03  4744   0.406E-01    0.719E-02
DAV:   5    -0.752649862636E+03   -0.40791E-04   -0.12733E-03  4280   0.150E-01
   1 F= -.75264986E+03 E0= -.75261908E+03  d E =-.615649E-01

  free  energy   TOTEN  =      -752.64986264 eV
  energy  without entropy=     -752.58829772  energy(sigma->0) =     -752.61908018
```

It started from PET-MAD's structure, slightly shaken. In 61 steps F fell by 0.88 eV, E0 ended at −752.6191 eV, and the largest force ended at 0.058 eV/Å.

Its atoms are H 1 to 60, Ti 61 to 65, Y 66 to 69 and Pb 70 to 76. These are the relaxed atoms nearest to the defect, and any others that moved far.

| Atom | From the defect (Å) | Offset x, y, z (Å) | Moved (Å) |
|---|---|---|---|
| Pb70 (the defect's) | 0.00 | 0.00 0.00 0.00 | 0.74 |
| H56 | 2.32 | 0.61 2.22 0.32 | 1.39 |
| H7 | 2.46 | −0.05 1.49 −1.96 | 0.65 |
| H14 | 2.53 | 1.58 −0.24 −1.96 | 0.54 |
| H26 | 2.58 | 2.47 0.67 0.31 | 1.34 |
| H44 | 2.60 | −1.71 −0.25 −1.94 | 0.50 |
| H37 | 2.71 | −0.08 −1.92 −1.90 | 0.60 |
| Pb71 | 3.24 | −0.12 0.03 3.24 | 1.89 |
| Ti63 | 3.34 | −0.07 3.14 −1.15 | 0.72 |
| Ti62 | 3.66 | 1.60 1.43 −2.97 | 0.54 |
| Ti65 | 3.68 | −1.70 1.44 −2.93 | 0.50 |
| Pb74 | 3.91 | 3.21 −0.05 2.24 | 1.47 |
| H8 | 4.22 | −0.06 1.39 −3.99 | 0.53 |
| H13 | 4.27 | 1.56 −0.27 −3.96 | 0.54 |
| H43 | 4.31 | −1.66 −0.24 −3.97 | 0.51 |
| H38 | 4.42 | −0.05 −1.92 −3.98 | 0.55 |
| Ti61 | 5.02 | −0.05 −0.27 −5.02 | 0.55 |
| Ti64 | 5.89 | −0.04 3.10 −5.01 | 0.53 |
| Pb73 | 6.07 | 1.51 1.73 5.62 | 1.64 |
| Pb76 | 6.10 | 1.51 −1.64 5.68 | 1.67 |
| H15 | 6.10 | −0.04 1.41 −5.94 | 0.54 |
| H16 | 6.16 | 1.61 −0.30 −5.94 | 0.53 |
| H46 | 6.19 | −1.70 −0.27 −5.95 | 0.54 |
| H45 | 6.25 | −0.05 −1.97 −5.93 | 0.53 |

E_defect − E_perfect = −752.6191 − (−711.1911) = −41.428 eV.

With the second sampling of k the same atoms gave this.

```
   1 F= -.75257739E+03 E0= -.75255270E+03  d E =-.493697E-01
```

There the difference is −752.5527 − (−711.1228) = −41.430 eV, which is the one used, as that mesh is denser. The error bar is √(0.002² + 0.003²), which is rounded to 0.01 eV.

Against the pure elements, E_f = −41.430 + (−12.697) − (−55.900) = 1.77 ± 0.01 eV. It becomes 1.77 + (−1.58) − (0.09) = 0.10 eV when fixed by the rival phases.

#### The Pb-on-H antisite, on site H27

##### Charge 0

VASP printed this energy after each step of the relaxation, in eV, and then these last iterations.

```
   1 F= -.76236788E+03 E0= -.76232497E+03  d E =-.858146E-01
   1 F= -.76247378E+03 E0= -.76243025E+03  d E =-.762474E+03
   2 F= -.76252896E+03 E0= -.76248659E+03  d E =-.762529E+03
   3 F= -.76257922E+03 E0= -.76254096E+03  d E =-.762579E+03
   4 F= -.76260839E+03 E0= -.76257225E+03  d E =-.762608E+03
   5 F= -.76262504E+03 E0= -.76259070E+03  d E =-.762625E+03
   6 F= -.76263769E+03 E0= -.76260370E+03  d E =-.762638E+03
   7 F= -.76264669E+03 E0= -.76261290E+03  d E =-.762647E+03
   8 F= -.76265657E+03 E0= -.76262241E+03  d E =-.762657E+03
   9 F= -.76266494E+03 E0= -.76263088E+03  d E =-.762665E+03
  10 F= -.76267256E+03 E0= -.76263877E+03  d E =-.762673E+03
  11 F= -.76268018E+03 E0= -.76264685E+03  d E =-.762680E+03
  12 F= -.76268577E+03 E0= -.76265264E+03  d E =-.762686E+03
  13 F= -.76269259E+03 E0= -.76265999E+03  d E =-.762693E+03
  14 F= -.76269629E+03 E0= -.76266348E+03  d E =-.762696E+03
  15 F= -.76269855E+03 E0= -.76266546E+03  d E =-.762699E+03
  16 F= -.76269847E+03 E0= -.76266450E+03  d E =-.762698E+03
  17 F= -.76270395E+03 E0= -.76267014E+03  d E =-.762704E+03
  18 F= -.76270974E+03 E0= -.76267683E+03  d E =-.762710E+03
  19 F= -.76271416E+03 E0= -.76268145E+03  d E =-.762714E+03
  20 F= -.76271812E+03 E0= -.76268488E+03  d E =-.762718E+03
  21 F= -.76272188E+03 E0= -.76268878E+03  d E =-.762722E+03
  22 F= -.76272813E+03 E0= -.76269521E+03  d E =-.762728E+03
  23 F= -.76273366E+03 E0= -.76270083E+03  d E =-.762734E+03
  24 F= -.76273694E+03 E0= -.76270394E+03  d E =-.762737E+03
  25 F= -.76273977E+03 E0= -.76270679E+03  d E =-.762740E+03
  26 F= -.76273911E+03 E0= -.76270619E+03  d E =-.762739E+03
  27 F= -.76274227E+03 E0= -.76270942E+03  d E =-.762742E+03
  28 F= -.76273072E+03 E0= -.76269811E+03  d E =-.762731E+03
  29 F= -.76274333E+03 E0= -.76271041E+03  d E =-.762743E+03
   1 F= -.76274395E+03 E0= -.76271073E+03  d E =-.664454E-01

       N       E                     dE             d eps       ncg     rms          rms(c)
...
DAV:  38    -0.762746302117E+03    0.17687E-03   -0.87018E-05  2552   0.300E-02    0.302E-01
DAV:  39    -0.762746147321E+03    0.15480E-03   -0.28278E-05  2496   0.220E-02    0.293E-01
DAV:  40    -0.762745909591E+03    0.23773E-03   -0.22150E-05  2664   0.252E-02    0.280E-01
DAV:  41    -0.762744436064E+03    0.14735E-02   -0.82883E-04  4520   0.193E-01    0.188E-01
DAV:  42    -0.762744018772E+03    0.41729E-03   -0.67855E-04  4328   0.961E-02    0.138E-01
DAV:  43    -0.762743949274E+03    0.69498E-04   -0.21784E-04  2888   0.411E-02
   1 F= -.76274395E+03 E0= -.76271073E+03  d E =-.664454E-01

  free  energy   TOTEN  =      -762.74394927 eV
  energy  without entropy=     -762.67750390  energy(sigma->0) =     -762.71072659
```

It started from PET-MAD's structure, slightly shaken. In 31 steps F fell by 0.38 eV, E0 ended at −762.7107 eV, and the largest force ended at 0.067 eV/Å.

Its atoms are H 1 to 59, Ti 60 to 65, Y 66 to 69 and Pb 70 to 76. These are the relaxed atoms nearest to the defect, and any others that moved far.

| Atom | From the defect (Å) | Offset x, y, z (Å) | Moved (Å) |
|---|---|---|---|
| Pb70 (the defect's) | 0.00 | 0.00 0.00 0.00 | 1.11 |
| H21 | 2.10 | −1.29 0.01 1.66 | 0.80 |
| H54 | 2.23 | 0.48 1.52 1.55 | 0.23 |
| H25 | 2.23 | 0.46 −1.52 1.56 | 0.28 |
| H50 | 2.53 | 2.24 0.00 1.18 | 0.50 |
| H27 | 3.20 | 0.78 −1.73 −2.57 | 1.56 |
| H12 | 3.23 | 0.57 0.01 3.18 | 0.41 |
| H57 | 3.26 | 0.73 1.96 −2.50 | 1.46 |
| H56 | 3.32 | 2.88 −0.01 1.65 | 0.81 |
| H22 | 3.58 | 0.35 −1.63 −3.17 | 1.46 |
| Y68 | 3.63 | −1.15 1.66 3.02 | 0.27 |
| Y66 | 3.63 | −1.16 −1.64 3.02 | 0.28 |
| H51 | 3.72 | 0.36 1.94 −3.15 | 1.40 |
| H41 | 4.25 | −2.81 0.02 3.19 | 0.44 |
| H20 | 4.64 | −1.22 0.26 −4.47 | 1.08 |
| H11 | 4.72 | −1.16 0.02 4.57 | 0.31 |
| H49 | 4.87 | 1.90 0.26 −4.47 | 1.06 |
| H10 | 4.95 | 0.48 −1.67 4.64 | 0.30 |
| H39 | 4.95 | 0.49 1.69 4.63 | 0.30 |
| H40 | 5.11 | 2.15 0.00 4.64 | 0.36 |
| H19 | 5.16 | −0.91 −0.05 −5.08 | 1.10 |
| H48 | 5.57 | 2.30 0.05 −5.07 | 1.08 |
| H34 | 6.63 | 0.63 1.69 −6.37 | 0.62 |
| H38 | 6.64 | −1.15 1.69 6.32 | 0.32 |

These pairs are much closer than any of their kind in the perfect crystal: Pb–Y at 3.63 Å and Pb–Y at 3.63 Å.

E_defect − E_perfect = −762.7107 − (−711.1911) = −51.520 eV.

With the second sampling of k the same atoms gave this.

```
   1 F= -.76268228E+03 E0= -.76264335E+03  d E =-.778587E-01
```

There the difference is −762.6434 − (−711.1228) = −51.521 eV, which is the one used, as that mesh is denser. The error bar is √(0.001² + 0.001²), which is rounded to 0.01 eV.

Against the pure elements, E_f = −51.521 − (−55.900) + (−3.399) = 0.98 ± 0.01 eV. It becomes 0.98 − (0.09) + (0.09) = 0.98 eV when fixed by the rival phases.

#### The H vacancy, on site H26

##### Charge 0

VASP printed this energy after each step of the relaxation, in eV, and then these last iterations.

```
   1 F= -.70788143E+03 E0= -.70785755E+03  d E =-.477713E-01
   1 F= -.70792577E+03 E0= -.70790259E+03  d E =-.707926E+03
   2 F= -.70794290E+03 E0= -.70791961E+03  d E =-.707943E+03
   3 F= -.70795436E+03 E0= -.70793155E+03  d E =-.707954E+03
   4 F= -.70797960E+03 E0= -.70795712E+03  d E =-.707980E+03
   5 F= -.70798333E+03 E0= -.70796095E+03  d E =-.707983E+03
   6 F= -.70798714E+03 E0= -.70796473E+03  d E =-.707987E+03
   7 F= -.70798575E+03 E0= -.70796292E+03  d E =-.707986E+03
   8 F= -.70778677E+03 E0= -.70776313E+03  d E =-.707787E+03
   9 F= -.70795810E+03 E0= -.70793517E+03  d E =-.707958E+03
  10 F= -.70797611E+03 E0= -.70795317E+03  d E =-.707976E+03
  11 F= -.70799072E+03 E0= -.70796801E+03  d E =-.707991E+03
  12 F= -.70799556E+03 E0= -.70797275E+03  d E =-.707996E+03
  13 F= -.70799713E+03 E0= -.70797425E+03  d E =-.707997E+03
  14 F= -.70799853E+03 E0= -.70797567E+03  d E =-.707999E+03
  15 F= -.70799208E+03 E0= -.70796884E+03  d E =-.707992E+03
  16 F= -.70799972E+03 E0= -.70797682E+03  d E =-.708000E+03
  17 F= -.70799278E+03 E0= -.70797030E+03  d E =-.707993E+03
  18 F= -.70800000E+03 E0= -.70797739E+03  d E =-.708000E+03
   1 F= -.70800048E+03 E0= -.70797769E+03  d E =-.455769E-01

       N       E                     dE             d eps       ncg     rms          rms(c)
...
DAV:  16    -0.708011304968E+03    0.88435E-03   -0.26853E-04  3392   0.488E-02    0.197E-01
DAV:  17    -0.708007392769E+03    0.39122E-02   -0.11489E-03  3800   0.126E-01    0.148E-01
DAV:  18    -0.708002111460E+03    0.52813E-02   -0.52120E-03  4512   0.241E-01    0.863E-02
DAV:  19    -0.708000946270E+03    0.11652E-02   -0.35040E-03  4416   0.158E-01    0.642E-02
DAV:  20    -0.708000626353E+03    0.31992E-03   -0.10981E-03  3944   0.884E-02    0.599E-02
DAV:  21    -0.708000481345E+03    0.14501E-03   -0.35970E-04  3480   0.553E-02
   1 F= -.70800048E+03 E0= -.70797769E+03  d E =-.455769E-01

  free  energy   TOTEN  =      -708.00048134 eV
  energy  without entropy=     -707.95490445  energy(sigma->0) =     -707.97769290
```

It started from PET-MAD's structure, slightly shaken. In 20 steps F fell by 0.12 eV, E0 ended at −707.9777 eV, and the largest force ended at 0.061 eV/Å.

Its atoms are H 1 to 59, Ti 60 to 65, Y 66 to 69 and Pb 70 to 75. These are the relaxed atoms nearest to the defect, and any others that moved far.

| Atom | From the defect (Å) | Offset x, y, z (Å) | Moved (Å) |
|---|---|---|---|
| H14 | 1.82 | 0.03 0.02 −1.82 | 0.10 |
| Ti60 | 1.92 | −1.68 0.03 −0.93 | 0.07 |
| Pb70 | 1.98 | 0.06 −1.51 1.27 | 0.69 |
| Ti63 | 2.00 | 1.76 0.01 −0.94 | 0.12 |
| Pb73 | 2.02 | 0.07 1.56 1.28 | 0.68 |
| H36 | 2.95 | −1.63 −1.66 −1.82 | 0.04 |
| H7 | 2.97 | 1.66 −1.67 −1.81 | 0.04 |
| H55 | 3.26 | −3.26 0.02 0.00 | 0.03 |
| Ti65 | 3.32 | 0.02 −1.66 −2.88 | 0.05 |
| Ti62 | 3.35 | 0.03 1.68 −2.89 | 0.03 |
| H43 | 3.79 | −3.25 0.03 −1.95 | 0.05 |
| H13 | 3.88 | 0.00 0.01 −3.88 | 0.04 |
| Pb75 | 4.53 | −1.38 0.00 4.31 | 0.27 |
| H37 | 4.55 | −1.63 −1.68 −3.90 | 0.02 |

E_defect − E_perfect = −707.9777 − (−711.1911) = 3.213 eV.

With the second sampling of k the same atoms gave this.

```
   1 F= -.70793068E+03 E0= -.70790544E+03  d E =-.504712E-01
```

There the difference is −707.9054 − (−711.1228) = 3.217 eV, which is the one used, as that mesh is denser. The error bar is √(0.004² + 0.001²), which is rounded to 0.01 eV.

Against the pure elements, E_f = 3.217 + (−3.399) = −0.18 ± 0.01 eV. It becomes −0.18 + (0.09) = −0.09 eV when fixed by the rival phases.

#### The H interstitial, from void 2

##### Charge 0

VASP printed this energy after each step of the relaxation, in eV, and then these last iterations.

```
   1 F= -.71412160E+03 E0= -.71408999E+03  d E =-.632318E-01
   1 F= -.71417032E+03 E0= -.71414003E+03  d E =-.714170E+03
   2 F= -.71418019E+03 E0= -.71415269E+03  d E =-.714180E+03
   3 F= -.71419108E+03 E0= -.71416423E+03  d E =-.714191E+03
   4 F= -.71417615E+03 E0= -.71414934E+03  d E =-.714176E+03
   5 F= -.71419551E+03 E0= -.71416904E+03  d E =-.714196E+03
   6 F= -.71419860E+03 E0= -.71417285E+03  d E =-.714199E+03
   7 F= -.71420395E+03 E0= -.71417909E+03  d E =-.714204E+03
   8 F= -.71419756E+03 E0= -.71417317E+03  d E =-.714198E+03
   9 F= -.71420425E+03 E0= -.71417971E+03  d E =-.714204E+03
  10 F= -.71420358E+03 E0= -.71417844E+03  d E =-.714204E+03
  11 F= -.71421071E+03 E0= -.71418629E+03  d E =-.714211E+03
  12 F= -.71421377E+03 E0= -.71418964E+03  d E =-.714214E+03
  13 F= -.71412403E+03 E0= -.71409991E+03  d E =-.714124E+03
  14 F= -.71421358E+03 E0= -.71418970E+03  d E =-.714214E+03
  15 F= -.71422097E+03 E0= -.71419713E+03  d E =-.714221E+03
  16 F= -.71422835E+03 E0= -.71420441E+03  d E =-.714228E+03
  17 F= -.71423089E+03 E0= -.71420678E+03  d E =-.714231E+03
  18 F= -.71423212E+03 E0= -.71420812E+03  d E =-.714232E+03
  19 F= -.71423449E+03 E0= -.71421048E+03  d E =-.714234E+03
  20 F= -.71423414E+03 E0= -.71420998E+03  d E =-.714234E+03
   1 F= -.71423409E+03 E0= -.71420933E+03  d E =-.495140E-01

       N       E                     dE             d eps       ncg     rms          rms(c)
...
DAV:  12    -0.714238946423E+03    0.11442E-01   -0.22416E-02  5880   0.724E-01    0.555E-01
DAV:  13    -0.714237204840E+03    0.17416E-02   -0.53470E-03  5288   0.317E-01    0.477E-01
DAV:  14    -0.714235372178E+03    0.18327E-02   -0.14119E-03  5072   0.177E-01    0.304E-01
DAV:  15    -0.714234409836E+03    0.96234E-03   -0.82227E-04  4440   0.109E-01    0.195E-01
DAV:  16    -0.714234225285E+03    0.18455E-03   -0.42038E-04  4344   0.957E-02    0.171E-01
DAV:  17    -0.714234086745E+03    0.13854E-03   -0.12255E-04  3152   0.586E-02
   1 F= -.71423409E+03 E0= -.71420933E+03  d E =-.495140E-01

  free  energy   TOTEN  =      -714.23408675 eV
  energy  without entropy=     -714.18457278  energy(sigma->0) =     -714.20932976
```

It started from PET-MAD's structure, slightly shaken. In 22 steps F fell by 0.11 eV, E0 ended at −714.2093 eV, and the largest force ended at 0.070 eV/Å.

Its atoms are H 1 to 61, Ti 62 to 67, Y 68 to 71 and Pb 72 to 77. These are the relaxed atoms nearest to the defect, and any others that moved far.

| Atom | From the defect (Å) | Offset x, y, z (Å) | Moved (Å) |
|---|---|---|---|
| H61 (the defect's) | 0.00 | 0.00 0.00 0.00 |  |
| Ti65 | 1.84 | −0.06 0.03 −1.84 | 0.01 |
| H56 | 1.98 | 1.63 −0.34 −1.07 | 0.39 |
| H26 | 2.08 | −1.75 0.39 −1.06 | 0.37 |
| Pb72 | 2.22 | −1.42 −1.68 0.34 | 0.46 |
| Pb75 | 2.27 | −1.31 1.72 0.70 | 0.27 |
| H7 | 3.22 | −0.03 −1.66 −2.76 | 0.05 |
| H37 | 3.25 | −0.09 1.69 −2.78 | 0.06 |
| H44 | 3.30 | 1.57 0.03 −2.90 | 0.04 |
| H14 | 3.36 | −1.69 0.00 −2.91 | 0.06 |
| Pb74 | 3.70 | 0.21 0.06 3.70 | 0.23 |
| Ti62 | 3.76 | 3.24 0.00 −1.90 | 0.07 |
| Ti67 | 4.51 | 1.58 1.69 −3.87 | 0.02 |
| Ti64 | 4.53 | 1.57 −1.67 −3.91 | 0.06 |

E_defect − E_perfect = −714.2093 − (−711.1911) = −3.018 eV.

With the second sampling of k the same atoms gave this.

```
   1 F= -.71422077E+03 E0= -.71418913E+03  d E =-.632624E-01
```

There the difference is −714.1891 − (−711.1228) = −3.066 eV, which is the one used, as that mesh is denser. The error bar is √(0.048² + 0.003²), which is rounded to 0.05 eV.

Against the pure elements, E_f = −3.066 − (−3.399) = 0.33 ± 0.05 eV. It becomes 0.33 − (0.09) = 0.25 eV when fixed by the rival phases.

#### The H-on-Pb antisite, on site Pb1

##### Charge 0

VASP printed this energy after each step of the relaxation, in eV, and then these last iterations.

```
   1 F= -.65872042E+03 E0= -.65869502E+03  d E =-.508052E-01
   1 F= -.65876759E+03 E0= -.65874221E+03  d E =-.658768E+03
   2 F= -.65878646E+03 E0= -.65876161E+03  d E =-.658786E+03
   3 F= -.65880222E+03 E0= -.65877752E+03  d E =-.658802E+03
   4 F= -.65879966E+03 E0= -.65877359E+03  d E =-.658800E+03
   5 F= -.65882434E+03 E0= -.65879827E+03  d E =-.658824E+03
   6 F= -.65882852E+03 E0= -.65880234E+03  d E =-.658829E+03
   7 F= -.65882880E+03 E0= -.65880286E+03  d E =-.658829E+03
   8 F= -.65883222E+03 E0= -.65880614E+03  d E =-.658832E+03
   9 F= -.65883622E+03 E0= -.65880985E+03  d E =-.658836E+03
  10 F= -.65884247E+03 E0= -.65881555E+03  d E =-.658842E+03
  11 F= -.65884115E+03 E0= -.65881388E+03  d E =-.658841E+03
  12 F= -.65884661E+03 E0= -.65881939E+03  d E =-.658847E+03
  13 F= -.65884572E+03 E0= -.65881856E+03  d E =-.658846E+03
  14 F= -.65884683E+03 E0= -.65881974E+03  d E =-.658847E+03
  15 F= -.65884863E+03 E0= -.65882145E+03  d E =-.658849E+03
  16 F= -.65884909E+03 E0= -.65882203E+03  d E =-.658849E+03
  17 F= -.65884829E+03 E0= -.65882114E+03  d E =-.658848E+03
  18 F= -.65884960E+03 E0= -.65882247E+03  d E =-.658850E+03
  19 F= -.65883373E+03 E0= -.65880658E+03  d E =-.658834E+03
   1 F= -.65883373E+03 E0= -.65880671E+03  d E =-.540358E-01
   1 F= -.65885267E+03 E0= -.65882533E+03  d E =-.546754E-01

       N       E                     dE             d eps       ncg     rms          rms(c)
...
DAV:  18    -0.658866697331E+03    0.10402E-01   -0.62094E-02  4856   0.804E-01    0.268E+00
DAV:  19    -0.658855831091E+03    0.10866E-01   -0.18244E-02  5400   0.959E-01    0.170E+00
DAV:  20    -0.658851825135E+03    0.40060E-02   -0.21364E-02  5256   0.935E-01    0.845E-01
DAV:  21    -0.658852454384E+03   -0.62925E-03   -0.25772E-02  5144   0.733E-01    0.404E-01
DAV:  22    -0.658852533253E+03   -0.78870E-04   -0.70169E-03  4952   0.287E-01    0.314E-01
DAV:  23    -0.658852668738E+03   -0.13548E-03   -0.39853E-04  3520   0.780E-02
   1 F= -.65885267E+03 E0= -.65882533E+03  d E =-.546754E-01

  free  energy   TOTEN  =      -658.85266874 eV
  energy  without entropy=     -658.79799337  energy(sigma->0) =     -658.82533106
```

It started from PET-MAD's structure, slightly shaken. In 22 steps F fell by 0.13 eV, E0 ended at −658.8253 eV, and the largest force ended at 0.148 eV/Å.

Its atoms are H 1 to 61, Ti 62 to 67, Y 68 to 71 and Pb 72 to 76. These are the relaxed atoms nearest to the defect, and any others that moved far.

| Atom | From the defect (Å) | Offset x, y, z (Å) | Moved (Å) |
|---|---|---|---|
| H31 (the defect's) | 0.00 | 0.00 0.00 0.00 | 1.61 |
| Ti65 | 1.93 | −0.05 1.59 −1.10 | 0.16 |
| Ti62 | 1.93 | −0.06 −1.59 −1.09 | 0.15 |
| H7 | 2.10 | −0.07 −0.01 −2.10 | 0.07 |
| H26 | 2.23 | −1.73 1.40 −0.12 | 0.36 |
| H57 | 2.23 | −1.74 −1.39 −0.11 | 0.36 |
| Pb74 | 2.28 | 2.02 −0.01 1.06 | 0.35 |
| H14 | 3.12 | 1.60 −1.67 −2.10 | 0.13 |
| H45 | 3.13 | 1.61 1.65 −2.11 | 0.14 |
| Ti64 | 3.51 | 1.62 −0.01 −3.11 | 0.12 |
| Ti67 | 3.56 | −1.70 0.00 −3.13 | 0.11 |
| H38 | 3.82 | 3.27 −0.02 −1.97 | 0.12 |
| Pb73 | 4.10 | 0.60 1.67 3.69 | 0.51 |
| Pb76 | 4.10 | 0.59 −1.66 3.70 | 0.51 |
| Pb75 | 6.30 | −1.25 0.02 6.18 | 0.48 |
| Pb72 | 6.54 | 2.01 0.00 6.22 | 0.45 |

E_defect − E_perfect = −658.8253 − (−711.1911) = 52.366 eV.

With the second sampling of k the same atoms gave this.

```
   1 F= -.65882961E+03 E0= -.65879595E+03  d E =-.673369E-01
```

There the difference is −658.7959 − (−711.1228) = 52.327 eV, which is the one used, as that mesh is denser. The error bar is √(0.039² + 0.006²), which is rounded to 0.04 eV.

Against the pure elements, E_f = 52.327 + (−55.900) − (−3.399) = −0.17 ± 0.04 eV. It becomes −0.17 + (0.09) − (0.09) = −0.17 eV when fixed by the rival phases.

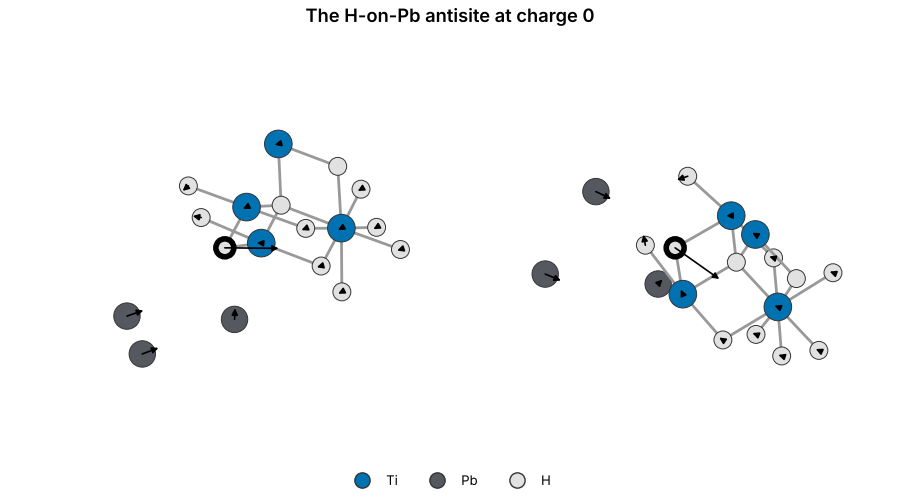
The relaxed atoms within 5.3 Å of the H-on-Pb antisite at charge 0, in two views. The defect's own atom has a thick black ring. An arrow starts at an atom's new place and shows the move that brought it there, at true scale, where that is over 0.1 Å.

### All the formation energies

| Defect | fixed by the rival phases (eV) | Error bar (eV) |
|---|---|---|
| Y vacancy | −0.49 | 0.04 |
| Y interstitial | 1.66 | 0.16 |
| Y-on-Ti antisite | 0.11 | 0.02 |
| Y-on-Pb antisite | 0.63 | 0.06 |
| Ti vacancy | 0.06 | 0.12 |
| Ti interstitial | 1.91 | 0.09 |
| Ti-on-Y antisite | 0.19 | 0.04 |
| Ti-on-Pb antisite | 1.03 | 0.12 |
| Pb vacancy | 0.13 | 0.04 |
| Pb interstitial | 0.22 | 0.05 |
| Pb-on-Y antisite | −0.08 | 0.03 |
| Pb-on-Ti antisite | 0.10 | 0.01 |
| Pb-on-H antisite | 0.98 | 0.01 |
| H vacancy | −0.09 | 0.01 |
| H interstitial | 0.25 | 0.05 |
| H-on-Pb antisite | −0.17 | 0.04 |

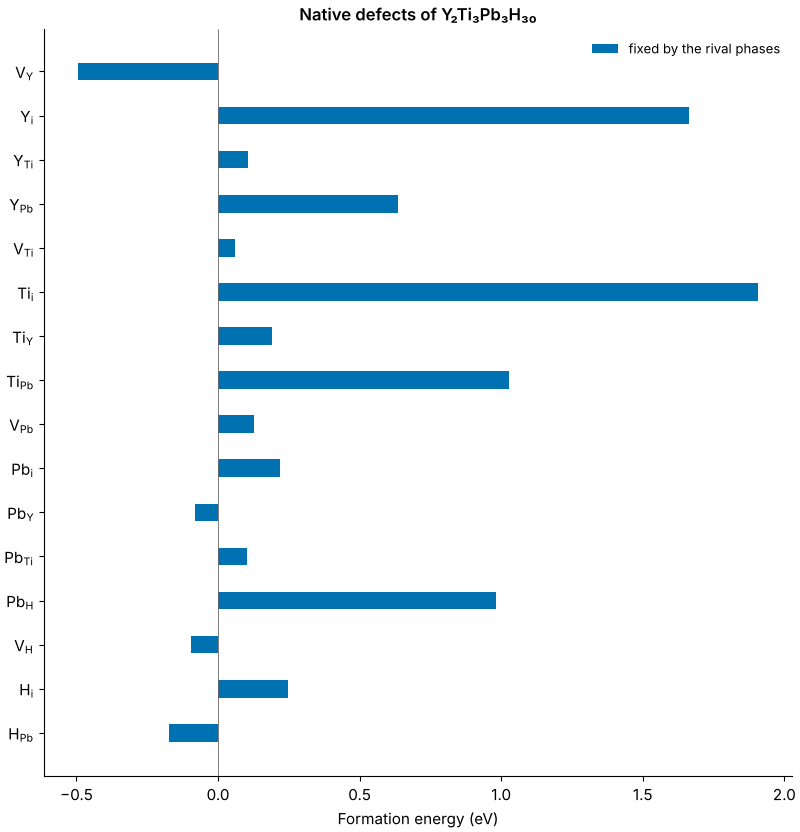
Each defect's formation energy at the chemical potentials that the neighbouring phases fix. V is a vacancy. A subscript i marks an interstitial. A pair of elements is an atom of the first on a site of the second.

### Disorder that keeps the composition

A set of defects that keeps the composition has an energy that depends on no chemical potential. Its members are far apart. In its error bar their changes with k add with their signs.

| Set | Defects | Their E_f against the pure elements (eV) | Sum (eV) | For each defect (eV) |
|---|---|---|---|---|
| Schottky set | 30 × H vacancy, 3 × Pb vacancy, 3 × Ti vacancy, 2 × Y vacancy | 30 × (−0.18) + 3 × (0.04) + 3 × (1.64) + 2 × (2.42), with 38 atoms returned to the crystal at −0.203 each | −3.27 ± 0.43 | −0.09 |
| H Frenkel pair | H vacancy, H interstitial | (−0.18) + (0.33) | 0.15 ± 0.05 | 0.08 |
| Y–Ti exchange | Y-on-Ti antisite, Ti-on-Y antisite | (−1.23) + (1.52) | 0.29 ± 0.06 | 0.15 |
| Pb Frenkel pair | Pb vacancy, Pb interstitial | (0.04) + (0.31) | 0.35 ± 0.09 | 0.17 |
| Y–Pb exchange | Y-on-Pb antisite, Pb-on-Y antisite | (−2.37) + (2.92) | 0.55 ± 0.09 | 0.28 |
| Pb–H exchange | Pb-on-H antisite, H-on-Pb antisite | (0.98) + (−0.17) | 0.81 ± 0.05 | 0.40 |
| Ti–Pb exchange | Ti-on-Pb antisite, Pb-on-Ti antisite | (−0.64) + (1.77) | 1.13 ± 0.12 | 0.56 |
| Y Frenkel pair | Y vacancy, Y interstitial | (2.42) + (−1.25) | 1.17 ± 0.20 | 0.58 |
| Ti Frenkel pair | Ti vacancy, Ti interstitial | (1.64) + (0.32) | 1.97 ± 0.21 | 0.98 |

### The host's own rearrangement

In the median defect's cell even the far atoms moved by 0.27 Å (root mean square). So the defects may have let the whole host fall into a lower form, whose gain would count as theirs. To test that, a defect is undone, and the perfect crystal is relaxed from the atoms that it left.

From the Ti-on-Pb antisite at 0, VASP's energies were these, step by step.

```
   1 F= -.70964793E+03 E0= -.70961687E+03  d E =-.621172E-01
   1 F= -.71057247E+03 E0= -.71054282E+03  d E =-.710572E+03
   2 F= -.71089630E+03 E0= -.71086929E+03  d E =-.710896E+03
   3 F= -.71098679E+03 E0= -.71095904E+03  d E =-.710987E+03
   4 F= -.71109613E+03 E0= -.71106956E+03  d E =-.711096E+03
   5 F= -.71113185E+03 E0= -.71110402E+03  d E =-.711132E+03
   6 F= -.71114969E+03 E0= -.71112268E+03  d E =-.711150E+03
   7 F= -.71116290E+03 E0= -.71113613E+03  d E =-.711163E+03
   8 F= -.71117823E+03 E0= -.71115155E+03  d E =-.711178E+03
   9 F= -.71118400E+03 E0= -.71115703E+03  d E =-.711184E+03
  10 F= -.71118726E+03 E0= -.71116023E+03  d E =-.711187E+03
  11 F= -.71119109E+03 E0= -.71116431E+03  d E =-.711191E+03
  12 F= -.71119379E+03 E0= -.71116730E+03  d E =-.711194E+03
  13 F= -.71119231E+03 E0= -.71116634E+03  d E =-.711192E+03
  14 F= -.71119446E+03 E0= -.71116842E+03  d E =-.711194E+03
  15 F= -.71112933E+03 E0= -.71110245E+03  d E =-.711129E+03
  16 F= -.71119658E+03 E0= -.71117023E+03  d E =-.711197E+03
  17 F= -.71119631E+03 E0= -.71116993E+03  d E =-.711196E+03
  18 F= -.71119739E+03 E0= -.71117101E+03  d E =-.711197E+03
   1 F= -.71119916E+03 E0= -.71117305E+03  d E =-.522039E-01
```

That is −711.1730 − (−711.1911) = +0.018 eV against the perfect supercell.

From the Y-on-Ti antisite at 0, VASP's energies were these, step by step.

```
   1 F= -.70978554E+03 E0= -.70975198E+03  d E =-.671251E-01
   1 F= -.71038668E+03 E0= -.71035255E+03  d E =-.710387E+03
   2 F= -.71079602E+03 E0= -.71076314E+03  d E =-.710796E+03
   3 F= -.71091668E+03 E0= -.71088564E+03  d E =-.710917E+03
   4 F= -.71101657E+03 E0= -.71098617E+03  d E =-.711017E+03
   5 F= -.71105674E+03 E0= -.71102674E+03  d E =-.711057E+03
   6 F= -.71107177E+03 E0= -.71104273E+03  d E =-.711072E+03
   7 F= -.71110936E+03 E0= -.71108100E+03  d E =-.711109E+03
   8 F= -.71114416E+03 E0= -.71111603E+03  d E =-.711144E+03
   9 F= -.71117608E+03 E0= -.71114877E+03  d E =-.711176E+03
  10 F= -.71120914E+03 E0= -.71118148E+03  d E =-.711209E+03
  11 F= -.71122594E+03 E0= -.71119855E+03  d E =-.711226E+03
  12 F= -.71123785E+03 E0= -.71121065E+03  d E =-.711238E+03
  13 F= -.71124522E+03 E0= -.71121830E+03  d E =-.711245E+03
  14 F= -.71125781E+03 E0= -.71123123E+03  d E =-.711258E+03
  15 F= -.71126606E+03 E0= -.71124008E+03  d E =-.711266E+03
  16 F= -.71126998E+03 E0= -.71124468E+03  d E =-.711270E+03
  17 F= -.71127254E+03 E0= -.71124755E+03  d E =-.711273E+03
  18 F= -.71127525E+03 E0= -.71125006E+03  d E =-.711275E+03
  19 F= -.71127542E+03 E0= -.71124978E+03  d E =-.711275E+03
   1 F= -.71127762E+03 E0= -.71125212E+03  d E =-.510112E-01
```

That is −711.2521 − (−711.1911) = −0.061 eV against the perfect supercell.

So the host has a form that is 0.06 eV lower in this supercell. The formation energies keep the first form as their reference, and may each be too low by up to about that much. Not every cell need have fallen into it, so a transition level or a limit on doping can be off by as much, a set of defects by that for each member, and another defect may be the commonest.

### Limits

The supercell has 76 atoms, and no larger one was tried. Each kind was calculated on one site, from one start. Clusters and impurities are left out, so the cheapest defect is only that among defects of single atoms. In 1 of the states that count the energy had nearly stopped falling, but a force of over 0.1 eV/Å was left. The error bars cover the k-points, and the unfinished relaxation, and leave out the cell's size, the functional and any lower minimum that no start found. The host's own rearrangement may have lowered each formation energy by up to about 0.06 eV, which the error bars leave out. The same holds for dopants and pairs.
